# Simulated properties of Mn2Zn3Cu2Ni2Cl18, polymorph F1

The nominal charges in Mn2Zn3Cu2Ni2Cl18 are Mn +2, Zn +2, Cu +2, Ni +2 and Cl -1. A structure search gave the polymorphs and their orderings their names. “The learned potential” is the interatomic potential of that search. Our DFT code, like VASP, is a plane-wave DFT code. r²SCAN+EpsX is a hybrid whose share of exact exchange is set by the crystal's calculated ε∞. These logs supplement a report on the compound, whose other calculations supply the inputs that aren't derived here.

F1-589, an ordering of polymorph F1, as relaxed in r²SCAN+rVV10 with no U, in fractional coordinates:
P1; a 6.830, b 9.108, c 18.275, α 90.6, β 91.7, γ 97.0
Mn 0.172 0.168 0.498
Mn 0.029 0.003 0.670
Mn 0.514 0.514 0.838
Mn 0.138 0.162 0.165
Zn 0.655 0.666 0.332
Zn 0.325 0.333 0.331
Zn 0.349 0.341 0.668
Zn 0.839 0.834 0.499
Zn 0.506 0.504 0.500
Zn 0.682 0.671 0.667
Cu 0.992 0.997 0.998
Cu 0.329 0.334 0.001
Cu 0.857 0.842 0.834
Cu 0.649 0.670 0.004
Ni 0.987 0.996 0.331
Ni 0.475 0.498 0.165
Ni 0.194 0.173 0.835
Ni 0.804 0.829 0.166
Cl 0.678 0.914 0.387
Cl 0.787 0.587 0.112
Cl 0.639 0.420 0.273
Cl 0.816 0.067 0.223
Cl 0.966 0.220 0.051
Cl 0.497 0.259 0.441
Cl 0.003 0.243 0.383
Cl 0.117 0.906 0.108
Cl 0.971 0.756 0.275
Cl 0.165 0.417 0.222
Cl 0.301 0.555 0.058
Cl 0.821 0.586 0.442
Cl 0.340 0.581 0.388
Cl 0.470 0.257 0.110
Cl 0.302 0.080 0.279
Cl 0.492 0.740 0.220
Cl 0.639 0.894 0.059
Cl 0.151 0.915 0.439
Cl 0.183 0.409 0.893
Cl 0.349 0.095 0.611
Cl 0.205 0.938 0.781
Cl 0.361 0.591 0.720
Cl 0.521 0.752 0.555
Cl 0.008 0.778 0.941
Cl 0.509 0.755 0.898
Cl 0.670 0.426 0.612
Cl 0.506 0.263 0.780
Cl 0.700 0.915 0.729
Cl 0.850 0.080 0.556
Cl 0.353 0.113 0.945
Cl 0.873 0.081 0.885
Cl 0.000 0.752 0.610
Cl 0.849 0.606 0.781
Cl 0.035 0.258 0.726
Cl 0.189 0.421 0.556
Cl 0.685 0.447 0.950
Mn has 6 Cl at 2.44–2.59 Å; Zn has 6 Cl at 2.43–2.48 Å; Cu has 4 to 6 Cl at 2.26–2.72 Å (uncounted ones from 2.75); Ni has 6 Cl at 2.35–2.46 Å.
By those neighbours, the Mn polyhedra share edges with one another and form isolated groups; the Zn polyhedra share edges with one another and form isolated groups; the Cu polyhedra share corners and edges with one another and form isolated groups; the Ni polyhedra share edges with one another and form isolated groups. All the bonds between cations and anions together form sheets.

F1-1054, an ordering of polymorph F1, as relaxed in r²SCAN+rVV10 with no U, in fractional coordinates:
P1; a 6.871, b 9.107, c 18.255, α 90.7, β 91.8, γ 96.9
Mn 0.993 0.997 0.001
Mn 0.330 0.335 0.001
Mn 0.474 0.500 0.831
Mn 0.188 0.169 0.171
Zn 0.201 0.168 0.496
Zn 0.324 0.330 0.663
Zn 0.154 0.160 0.830
Zn 0.806 0.834 0.831
Zn 0.498 0.510 0.501
Zn 0.659 0.669 0.002
Cu 0.022 0.005 0.333
Cu 0.996 0.996 0.662
Cu 0.838 0.838 0.500
Cu 0.641 0.666 0.667
Ni 0.674 0.677 0.337
Ni 0.358 0.342 0.333
Ni 0.510 0.510 0.170
Ni 0.835 0.835 0.171
Cl 0.678 0.908 0.397
Cl 0.819 0.595 0.117
Cl 0.667 0.437 0.280
Cl 0.859 0.075 0.230
Cl 0.009 0.250 0.059
Cl 0.516 0.271 0.443
Cl 0.041 0.248 0.382
Cl 0.149 0.911 0.117
Cl 0.987 0.763 0.283
Cl 0.202 0.427 0.225
Cl 0.348 0.587 0.061
Cl 0.829 0.603 0.447
Cl 0.359 0.585 0.386
Cl 0.509 0.267 0.115
Cl 0.368 0.104 0.280
Cl 0.527 0.752 0.225
Cl 0.674 0.914 0.062
Cl 0.181 0.934 0.435
Cl 0.152 0.404 0.887
Cl 0.350 0.098 0.606
Cl 0.130 0.915 0.771
Cl 0.295 0.561 0.720
Cl 0.495 0.741 0.562
Cl 0.971 0.747 0.942
Cl 0.494 0.750 0.892
Cl 0.655 0.435 0.614
Cl 0.471 0.243 0.777
Cl 0.641 0.895 0.720
Cl 0.857 0.073 0.553
Cl 0.315 0.081 0.943
Cl 0.832 0.079 0.885
Cl 0.998 0.773 0.604
Cl 0.799 0.589 0.772
Cl 0.993 0.226 0.714
Cl 0.174 0.409 0.549
Cl 0.652 0.424 0.945
Mn has 6 Cl at 2.42–2.59 Å; Zn has 6 Cl at 2.36–2.66 Å; Cu has 5 or 6 Cl at 2.27–2.73 Å (uncounted ones from 2.76); Ni has 6 Cl at 2.37–2.44 Å.
By those neighbours, the Mn polyhedra share edges with one another and form isolated groups; the Zn polyhedra share edges with one another and form isolated groups; the Cu polyhedra share corners and edges with one another and form isolated groups; the Ni polyhedra share edges with one another and form isolated groups. All the bonds between cations and anions together form sheets.

F1-1, one ordering of polymorph F1, as relaxed in r²SCAN+rVV10 with no U, in fractional coordinates:
P1; a 6.822, b 9.115, c 18.296, α 90.6, β 91.9, γ 96.9
Mn 0.669 0.670 0.332
Mn 0.002 0.003 0.332
Mn 0.339 0.337 0.332
Mn 0.179 0.175 0.504
Zn 0.819 0.832 0.162
Zn 0.153 0.167 0.162
Zn 0.851 0.840 0.504
Zn 0.534 0.505 0.504
Zn 0.713 0.669 0.668
Zn 0.634 0.664 0.997
Cu 0.354 0.344 0.671
Cu 0.150 0.166 0.835
Cu 0.490 0.498 0.834
Cu 0.833 0.834 0.834
Ni 0.973 0.996 0.998
Ni 0.485 0.498 0.162
Ni 0.304 0.328 0.998
Ni 0.018 0.011 0.672
Cl 0.681 0.920 0.392
Cl 0.796 0.582 0.107
Cl 0.656 0.421 0.270
Cl 0.834 0.081 0.217
Cl 0.991 0.240 0.050
Cl 0.509 0.260 0.448
Cl 0.013 0.256 0.390
Cl 0.136 0.919 0.105
Cl 0.990 0.753 0.272
Cl 0.174 0.416 0.216
Cl 0.319 0.569 0.053
Cl 0.845 0.595 0.447
Cl 0.353 0.585 0.394
Cl 0.470 0.257 0.106
Cl 0.324 0.086 0.273
Cl 0.499 0.743 0.215
Cl 0.659 0.912 0.051
Cl 0.169 0.923 0.448
Cl 0.138 0.390 0.890
Cl 0.338 0.104 0.623
Cl 0.184 0.946 0.780
Cl 0.365 0.578 0.723
Cl 0.537 0.753 0.559
Cl 0.964 0.753 0.944
Cl 0.471 0.722 0.887
Cl 0.704 0.434 0.612
Cl 0.512 0.279 0.776
Cl 0.703 0.915 0.724
Cl 0.856 0.084 0.562
Cl 0.287 0.084 0.944
Cl 0.802 0.054 0.890
Cl 0.026 0.774 0.615
Cl 0.858 0.610 0.781
Cl 0.007 0.242 0.729
Cl 0.210 0.426 0.565
Cl 0.618 0.411 0.942
Mn has 6 Cl at 2.50–2.54 Å; Zn has 6 Cl at 2.36–2.65 Å; Cu has 5 or 6 Cl at 2.27–2.72 Å (uncounted ones from 2.77); Ni has 6 Cl at 2.35–2.45 Å.
By those neighbours, the Mn polyhedra share edges with one another and form chains; the Zn polyhedra share edges with one another and form isolated groups; the Cu polyhedra share corners and edges with one another and form isolated groups; the Ni polyhedra share edges with one another and form isolated groups. All the bonds between cations and anions together form sheets.

A calculation below may use another cell or other axes, or relax the structure again.

## Magnetism of Mn2Zn3Cu2Ni2Cl18, polymorph F1

These runs look for the magnetic ground state. They fix a Hubbard U, try several fillings of the open shells, and go on to compare spin orders where there are any to compare.

Starting structure, polymorph F1 (a further ordering), as r²SCAN+rVV10 relaxed it
atoms  volume (Å³ an atom)
54     20.874

Our DFT code, linear response in r²SCAN+U, polymorph F1, in a first state, with U in = Cu 4.0 eV, Mn 4.0 eV, Ni 4.0 eV, cell repeated 1×1×1
Crystal: 54 atoms, lattice volume = 1127.199 Å³
Mn (atom 36 and its equivalents): n₀ = 5.2111, χ₀ = -0.0474 eV⁻¹, χ = -0.0421 eV⁻¹, U = 2.679 eV
Mn (atom 37 and its equivalents): n₀ = 5.2117, χ₀ = -0.0475 eV⁻¹, χ = -0.0421 eV⁻¹, U = 2.689 eV
Mn (atom 38 and its equivalents): n₀ = 5.2104, χ₀ = -0.0474 eV⁻¹, χ = -0.0420 eV⁻¹, U = 2.693 eV
Mn (atom 39 and its equivalents): n₀ = 5.2106, χ₀ = -0.0473 eV⁻¹, χ = -0.0420 eV⁻¹, U = 2.683 eV
Ni (atom 40 and its equivalents): n₀ = 8.2899, χ₀ = -0.0925 eV⁻¹, χ = -0.0664 eV⁻¹, U = 4.252 eV
Ni (atom 41 and its equivalents): n₀ = 8.2910, χ₀ = -0.0927 eV⁻¹, χ = -0.0665 eV⁻¹, U = 4.252 eV
Ni (atom 42 and its equivalents): n₀ = 8.2864, χ₀ = -0.0913 eV⁻¹, χ = -0.0659 eV⁻¹, U = 4.212 eV
Ni (atom 43 and its equivalents): n₀ = 8.2867, χ₀ = -0.0911 eV⁻¹, χ = -0.0658 eV⁻¹, U = 4.215 eV
Cu (atom 44 and its equivalents): n₀ = 9.4043, χ₀ = -0.1201 eV⁻¹, χ = -0.0873 eV⁻¹, U = 3.133 eV
Cu (atom 45 and its equivalents): n₀ = 9.4085, χ₀ = -0.1181 eV⁻¹, χ = -0.0862 eV⁻¹, U = 3.123 eV
Cu (atom 46 and its equivalents): n₀ = 9.4098, χ₀ = -0.1184 eV⁻¹, χ = -0.0863 eV⁻¹, U = 3.147 eV
Cu (atom 47 and its equivalents): n₀ = 9.4149, χ₀ = -0.1165 eV⁻¹, χ = -0.0851 eV⁻¹, U = 3.167 eV

Our DFT code, linear response in r²SCAN+U, polymorph F1, in the lowest state of the search below, with U in = Cu 3.14 eV, Mn 2.69 eV, Ni 4.23 eV, cell repeated 1×1×1
Crystal: 54 atoms, lattice volume = 1127.199 Å³
Mn (atom 36 and its equivalents): n₀ = 5.2364, χ₀ = -0.0557 eV⁻¹, χ = -0.0481 eV⁻¹, U = 2.838 eV
Mn (atom 37 and its equivalents): n₀ = 5.2369, χ₀ = -0.0557 eV⁻¹, χ = -0.0481 eV⁻¹, U = 2.846 eV
Mn (atom 38 and its equivalents): n₀ = 5.2355, χ₀ = -0.0556 eV⁻¹, χ = -0.0480 eV⁻¹, U = 2.852 eV
Mn (atom 39 and its equivalents): n₀ = 5.2357, χ₀ = -0.0555 eV⁻¹, χ = -0.0480 eV⁻¹, U = 2.841 eV
Ni (atom 40 and its equivalents): n₀ = 8.2837, χ₀ = -0.0899 eV⁻¹, χ = -0.0651 eV⁻¹, U = 4.241 eV
Ni (atom 41 and its equivalents): n₀ = 8.2848, χ₀ = -0.0901 eV⁻¹, χ = -0.0652 eV⁻¹, U = 4.240 eV
Ni (atom 42 and its equivalents): n₀ = 8.2801, χ₀ = -0.0887 eV⁻¹, χ = -0.0646 eV⁻¹, U = 4.200 eV
Ni (atom 43 and its equivalents): n₀ = 8.2804, χ₀ = -0.0885 eV⁻¹, χ = -0.0645 eV⁻¹, U = 4.203 eV
Cu (atom 44 and its equivalents): n₀ = 9.4088, χ₀ = -0.1210 eV⁻¹, χ = -0.0878 eV⁻¹, U = 3.119 eV
Cu (atom 45 and its equivalents): n₀ = 9.4126, χ₀ = -0.1189 eV⁻¹, χ = -0.0868 eV⁻¹, U = 3.107 eV
Cu (atom 46 and its equivalents): n₀ = 9.4137, χ₀ = -0.1193 eV⁻¹, χ = -0.0869 eV⁻¹, U = 3.130 eV
Cu (atom 47 and its equivalents): n₀ = 9.4183, χ₀ = -0.1173 eV⁻¹, χ = -0.0857 eV⁻¹, U = 3.149 eV

U by element, polymorph F1. The U used comes from the state before the last search, as the mean over that element's sites, and the last column is how far it moves when recalculated in that search's lowest state
element  U used (eV)  from             change (eV)
Cu       3.14         linear response  -0.01
Mn       2.69         linear response  0.15
Ni       4.23         linear response  -0.01

Occupation-matrix control in r²SCAN+U, polymorph F1, Mn with 5 electrons: 5 of 5 starts converged (the shell has 1 high-spin filling), and the lowest 5 are listed
start                        above lowest (eV an ion)  gap (eV)  moments (μB)
↑ z2 xz yz x2-y2 xy, ↓ none  0.0000                    1.19      Cl |m| 0.00 to 0.19 Mn |m| 4.47 to 4.49 Ni |m| 1.71 to 1.72 Cu |m| 0.59 to 0.60
↑ z2 xz yz xy, ↓ xz          2.2694                    0.34      Cl |m| 0.00 to 0.19 Mn |m| 2.74 to 2.80 Ni |m| 1.71 to 1.72 Cu |m| 0.59 to 0.60
↑ xz yz xy, ↓ xz xy          2.3152                    1.25      Cl |m| 0.00 to 0.19 Mn |m| 0.92 to 0.93 Ni |m| 1.71 to 1.72 Cu |m| 0.59 to 0.60
↑ xz yz xy, ↓ yz xy          2.3282                    1.23      Cl |m| 0.00 to 0.19 Mn |m| 0.93 to 0.93 Ni |m| 1.71 to 1.72 Cu |m| 0.59 to 0.60
↑ z2 xz yz xy, ↓ xy          2.3475                    0.20      Cl |m| 0.00 to 0.19 Mn |m| 2.80 to 2.80 Ni |m| 1.71 to 1.72 Cu |m| 0.59 to 0.60

Occupation-matrix control in r²SCAN+U, polymorph F1, Ni with 8 electrons: 12 of 12 starts converged (the shell has 10 high-spin fillings), and the lowest 10 are listed
start                               above lowest (eV an ion)  gap (eV)  moments (μB)
↑ z2 xz yz x2-y2 xy, ↓ xz yz xy     0.0000                    1.19      Cl |m| 0.00 to 0.19 Mn |m| 4.47 to 4.49 Ni |m| 1.71 to 1.72 Cu |m| 0.59 to 0.60
↑ z2 xz yz x2-y2 xy, ↓ z2 xz yz     0.0000                    1.19      Cl |m| 0.00 to 0.19 Mn |m| 4.47 to 4.49 Ni |m| 1.71 to 1.72 Cu |m| 0.59 to 0.61
↑ z2 xz yz x2-y2 xy, ↓ z2 yz x2-y2  0.0000                    1.19      Cl |m| 0.00 to 0.19 Mn |m| 4.47 to 4.49 Ni |m| 1.71 to 1.72 Cu |m| 0.59 to 0.61
↑ z2 xz yz x2-y2 xy, ↓ z2 xz x2-y2  0.0000                    1.19      Cl |m| 0.00 to 0.19 Mn |m| 4.47 to 4.49 Ni |m| 1.71 to 1.72 Cu |m| 0.59 to 0.61
↑ z2 xz yz x2-y2 xy, ↓ xz x2-y2 xy  0.7959                    1.18      Cl |m| 0.00 to 0.17 Mn |m| 4.47 to 4.49 Ni |m| 1.77 to 1.79 Cu |m| 0.59 to 0.60
↑ z2 xz yz x2-y2 xy, ↓ z2 xz xy     0.7960                    1.18      Cl |m| 0.00 to 0.17 Mn |m| 4.47 to 4.49 Ni |m| 1.77 to 1.79 Cu |m| 0.59 to 0.60
↑ z2 xz yz x2-y2 xy, ↓ yz x2-y2 xy  0.8006                    1.19      Cl |m| 0.00 to 0.17 Mn |m| 4.47 to 4.49 Ni |m| 1.77 to 1.79 Cu |m| 0.59 to 0.60
↑ z2 xz yz x2-y2 xy, ↓ z2 yz xy     0.8007                    1.19      Cl |m| 0.00 to 0.17 Mn |m| 4.47 to 4.49 Ni |m| 1.77 to 1.79 Cu |m| 0.59 to 0.60
↑ z2 xz yz x2-y2 xy, ↓ xz yz x2-y2  0.8430                    1.15      Cl |m| 0.01 to 0.19 Mn |m| 4.47 to 4.49 Ni |m| 1.79 to 1.79 Cu |m| 0.59 to 0.61
↑ xz yz x2-y2 xy, ↓ xz yz x2-y2 xy  0.8777                    1.21      Cl |m| 0.00 to 0.17 Mn |m| 4.47 to 4.49 Ni |m| 0.00 to 0.01 Cu |m| 0.59 to 0.61

Occupation-matrix control in r²SCAN+U, polymorph F1, Cu with 9 electrons: 5 of 5 starts converged, and the lowest 5 end within 1 meV an ion of each other
above lowest (eV an ion)  gap (eV)  moments (μB)
0.0000                    1.20      Cl |m| 0.00 to 0.19 Mn |m| 4.47 to 4.49 Ni |m| 1.71 to 1.72 Cu |m| 0.59 to 0.61

U-ramping in r²SCAN+U, polymorph F1
share of U  E (eV)         gap (eV)
0           -124547.33612  0.56
0.1         -124546.6772   0.636
0.2         -124546.03186  0.708
0.4         -124544.78029  0.847
0.6         -124543.57905  0.974
0.8         -124542.42666  1.087
1           -124541.3219   1.193

The routes to the ground state at that U, polymorph F1. Each is named for its start, which the run is free to leave. The fillings tried have the nominal charge's count of electrons, or one within an electron of it. Where none of them beat the state that the search began with, an element's lowest filling is that state's
route                          E (eV)         gap (eV)  moments (μB)
lowest of all                  -124541.33167  1.29      Cl |m| 0.00 to 0.19 Mn -4.47,+4.49,-4.49,+4.49 Ni +1.71,+1.71,+1.72,+1.72 Cu +0.60,+0.60,+0.60,+0.59
each element's lowest filling  -124541.3219   1.193     Cl |m| 0.00 to 0.19 Mn +4.47,+4.49,+4.49,+4.49 Ni +1.71,+1.71,+1.72,+1.72 Cu +0.61,+0.60,+0.60,+0.59
Our code's search              -124541.33167  1.29      Cl |m| 0.00 to 0.19 Mn -4.47,+4.49,-4.49,+4.49 Ni +1.71,+1.71,+1.72,+1.72 Cu +0.60,+0.60,+0.60,+0.59
U-ramping                      -124541.3219   1.193     Cl |m| 0.00 to 0.19 Mn +4.47,+4.49,+4.49,+4.49 Ni +1.71,+1.71,+1.72,+1.72 Cu +0.60,+0.60,+0.60,+0.59

Unlike fillings after relaxation of the cell and atoms in r²SCAN+U+D4, polymorph F1. The spin orders are calculated on filling 1
state      atoms  volume (Å³ an atom)  space group  E (eV)         gap (eV)  moments (μB)
filling 1  54     21.539               P1           -124546.72527  1.259     Cl |m| 0.00 to 0.19 Mn +4.49,+4.51,+4.51,+4.51 Ni +1.73,+1.72,+1.73,+1.73 Cu +0.61,+0.60,+0.60,+0.60
filling 2  54     21.507               P1           -124543.22006  1.341     Cl |m| 0.00 to 0.17 Mn +4.49,+4.51,+4.51,+4.51 Ni -0.00,-0.00,+0.01,+0.01 Cu +0.60,+0.60,+0.60,+0.60

The same in HSE06+D4, polymorph F1
state      E (eV)         gap (eV)  moments (μB)
filling 1  -124312.53322  2.394     Cl |m| 0.00 to 0.18 Mn +4.47,+4.50,+4.50,+4.50 Ni +1.69,+1.69,+1.69,+1.69 Cu +0.67,+0.67,+0.67,+0.66
filling 2  -124309.88006  2.495     Cl |m| 0.00 to 0.14 Mn +4.47,+4.50,+4.50,+4.50 Ni -0.00,-0.00,+0.00,+0.01 Cu +0.67,+0.67,+0.67,+0.67

The primitive cell to which the supercells and wavevectors below refer, and its spins, polymorph F1
a =   8.4591   0.0301   0.0291  (Å; length 8.459)
b =   1.6210   8.3924   0.0366  (Å; length 8.548)
c =   3.2368   3.4768  16.4185  (Å; length 17.092)
element  fractional position   moment (μB)
Mn       0.8366 0.4753 0.0855  +4.49
Mn       0.8420 0.8272 0.9139  +4.51
Mn       0.5088 0.1593 0.9147  +4.51
Mn       0.1778 0.4924 0.9142  +4.51
Ni       0.4970 0.1861 0.4213  +1.73
Ni       0.1641 0.5133 0.4145  +1.72
Ni       0.8363 0.5129 0.5791  +1.73
Ni       0.1661 0.1820 0.5806  +1.73
Cu       0.8304 0.8461 0.4182  +0.61
Cu       0.8350 0.1548 0.2543  +0.60
Cu       0.5021 0.4949 0.2525  +0.60
Cu       0.1711 0.8187 0.2487  +0.60

Collinear spin orders in r²SCAN+U, polymorph F1: the lowest 14 of 38, each against parallel spins in its own supercell (rows of the matrix on the primitive cell)
supercell    spins                     above parallel (meV a primitive cell)  gap (eV)
100/010/001  uuuudddddddd              -17.106                                1.29
101/011/002  duudddududddudduuududuuu  -12.189                                1.31
101/011/002  duddddududdduduuuududuuu  -10.176                                1.28
101/011/002  uuddddududdddduuuududuuu  -9.228                                 1.30
100/010/001  uuuudddddudd              -9.019                                 1.29
101/011/002  dududdududddududuududuuu  -8.701                                 1.33
101/011/002  duduuududuuuuuuddduduudu  -3.754                                 1.36
100/010/001  ududdddudddd              3.685                                  1.35
100/010/001  uuduuduuuudd              8.691                                  1.31
100/010/001  uuuuudddduud              10.385                                 1.29
100/010/001  uuddduuduudu              11.061                                 1.32
100/010/001  uuduuududuuu              12.881                                 1.34
100/010/001  uddduuddduuu              13.602                                 1.30
100/010/001  uududduudddu              15.514                                 1.34

The order that is called the lowest from here on, polymorph F1
uuuudddddddd in 100/010/001

Heisenberg fit, E = −Σ J s·s′ over pairs of unit spins within 7.0 Å, polymorph F1: 38 orders, rms energy 25.606 meV, rms miss of an order that is left out 8.287 meV
pair   distance (Å)  pairs a cell  J (meV)         error (meV)
Cu–Cu  3.36–3.54     2             3.490           0.757
Cu–Cu  3.63–3.69     3             -0.683          0.661
Cu–Cu  5.92–6.00     2             not determined
Cu–Cu  6.37–6.37     1             not determined
Cu–Cu  6.75–6.91     7             not determined
Cu–Mn  3.47–3.62     2             -0.052          0.657
Cu–Mn  5.88–6.06     2             not determined
Cu–Mn  6.18–6.29     4             not determined
Cu–Mn  6.81–6.92     6             not determined
Cu–Ni  3.36–3.45     3             4.328           0.539
Cu–Ni  3.58–3.65     4             1.387           0.489
Cu–Ni  5.83–6.03     6             not determined
Cu–Ni  6.09–6.25     3             not determined
Cu–Ni  6.36–6.49     2             not determined
Cu–Ni  6.75–6.91     11            not determined
Cu–Ni  6.96–6.96     1             not determined
Mn–Mn  3.59–3.69     5             0.293           0.396
Mn–Mn  5.77–5.77     1             not determined
Mn–Mn  6.25–6.29     2             not determined
Mn–Mn  6.74–6.85     8             not determined
Mn–Ni  6.07–6.20     3             not determined
Mn–Ni  6.83–6.89     5             not determined
Ni–Ni  3.50–3.57     5             1.597           0.396
Ni–Ni  5.75–5.75     1             not determined
Ni–Ni  6.15–6.17     2             not determined
Ni–Ni  6.73–6.91     6             not determined
Ni–Ni  6.97–6.97     1             not determined

Classical Monte Carlo on the fitted couplings, without anisotropy, polymorph F1. Those that aren't determined keep the damped fit's own values. The order parameter m is the root of the spins' share in their strongest wavevector, and the other columns are the largest cell's. χ is from the net moment's mean square with nothing subtracted, so in a cell with a net moment it grows with the cell
T (K)  m, 384 spins  m, 864 spins  m, 3072 spins  C (k_B a spin)  χ (μB/T a spin)  net moment / saturation  wavevector
2.97   0.719         0.724         0.707          1.11            147              0.349                    0.5 0.5 0
3.95   0.666         0.682         0.647          1.21            11.5             0.106                    0.5 0.5 0
5      0.623         0.642         0.652          0.80            1.45             0.041                    0.5 0.5 0
6.47   0.586         0.606         0.547          0.76            0.605            0.031                    0.5 0.5 0
8.59   0.565         0.522         0.419          0.81            0.292            0.024                    0.5 0.5 0.25
10.6   0.496         0.460         0.386          0.77            0.214            0.023                    0.5 0.5 0.25
14.1   0.417         0.318         0.200          0.91            0.146            0.022                    0.5 0.5 0.25
18.7   0.311         0.229         0.138          0.64            0.119            0.022                    0.5 0.5 0.25
23.1   0.296         0.213         0.123          0.57            0.0894           0.022                    0.5 0.375 0

Peaks in that Monte Carlo, polymorph F1
spins  peak of m's variance (K)  maximum of smoothed C (K)  its height (k_B a spin)
384    4.28                      3.19                       1.28
864    13.11                     3.43                       1.48
3072   9.86                      3.68                       1.56
peak of m's variance for 8 sets of couplings drawn from the fit's errors, each cooled through half as many temperatures, 384 spins (K): 6.71, 11.95, 6.38, 13.17, 9.06, 6.77, 10.3, 12.9
their standard deviation (K): 2.84
m at the lowest temperature (1.03 K), from the smallest cell to the largest: 0.750, 0.751, 0.755
the largest cell's strongest wavevector at the 34 temperatures below the peak: 0.5 0.5 0 at 31; 0.5 0.5 0.25 at 3
its highest m there: 0.755

The lowest order after its own relaxation in r²SCAN+U+D4, polymorph F1
state         atoms  volume (Å³ an atom)  space group  E (eV)        gap (eV)  moments (μB)
lowest order  54     21.537               P1           -124546.7443  1.287     Cl |m| 0.00 to 0.19 Mn +4.49,+4.51,+4.51,+4.51 Ni -1.73,-1.72,-1.73,-1.73 Cu -0.60,-0.60,-0.60,-0.59



Our DFT code, the lowest of the runs with spin–orbit coupling, polymorph F1. Fully relativistic potentials give this energy a zero of its own.
r²SCAN+U gives a shell that isn't half full too little orbital moment, in an f shell by several times, so its orbital and total moments here are unreliable
Magnetization: |M| = 8.0100 μB,  M = (+6.4256, +3.8280, -2.8666) μB
E sigma→0 (E₀):  -124498.039678 eV
--- Hubbard shell moments (per corrected site; Tr N in electrons; μ in μ_B) ---
  shell 0 (Mn): Tr N=5.2249  μ_S=(+3.8061, +2.2674, -1.6981)  μ_L=(+0.0018, +0.0010, -0.0007)  μ=(+3.8080, +2.2684, -1.6988)
  shell 1 (Mn): Tr N=5.2276  μ_S=(+3.8065, +2.2677, -1.6983)  μ_L=(+0.0019, +0.0012, -0.0008)  μ=(+3.8085, +2.2689, -1.6991)
  shell 2 (Mn): Tr N=5.2263  μ_S=(+3.8071, +2.2680, -1.6985)  μ_L=(+0.0020, +0.0012, -0.0008)  μ=(+3.8091, +2.2693, -1.6994)
  shell 3 (Mn): Tr N=5.2267  μ_S=(+3.8072, +2.2681, -1.6986)  μ_L=(+0.0020, +0.0012, -0.0008)  μ=(+3.8092, +2.2693, -1.6994)
  shell 4 (Ni): Tr N=8.2655  μ_S=(-1.3769, -0.8203, +0.6143)  μ_L=(-0.0730, -0.0438, +0.0325)  μ=(-1.4499, -0.8641, +0.6468)
  (the other shells' lines are left out)

Our DFT code, high-frequency dielectric tensor by linear response in HSE06, polymorph F1, and the hybrid's share of exact exchange
  3.283   -0.232   -0.191
 -0.232    3.339   -0.313
 -0.191   -0.313    3.511
3 / trace = 3 / 10.133 = 0.296

On the structure relaxed in r2SCAN+EpsX+D4, polymorph F1 (54 atoms, P1, 21.251 Å³ an atom). The gaps are between the points of a coarse k-mesh, and so are upper limits
method and order                E (eV)         gap (eV)  net moment (μB)  moments (μB)
r2SCAN+EpsX+D4, lowest order    -124518.9313   4.399     8.0              Cl |m| 0.00 to 0.14 Mn +4.52,+4.53,+4.53,+4.53 Ni -1.76,-1.75,-1.76,-1.76 Cu -0.75,-0.74,-0.74,-0.74
r2SCAN+EpsX+D4, parallel spins  -124518.92728  4.393     32.0             Cl |m| 0.00 to 0.14 Mn +4.51,+4.53,+4.53,+4.53 Ni +1.76,+1.75,+1.76,+1.76 Cu +0.75,+0.74,+0.75,+0.74
HSE06+D4, lowest order          -124312.5894   2.362     8.0              Cl |m| 0.00 to 0.17 Mn +4.46,+4.48,+4.48,+4.48 Ni -1.69,-1.68,-1.68,-1.68 Cu -0.67,-0.67,-0.67,-0.66

The lowest order's own cell after that relaxation, and its moments over 0.3 μB, polymorph F1
a =   8.4278   0.0218   0.0203  (Å; length 8.428)
b =   1.6069   8.3450   0.0168  (Å; length 8.498)
c =   3.2048   3.4196  16.3382  (Å; length 16.997)
element  fractional position   moment (μB)
Mn       0.8373 0.4772 0.0849  +4.51
Mn       0.8421 0.8278 0.9138  +4.53
Mn       0.5087 0.1596 0.9146  +4.53
Mn       0.1780 0.4930 0.9141  +4.53
Ni       0.4960 0.1861 0.4215  -1.76
Ni       0.1637 0.5123 0.4148  -1.75
Ni       0.8364 0.5124 0.5791  -1.75
Ni       0.1659 0.1819 0.5808  -1.76
Cu       0.8306 0.8449 0.4177  -0.75
Cu       0.8349 0.1543 0.2540  -0.74
Cu       0.5019 0.4947 0.2525  -0.74
Cu       0.1708 0.8190 0.2491  -0.74

### Limits

An order is the lowest only among the collinear ones that were tried, and on the one state of the open shells that they started from. Any temperature is for classical spins with fitted couplings. For an open f shell that isn't half filled, those leave out the shell's large anisotropy, and the temperature is no prediction.

## Charges and bonding of Mn2Zn3Cu2Ni2Cl18 in polymorph F1

Values are weighted means over 3 orderings of this polymorph, ordering F1-589 (P1) (53%), ordering F1-1054 (P1) (19%) and ordering F1-1 (P1) (17%), which together stand for 89% of its weight at 300 K. Each one's share includes the orderings that it stands for, which have no DFT of their own. Their spin orders differ, so the means and the spread mix the effect of that with the effect of the atoms' order.

Bader's analysis divides space at the surfaces across which the electron density has no gradient, so that each nucleus has a basin. The basins were found in the density of all electrons, rebuilt from the projector-augmented waves, with the weights of Yu and Trinkle in critic2. The smooth valence density was then added up in them, since a grid can't resolve the cusps at the nuclei.

### Ordering F1-589 (P1)

The cell has 54 atoms, and these vectors in Å, which fix the axes x, y and z and all fractional coordinates: a₁ = (6.8298, 0.0113, -0.0256); a₂ = (-1.1175, 9.0394, -0.0105); a₃ = (-0.4627, -0.2220, 18.2681). The density is that of r²SCAN+rVV10 in VASP at 600 eV, on a 3×2×1 mesh of k-points, and is tabulated on a grid of 120×160×320 points. A Hubbard U − J of 1.7 eV on the d shell of Mn, 2.3 eV on the d shell of Ni and 3.3 eV on the d shell of Cu is added, as calculated in VASP for this composition (for Mn chosen within the range tried to match half of HSE06's gap; for Ni and Cu chosen within the range tried to match HSE06's moment), and the structure is kept as it was relaxed, without a U and with the relaxation's own spins. The spins are parallel, as in the relaxation, which need not be the lowest order.

```
       N       E                     dE             d eps       ncg     rms          rms(c)
DAV:   1     0.143493123449E+05    0.14349E+05   -0.20810E+05  7112   0.320E+03
DAV:   2     0.445530434945E+04   -0.98940E+04   -0.90197E+04  6816   0.127E+03
DAV:   3     0.745356085461E+03   -0.37099E+04   -0.34887E+04  8344   0.778E+02
DAV:   4    -0.249328896363E+03   -0.99468E+03   -0.87434E+03 10592   0.538E+02
DAV:   5    -0.499544984038E+03   -0.25022E+03   -0.22881E+03 10604   0.365E+02
DAV:   6    -0.581194683924E+03   -0.81650E+02   -0.78920E+02 10624   0.251E+02    0.627E+01
DAV:   7    -0.461129056032E+03    0.12007E+03   -0.49876E+02 10400   0.273E+02    0.607E+01
DAV:   8    -0.458187262184E+03    0.29418E+01   -0.15064E+02 10008   0.212E+02    0.205E+01
DAV:   9    -0.466193393671E+03   -0.80061E+01   -0.53637E+01 10560   0.715E+01    0.145E+01
DAV:  10    -0.468009264866E+03   -0.18159E+01   -0.17327E+01 10416   0.523E+01    0.864E+00
DAV:  11    -0.468773822359E+03   -0.76456E+00   -0.13613E+01 10472   0.412E+01    0.464E+00
DAV:  12    -0.469545261369E+03   -0.77144E+00   -0.56826E+00  8768   0.374E+01    0.260E+00
DAV:  13    -0.469804933521E+03   -0.25967E+00   -0.21468E+00 10168   0.149E+01    0.221E+00
DAV:  14    -0.469838783072E+03   -0.33850E-01   -0.61047E-01 10608   0.834E+00    0.170E+00
DAV:  15    -0.469836866154E+03    0.19169E-02   -0.20747E-01 10536   0.428E+00    0.998E-01
DAV:  16    -0.469844267658E+03   -0.74015E-02   -0.95460E-02 10008   0.495E+00    0.453E-01
DAV:  17    -0.469847953951E+03   -0.36863E-02   -0.40850E-02 10400   0.203E+00    0.290E-01
DAV:  18    -0.469848714155E+03   -0.76020E-03   -0.13376E-02 10008   0.130E+00    0.187E-01
DAV:  19    -0.469848956647E+03   -0.24249E-03   -0.66729E-03 10536   0.871E-01    0.982E-02
DAV:  20    -0.469848646501E+03    0.31015E-03   -0.34297E-03  9200   0.664E-01    0.626E-02
DAV:  21    -0.469848810227E+03   -0.16373E-03   -0.13896E-03  8728   0.372E-01    0.504E-02
DAV:  22    -0.469848846051E+03   -0.35824E-04   -0.48784E-04  8160   0.194E-01    0.407E-02
DAV:  23    -0.469848840397E+03    0.56540E-05   -0.15146E-04  5720   0.137E-01
   1 F= -.46984884E+03 E0= -.46984884E+03  d E =-.208807E-27  mag=    32.0013
```

This is critic2's table, with the atoms in order of atomic number. Volumes are in bohr³, each of 0.14818 Å³. The last column has the valence electrons in each basin, and the columns cp, ncp and mult, which label the sites, aren't used. Nor are Pop and Lap, the sums of the whole density and its Laplacian, which the cusps spoil.

```
* Integrated atomic properties
# Integrable properties 1 to 4
# Id   cp   ncp   Name  Z   mult     Volume            Pop             Lap          electrons
  1    1    1      Cl   17  --   1.74546073E+02  1.74580165E+01  5.14606333E-02  7.59865729E+00
  2    2    2      Cl   17  --   1.68249501E+02  1.75218012E+01 -9.18470123E-02  7.55465325E+00
  3    3    3      Cl   17  --   1.75925758E+02  1.74133422E+01 -1.47958754E-01  7.60168679E+00
  4    4    4      Cl   17  --   1.75613496E+02  1.75180859E+01  1.99586273E-02  7.62991319E+00
  5    5    5      Cl   17  --   1.78262584E+02  1.78060481E+01 -2.50328695E-02  7.60756329E+00
  6    6    6      Cl   17  --   1.79601589E+02  1.73663279E+01  7.63352487E-02  7.64031909E+00
  7    7    7      Cl   17  --   1.78259468E+02  1.73771608E+01  1.45025000E-01  7.64082578E+00
  8    8    8      Cl   17  --   1.76102874E+02  1.76125476E+01  6.21801399E-02  7.60165019E+00
  9    9    9      Cl   17  --   1.72565765E+02  1.75728814E+01  9.26679808E-02  7.59422501E+00
  10   10   10     Cl   17  --   1.78434945E+02  1.76757562E+01 -1.31029416E-01  7.63576137E+00
  11   11   11     Cl   17  --   1.74474250E+02  1.74926919E+01 -2.71680405E-01  7.56584965E+00
  12   12   12     Cl   17  --   1.77638275E+02  1.73022649E+01  1.49176830E-01  7.60446146E+00
  13   13   13     Cl   17  --   1.77846485E+02  1.77714349E+01 -1.48540809E-01  7.60690209E+00
  14   14   14     Cl   17  --   1.74871791E+02  1.77565064E+01  7.66037221E-02  7.59967429E+00
  15   15   15     Cl   17  --   1.78314587E+02  1.76732406E+01  1.18538669E-01  7.64028581E+00
  16   16   16     Cl   17  --   1.72141967E+02  1.73901566E+01  5.16113049E-02  7.59014065E+00
  17   17   17     Cl   17  --   1.73834133E+02  1.76383891E+01 -2.22586048E-01  7.56102941E+00
  18   18   18     Cl   17  --   1.78328525E+02  1.73354057E+01 -1.25265962E-01  7.63869863E+00
  19   19   19     Cl   17  --   1.73671724E+02  1.73322820E+01  2.96349922E-02  7.59734673E+00
  20   20   20     Cl   17  --   1.82486772E+02  1.75997717E+01 -1.02968011E-01  7.68137005E+00
  21   21   21     Cl   17  --   1.75874686E+02  1.76875351E+01  1.21044048E-01  7.64842768E+00
  22   22   22     Cl   17  --   1.78992162E+02  1.72973772E+01  1.60299013E-01  7.64339652E+00
  23   23   23     Cl   17  --   1.77906514E+02  1.73126241E+01  7.02964007E-02  7.60566254E+00
  24   24   24     Cl   17  --   1.71044913E+02  1.75529107E+01  1.17433321E-01  7.51756005E+00
  25   25   25     Cl   17  --   1.76966141E+02  1.74816690E+01 -1.08040871E-01  7.61367857E+00
  26   26   26     Cl   17  --   1.78838055E+02  1.77815545E+01 -1.16325519E-01  7.60519955E+00
  27   27   27     Cl   17  --   1.78498497E+02  1.78302132E+01 -6.62242706E-02  7.63782230E+00
  28   28   28     Cl   17  --   1.75030064E+02  1.73868400E+01  7.16733229E-03  7.60101855E+00
  29   29   29     Cl   17  --   1.83316554E+02  1.83694741E+01  1.20823098E-01  7.68274361E+00
  30   30   30     Cl   17  --   1.74872383E+02  1.73660918E+01  8.15383552E-03  7.56185479E+00
  31   31   31     Cl   17  --   1.69206608E+02  1.76420441E+01 -6.43568399E-02  7.52539664E+00
  32   32   32     Cl   17  --   1.79312197E+02  1.77336437E+01 -2.69077228E-02  7.64411850E+00
  33   33   33     Cl   17  --   1.78978096E+02  1.87223658E+01 -2.80817037E-02  7.60664873E+00
  34   34   34     Cl   17  --   1.80202427E+02  1.75075250E+01  1.13827966E-01  7.64134951E+00
  35   35   35     Cl   17  --   1.79762350E+02  1.74828585E+01 -1.48842032E-01  7.64355853E+00
  36   36   36     Cl   17  --   1.77425253E+02  1.74961032E+01 -1.11733246E-01  7.61171239E+00
  37   37   37     Mn   25  --   7.31151561E+01  2.31601177E+01  3.12217074E-02  1.35591781E+01
  38   38   38     Mn   25  --   7.31745030E+01  2.25369314E+01 -2.29328569E-03  1.35615269E+01
  39   39   39     Mn   25  --   7.31904644E+01  2.33144729E+01  6.76932996E-02  1.35624084E+01
  40   40   40     Mn   25  --   7.37020903E+01  2.30679326E+01  6.08847462E-02  1.35593394E+01
  41   41   41     Ni   28  --   6.69472709E+01  2.59372247E+01 -4.53600276E-03  1.68241460E+01
  42   42   42     Ni   28  --   6.66569930E+01  2.82851154E+01  1.95832499E-02  1.68267713E+01
  43   43   43     Ni   28  --   6.67145144E+01  2.62035914E+01 -1.15917555E-02  1.68274594E+01
  44   44   44     Ni   28  --   6.66096828E+01  2.58578678E+01 -8.36053480E-03  1.68288753E+01
  45   45   45     Cu   29  --   7.08585713E+01  2.70137218E+01  4.48903577E-02  1.79333523E+01
  46   46   46     Cu   29  --   6.93056916E+01  2.67906237E+01 -3.63790739E-03  1.79338953E+01
  47   47   47     Cu   29  --   6.89764449E+01  2.98244332E+01  6.24105928E-02  1.79244153E+01
  48   48   48     Cu   29  --   6.98164929E+01  2.92707644E+01  9.30964391E-02  1.79402019E+01
  49   49   49     Zn   30  --   6.93086070E+01  2.79790948E+01  1.26764424E-02  1.07894908E+01
  50   50   50     Zn   30  --   6.92132540E+01  3.14648420E+01  1.44191529E-02  1.07903791E+01
  51   51   51     Zn   30  --   6.90969832E+01  2.84411117E+01 -3.79214520E-02  1.07902801E+01
  52   52   52     Zn   30  --   6.90024120E+01  2.75435090E+01  4.62917178E-03  1.07897925E+01
  53   53   53     Zn   30  --   6.91987114E+01  2.83183706E+01 -1.49053807E-03  1.07883645E+01
  54   54   54     Zn   30  --   6.92373817E+01  2.76887433E+01  3.50964630E-03  1.07889614E+01
------------------------------------------------------------------------------------------------
  Sum                            7.61152269E+03  1.11596341E+03 -5.14996422E-12  5.32000001E+02
```

critic2 took 19.5 s, reading the grids included, with 16 threads (AMD EPYC).

The basins hold 532.000 of the cell's 532 valence electrons, and fill 1127.91 of its 1127.91 Å³. An atom's charge is the valence count that the calculation gives it, less the electrons N in its basin. Its radius is that of a sphere of the basin's volume.

The moments are sums of VASP's spin density in soft-edged spheres round the atoms, as large as can be without overlapping (radii Cl 1.03 Å, Ni 1.07 Å, Mn 1.11 Å, Cu 1.03 Å). They miss the spin between the spheres, so they can lie below VASP's projected moments.

| Site | Atoms | Fractional position | Valence | N | Charge (e) | Volume (Å³) | Radius (Å) | Moment in a sphere (μB) |
| --- | --- | --- | --- | --- | --- | --- | --- | --- |
| Mn1 | 1 | 0.172 0.168 0.498 | 15 | 13.559 | +1.441 | 10.83 | 1.37 | +4.44 |
| Mn2 | 1 | 0.029 0.003 0.670 | 15 | 13.562 | +1.438 | 10.84 | 1.37 | +4.44 |
| Mn3 | 1 | 0.514 0.514 0.838 | 15 | 13.562 | +1.438 | 10.85 | 1.37 | +4.44 |
| Mn4 | 1 | 0.138 0.162 0.165 | 15 | 13.559 | +1.441 | 10.92 | 1.38 | +4.44 |
| Zn1 | 1 | 0.655 0.666 0.332 | 12 | 10.790 | +1.210 | 10.27 | 1.35 | 0.00 |
| Zn2 | 1 | 0.325 0.333 0.331 | 12 | 10.790 | +1.210 | 10.26 | 1.35 | 0.00 |
| Zn3 | 1 | 0.349 0.341 0.668 | 12 | 10.790 | +1.210 | 10.24 | 1.35 | 0.00 |
| Zn4 | 1 | 0.839 0.834 0.499 | 12 | 10.790 | +1.210 | 10.23 | 1.35 | 0.00 |
| Zn5 | 1 | 0.506 0.504 0.500 | 12 | 10.788 | +1.212 | 10.25 | 1.35 | 0.00 |
| Zn6 | 1 | 0.682 0.671 0.667 | 12 | 10.789 | +1.211 | 10.26 | 1.35 | 0.00 |
| Cu1 | 1 | 0.992 0.997 0.998 | 19 | 17.933 | +1.067 | 10.50 | 1.36 | +0.67 |
| Cu2 | 1 | 0.329 0.334 0.001 | 19 | 17.934 | +1.066 | 10.27 | 1.35 | +0.68 |
| Cu3 | 1 | 0.857 0.842 0.834 | 19 | 17.924 | +1.076 | 10.22 | 1.35 | +0.68 |
| Cu4 | 1 | 0.649 0.670 0.004 | 19 | 17.940 | +1.060 | 10.35 | 1.35 | +0.67 |
| Ni1 | 1 | 0.987 0.996 0.331 | 18 | 16.824 | +1.176 | 9.92 | 1.33 | +1.69 |
| Ni2 | 1 | 0.475 0.498 0.165 | 18 | 16.827 | +1.173 | 9.88 | 1.33 | +1.69 |
| Ni3 | 1 | 0.194 0.173 0.835 | 18 | 16.828 | +1.172 | 9.89 | 1.33 | +1.69 |
| Ni4 | 1 | 0.804 0.829 0.166 | 18 | 16.829 | +1.171 | 9.87 | 1.33 | +1.68 |
| Cl1 | 1 | 0.678 0.914 0.387 | 7 | 7.599 | -0.599 | 25.87 | 1.83 | +0.04 |
| Cl2 | 1 | 0.787 0.587 0.112 | 7 | 7.555 | -0.555 | 24.93 | 1.81 | +0.15 |
| Cl3 | 1 | 0.639 0.420 0.273 | 7 | 7.602 | -0.602 | 26.07 | 1.84 | +0.04 |
| Cl4 | 1 | 0.816 0.067 0.223 | 7 | 7.630 | -0.630 | 26.02 | 1.84 | +0.11 |
| Cl5 | 1 | 0.966 0.220 0.051 | 7 | 7.608 | -0.608 | 26.42 | 1.85 | +0.09 |
| Cl6 | 1 | 0.497 0.259 0.441 | 7 | 7.640 | -0.640 | 26.61 | 1.85 | +0.03 |
| Cl7 | 1 | 0.003 0.243 0.383 | 7 | 7.641 | -0.641 | 26.42 | 1.85 | +0.07 |
| Cl8 | 1 | 0.117 0.906 0.108 | 7 | 7.602 | -0.602 | 26.10 | 1.84 | +0.13 |
| Cl9 | 1 | 0.971 0.756 0.275 | 7 | 7.594 | -0.594 | 25.57 | 1.83 | +0.08 |
| Cl10 | 1 | 0.165 0.417 0.222 | 7 | 7.636 | -0.636 | 26.44 | 1.85 | +0.07 |
| Cl11 | 1 | 0.301 0.555 0.058 | 7 | 7.566 | -0.566 | 25.85 | 1.83 | +0.11 |
| Cl12 | 1 | 0.821 0.586 0.442 | 7 | 7.604 | -0.604 | 26.32 | 1.85 | 0.00 |
| Cl13 | 1 | 0.340 0.581 0.388 | 7 | 7.607 | -0.607 | 26.35 | 1.85 | 0.00 |
| Cl14 | 1 | 0.470 0.257 0.110 | 7 | 7.600 | -0.600 | 25.91 | 1.84 | +0.13 |
| Cl15 | 1 | 0.302 0.080 0.279 | 7 | 7.640 | -0.640 | 26.42 | 1.85 | +0.06 |
| Cl16 | 1 | 0.492 0.740 0.220 | 7 | 7.590 | -0.590 | 25.51 | 1.83 | +0.08 |
| Cl17 | 1 | 0.639 0.894 0.059 | 7 | 7.561 | -0.561 | 25.76 | 1.83 | +0.11 |
| Cl18 | 1 | 0.151 0.915 0.439 | 7 | 7.639 | -0.639 | 26.43 | 1.85 | +0.07 |
| Cl19 | 1 | 0.183 0.409 0.893 | 7 | 7.597 | -0.597 | 25.74 | 1.83 | +0.13 |
| Cl20 | 1 | 0.349 0.095 0.611 | 7 | 7.681 | -0.681 | 27.04 | 1.86 | +0.05 |
| Cl21 | 1 | 0.205 0.938 0.781 | 7 | 7.648 | -0.648 | 26.06 | 1.84 | +0.07 |
| Cl22 | 1 | 0.361 0.591 0.720 | 7 | 7.643 | -0.643 | 26.52 | 1.85 | +0.03 |
| Cl23 | 1 | 0.521 0.752 0.555 | 7 | 7.606 | -0.606 | 26.36 | 1.85 | 0.00 |
| Cl24 | 1 | 0.008 0.778 0.941 | 7 | 7.518 | -0.518 | 25.35 | 1.82 | +0.14 |
| Cl25 | 1 | 0.509 0.755 0.898 | 7 | 7.614 | -0.614 | 26.22 | 1.84 | +0.10 |
| Cl26 | 1 | 0.670 0.426 0.612 | 7 | 7.605 | -0.605 | 26.50 | 1.85 | 0.00 |
| Cl27 | 1 | 0.506 0.263 0.780 | 7 | 7.638 | -0.638 | 26.45 | 1.85 | +0.07 |
| Cl28 | 1 | 0.700 0.915 0.729 | 7 | 7.601 | -0.601 | 25.94 | 1.84 | +0.09 |
| Cl29 | 1 | 0.850 0.080 0.556 | 7 | 7.683 | -0.683 | 27.16 | 1.86 | +0.05 |
| Cl30 | 1 | 0.353 0.113 0.945 | 7 | 7.562 | -0.562 | 25.91 | 1.84 | +0.11 |
| Cl31 | 1 | 0.873 0.081 0.885 | 7 | 7.525 | -0.525 | 25.07 | 1.82 | +0.17 |
| Cl32 | 1 | 0.000 0.752 0.610 | 7 | 7.644 | -0.644 | 26.57 | 1.85 | +0.03 |
| Cl33 | 1 | 0.849 0.606 0.781 | 7 | 7.607 | -0.607 | 26.52 | 1.85 | +0.08 |
| Cl34 | 1 | 0.035 0.258 0.726 | 7 | 7.641 | -0.641 | 26.70 | 1.85 | +0.07 |
| Cl35 | 1 | 0.189 0.421 0.556 | 7 | 7.644 | -0.644 | 26.64 | 1.85 | +0.03 |
| Cl36 | 1 | 0.685 0.447 0.950 | 7 | 7.612 | -0.612 | 26.29 | 1.84 | +0.10 |

For an error bar the charges were found again in r²SCAN+U with lighter settings: 500 eV, a 2×1×1 mesh, a grid of 96×128×256 points and no rVV10.

```
* Integrated atomic properties
# Integrable properties 1 to 4
# Id   cp   ncp   Name  Z   mult     Volume            Pop             Lap          electrons
  1    1    1      Cl   17  --   1.74579206E+02  2.06933438E+01  6.84017423E-01  7.59906198E+00
  2    2    2      Cl   17  --   1.68282012E+02  1.72640626E+01 -3.64333864E-02  7.55530924E+00
  3    3    3      Cl   17  --   1.75968983E+02  1.73928686E+01  5.17433516E-02  7.60227107E+00
  4    4    4      Cl   17  --   1.75691726E+02  1.71931504E+01 -2.46118214E-01  7.63145254E+00
  5    5    5      Cl   17  --   1.78273810E+02  1.81589114E+01 -2.09918324E-01  7.60799206E+00
  6    6    6      Cl   17  --   1.79640594E+02  1.79820797E+01 -1.89418552E-01  7.64100895E+00
  7    7    7      Cl   17  --   1.78326928E+02  1.89117789E+01 -1.64413239E-01  7.64211467E+00
  8    8    8      Cl   17  --   1.76169610E+02  1.75037413E+01  4.66752308E-02  7.60294279E+00
  9    9    9      Cl   17  --   1.72624295E+02  1.75575250E+01  1.74606359E-02  7.59515504E+00
  10   10   10     Cl   17  --   1.78498616E+02  1.73033976E+01  5.81237868E-02  7.63706886E+00
  11   11   11     Cl   17  --   1.74499181E+02  1.83848805E+01  8.18576810E-02  7.56602373E+00
  12   12   12     Cl   17  --   1.77658090E+02  1.82517586E+01 -9.03679985E-02  7.60467147E+00
  13   13   13     Cl   17  --   1.77863469E+02  1.69698269E+01 -1.92208340E-01  7.60709201E+00
  14   14   14     Cl   17  --   1.74939894E+02  1.94385060E+01  4.16075613E-01  7.60101001E+00
  15   15   15     Cl   17  --   1.78379034E+02  1.77419346E+01  4.89369394E-02  7.64148591E+00
  16   16   16     Cl   17  --   1.72201290E+02  1.74452290E+01  4.04163186E-02  7.59100825E+00
  17   17   17     Cl   17  --   1.73880457E+02  1.73755100E+01 -2.80464219E-01  7.56120855E+00
  18   18   18     Cl   17  --   1.78385834E+02  1.70738255E+01 -4.52925817E-01  7.63988228E+00
  19   19   19     Cl   17  --   1.73834576E+02  1.68697112E+01 -4.55055895E-02  7.59879784E+00
  20   20   20     Cl   17  --   1.82564059E+02  1.70805222E+01 -5.01455952E-02  7.68309834E+00
  21   21   21     Cl   17  --   1.75949812E+02  1.80713473E+01 -1.21621018E-01  7.65011651E+00
  22   22   22     Cl   17  --   1.79050606E+02  1.70514105E+01  1.51714904E-01  7.64447121E+00
  23   23   23     Cl   17  --   1.77935502E+02  1.82857657E+01 -1.54224448E-02  7.60603730E+00
  24   24   24     Cl   17  --   1.70986413E+02  1.73152066E+01  2.44413131E-02  7.51675595E+00
  25   25   25     Cl   17  --   1.77029198E+02  1.77038144E+01 -1.71255020E-01  7.61480923E+00
  26   26   26     Cl   17  --   1.78857771E+02  1.71396823E+01 -1.07855224E-01  7.60558340E+00
  27   27   27     Cl   17  --   1.78599562E+02  1.71601462E+01 -1.13011273E-01  7.63938420E+00
  28   28   28     Cl   17  --   1.75065339E+02  1.75043018E+01  9.33402489E-02  7.60181726E+00
  29   29   29     Cl   17  --   1.83384978E+02  1.72113667E+01  5.46248147E-02  7.68439544E+00
  30   30   30     Cl   17  --   1.74883064E+02  1.75380925E+01 -2.71818835E-03  7.56187936E+00
  31   31   31     Cl   17  --   1.69160577E+02  1.71383955E+01 -1.82916358E-02  7.52535385E+00
  32   32   32     Cl   17  --   1.79359414E+02  1.82564140E+01 -2.40802202E-02  7.64529514E+00
  33   33   33     Cl   17  --   1.78932491E+02  1.71752976E+01 -2.36874068E-03  7.60702799E+00
  34   34   34     Cl   17  --   1.80326823E+02  1.80122969E+01  1.65619678E-01  7.64314741E+00
  35   35   35     Cl   17  --   1.79805033E+02  1.79101930E+01  8.34206834E-02  7.64460572E+00
  36   36   36     Cl   17  --   1.77494971E+02  1.73037727E+01  8.27430227E-02  7.61261332E+00
  37   37   37     Mn   25  --   7.29050560E+01  2.21448496E+01  8.93217621E-03  1.35539282E+01
  38   38   38     Mn   25  --   7.29679876E+01  2.22918394E+01  5.99920469E-03  1.35561673E+01
  39   39   39     Mn   25  --   7.29996485E+01  2.23769547E+01  2.35092326E-02  1.35575262E+01
  40   40   40     Mn   25  --   7.34983245E+01  2.36250086E+01  1.03355770E-01  1.35542228E+01
  41   41   41     Ni   28  --   6.67911492E+01  2.57460936E+01  1.10993783E-01  1.68216517E+01
  42   42   42     Ni   28  --   6.65158293E+01  2.55410285E+01 -5.63177479E-02  1.68246161E+01
  43   43   43     Ni   28  --   6.65729794E+01  2.60563878E+01 -8.54953474E-03  1.68251487E+01
  44   44   44     Ni   28  --   6.64722493E+01  2.60162846E+01 -3.63640770E-02  1.68267424E+01
  45   45   45     Cu   29  --   7.08655230E+01  2.65704274E+01  8.88218039E-02  1.79342291E+01
  46   46   46     Cu   29  --   6.92859069E+01  2.70284269E+01  2.76345719E-02  1.79343043E+01
  47   47   47     Cu   29  --   6.89647009E+01  2.65734869E+01  4.09636590E-03  1.79253715E+01
  48   48   48     Cu   29  --   6.98141157E+01  2.76173714E+01  9.83031594E-02  1.79407123E+01
  49   49   49     Zn   30  --   6.92602680E+01  3.01895995E+01  1.39946022E-01  1.07887818E+01
  50   50   50     Zn   30  --   6.91651394E+01  2.76943681E+01 -3.31511339E-03  1.07897053E+01
  51   51   51     Zn   30  --   6.90539598E+01  2.76062520E+01 -2.63602077E-02  1.07896246E+01
  52   52   52     Zn   30  --   6.89588523E+01  2.74217353E+01 -1.27752058E-02  1.07891932E+01
  53   53   53     Zn   30  --   6.91530215E+01  2.73920147E+01 -1.00190763E-02  1.07877991E+01
  54   54   54     Zn   30  --   6.91947570E+01  2.76397929E+01 -2.45597321E-02  1.07883298E+01
------------------------------------------------------------------------------------------------
  Sum                            7.61152269E+03  1.10690199E+03 -6.73141404E-12  5.32000003E+02
```

critic2 took 9.5 s, reading the grids included, with 16 threads (AMD EPYC).

Then they were found with those settings in the hybrid HSE06, with no U.

```
       N       E                     dE             d eps       ncg     rms          rms(c)
DAV:   1    -0.257959616226E+03   -0.25796E+03   -0.45025E+00  3936   0.390E+01    0.313E+00
DAV:   2    -0.258193098333E+03   -0.23348E+00   -0.24152E+00  4504   0.103E+01    0.356E+00
DAV:   3    -0.258196918826E+03   -0.38205E-02   -0.21199E-01  4016   0.799E+00    0.311E+00
DAV:   4    -0.258212455057E+03   -0.15536E-01   -0.13523E-01  4016   0.292E+00    0.250E+00
DAV:   5    -0.258214430932E+03   -0.19759E-02   -0.22437E-02  3240   0.246E+00    0.186E+00
DAV:   6    -0.258213646444E+03    0.78449E-03   -0.49031E-03  1936   0.157E+00    0.140E+00
DAV:   7    -0.258213649188E+03   -0.27444E-05   -0.57159E-03  1976   0.793E-01    0.104E+00
DAV:   8    -0.258213890991E+03   -0.24180E-03   -0.41185E-03  1936   0.660E-01    0.786E-01
DAV:   9    -0.258213982244E+03   -0.91253E-04   -0.15705E-03  1576   0.516E-01    0.597E-01
DAV:  10    -0.258214030101E+03   -0.47857E-04   -0.10600E-03  1520   0.514E-01    0.454E-01
DAV:  11    -0.258214087102E+03   -0.57002E-04   -0.90545E-04  1520   0.428E-01    0.348E-01
DAV:  12    -0.258214152048E+03   -0.64946E-04   -0.86103E-04  1520   0.478E-01    0.267E-01
DAV:  13    -0.258214211182E+03   -0.59134E-04   -0.71074E-04  1488   0.427E-01    0.207E-01
DAV:  14    -0.258214273943E+03   -0.62761E-04   -0.69458E-04  1448   0.423E-01
   1 F= -.25821427E+03 E0= -.25821427E+03  d E =-.147434E-99  mag=    32.0000
```

```
* Integrated atomic properties
# Integrable properties 1 to 4
# Id   cp   ncp   Name  Z   mult     Volume            Pop             Lap          electrons
  1    1    1      Cl   17  --   1.74653048E+02  2.06940754E+01  6.74722675E-01  7.60023868E+00
  2    2    2      Cl   17  --   1.68009724E+02  1.72599382E+01 -3.21089617E-02  7.55059709E+00
  3    3    3      Cl   17  --   1.76070541E+02  1.73941361E+01  5.09265888E-02  7.60356616E+00
  4    4    4      Cl   17  --   1.75399035E+02  1.71871127E+01 -2.48803347E-01  7.62516013E+00
  5    5    5      Cl   17  --   1.78030292E+02  1.81576461E+01 -2.12820717E-01  7.60610811E+00
  6    6    6      Cl   17  --   1.79765345E+02  1.79841464E+01 -1.85693010E-01  7.64391609E+00
  7    7    7      Cl   17  --   1.78230350E+02  1.89097715E+01 -1.67513033E-01  7.64063706E+00
  8    8    8      Cl   17  --   1.75923162E+02  1.75006013E+01  6.03429769E-02  7.59930240E+00
  9    9    9      Cl   17  --   1.72500587E+02  1.75543659E+01  6.13462697E-03  7.59183681E+00
  10   10   10     Cl   17  --   1.78417719E+02  1.73018338E+01  5.44246061E-02  7.63534764E+00
  11   11   11     Cl   17  --   1.74225213E+02  1.83822769E+01  8.16544185E-02  7.56269987E+00
  12   12   12     Cl   17  --   1.77947158E+02  1.82567564E+01 -1.01375396E-01  7.61041356E+00
  13   13   13     Cl   17  --   1.78149976E+02  1.69748989E+01 -1.91729202E-01  7.61273888E+00
  14   14   14     Cl   17  --   1.74683044E+02  1.94351686E+01  4.11515864E-01  7.59713774E+00
  15   15   15     Cl   17  --   1.78311310E+02  1.77403613E+01  4.80257461E-02  7.64000942E+00
  16   16   16     Cl   17  --   1.72079527E+02  1.74422491E+01  3.96708196E-02  7.58768409E+00
  17   17   17     Cl   17  --   1.73615700E+02  1.73730382E+01 -2.78866913E-01  7.55803529E+00
  18   18   18     Cl   17  --   1.78295714E+02  1.70718865E+01 -4.40846394E-01  7.63853283E+00
  19   19   19     Cl   17  --   1.73581529E+02  1.68661983E+01 -5.28185253E-02  7.59484647E+00
  20   20   20     Cl   17  --   1.82512138E+02  1.70797154E+01 -4.73642441E-02  7.68311806E+00
  21   21   21     Cl   17  --   1.75674894E+02  1.80680977E+01 -1.18058480E-01  7.64674864E+00
  22   22   22     Cl   17  --   1.79181476E+02  1.70537874E+01  1.54455975E-01  7.64727075E+00
  23   23   23     Cl   17  --   1.78234183E+02  1.82908481E+01 -7.62577466E-03  7.61198751E+00
  24   24   24     Cl   17  --   1.70732915E+02  1.73146537E+01  2.49265809E-02  7.51579646E+00
  25   25   25     Cl   17  --   1.76775178E+02  1.77027355E+01 -1.62973372E-01  7.61317531E+00
  26   26   26     Cl   17  --   1.79153704E+02  1.71447817E+01 -1.04035181E-01  7.61153989E+00
  27   27   27     Cl   17  --   1.78520439E+02  1.71587748E+01 -1.11575357E-01  7.63805455E+00
  28   28   28     Cl   17  --   1.74992252E+02  1.75046649E+01  9.14299643E-02  7.60228787E+00
  29   29   29     Cl   17  --   1.83326537E+02  1.72107207E+01  5.39390109E-02  7.68463990E+00
  30   30   30     Cl   17  --   1.74617314E+02  1.75355012E+01 -6.41971146E-04  7.55869310E+00
  31   31   31     Cl   17  --   1.68917897E+02  1.71361277E+01 -1.17636680E-02  7.52306243E+00
  32   32   32     Cl   17  --   1.79466214E+02  1.82584572E+01 -2.78029876E-02  7.64817005E+00
  33   33   33     Cl   17  --   1.78853228E+02  1.71752001E+01 -8.03083539E-04  7.60714623E+00
  34   34   34     Cl   17  --   1.80268073E+02  1.80108816E+01  1.64514308E-01  7.64200897E+00
  35   35   35     Cl   17  --   1.79913122E+02  1.79122728E+01  8.42106816E-02  7.64761151E+00
  36   36   36     Cl   17  --   1.77270795E+02  1.73028926E+01  7.64536782E-02  7.61112432E+00
  37   37   37     Mn   25  --   7.33126839E+01  2.21517728E+01  1.01303708E-02  1.35602740E+01
  38   38   38     Mn   25  --   7.33710087E+01  2.22986498E+01  4.67745189E-03  1.35623210E+01
  39   39   39     Mn   25  --   7.33991554E+01  2.23837280E+01  2.32842275E-02  1.35633985E+01
  40   40   40     Mn   25  --   7.38886011E+01  2.36314441E+01  1.02921440E-01  1.35596752E+01
  41   41   41     Ni   28  --   6.73647277E+01  2.57612227E+01  1.05362216E-01  1.68370130E+01
  42   42   42     Ni   28  --   6.70823814E+01  2.55563882E+01 -4.79635505E-02  1.68398656E+01
  43   43   43     Ni   28  --   6.71480967E+01  2.60720741E+01 -1.15022529E-02  1.68407532E+01
  44   44   44     Ni   28  --   6.70450161E+01  2.60317865E+01 -3.54694043E-02  1.68420665E+01
  45   45   45     Cu   29  --   7.12974642E+01  2.65692206E+01  8.32233190E-02  1.79325765E+01
  46   46   46     Cu   29  --   6.97536567E+01  2.70288911E+01  2.99964319E-02  1.79344359E+01
  47   47   47     Cu   29  --   6.94252519E+01  2.65730555E+01 -7.98247588E-03  1.79246306E+01
  48   48   48     Cu   29  --   7.02693221E+01  2.76176292E+01  9.50488433E-02  1.79406809E+01
  49   49   49     Zn   30  --   6.87656192E+01  3.01788372E+01  1.39768402E-01  1.07781146E+01
  50   50   50     Zn   30  --   6.86786663E+01  2.76835650E+01  1.30336540E-03  1.07791514E+01
  51   51   51     Zn   30  --   6.85733686E+01  2.75956694E+01 -2.76457507E-02  1.07793033E+01
  52   52   52     Zn   30  --   6.84819070E+01  2.74111261E+01 -1.04788615E-02  1.07789540E+01
  53   53   53     Zn   30  --   6.86612906E+01  2.73812932E+01 -5.27309177E-03  1.07774640E+01
  54   54   54     Zn   30  --   6.87051354E+01  2.76292058E+01 -2.15295822E-02  1.07780813E+01
------------------------------------------------------------------------------------------------
  Sum                            7.61152269E+03  1.10690213E+03 -1.18132275E-11  5.32000003E+02
```

The error bar is the root of the sum of the squares of the two changes in each element's mean. It covers the settings and the choice between these two functionals, and not the choice of how to divide space.

| Element | First run (e) | Lighter settings (e) | HSE06 (e) | ± |
| --- | --- | --- | --- | --- |
| Mn | +1.439 | +1.445 | +1.439 | 0.008 |
| Zn | +1.210 | +1.211 | +1.221 | 0.010 |
| Cu | +1.067 | +1.066 | +1.067 | 0.001 |
| Ni | +1.173 | +1.175 | +1.160 | 0.016 |
| Cl | -0.611 | -0.611 | -0.611 | 0.001 |

Hirshfeld's rule divides space otherwise. It shares the density at each point among the atoms in proportion to their free, neutral densities, and usually gives smaller charges. Here it was applied to the smooth valence density of the first run.

```
* Integrated atomic properties
# Integrable properties 1 to 4
# Id   cp   ncp   Name  Z   mult     Volume            Pop             Lap          electrons
  1    1    1      Cl   17  --   1.50266093E+02  1.69848229E+01 -6.97326395E-01  7.12877892E+00
  2    2    2      Cl   17  --   1.46332218E+02  1.70567893E+01 -6.01324041E-01  7.09993080E+00
  3    3    3      Cl   17  --   1.51162200E+02  1.69397405E+01 -6.95040041E-01  7.13151360E+00
  4    4    4      Cl   17  --   1.47584985E+02  1.69770508E+01 -8.40374059E-01  7.09746637E+00
  5    5    5      Cl   17  --   1.52836319E+02  1.73534407E+01 -6.32960375E-01  7.16473732E+00
  6    6    6      Cl   17  --   1.52021359E+02  1.68618246E+01 -7.93640796E-01  7.13865904E+00
  7    7    7      Cl   17  --   1.50362476E+02  1.68533218E+01 -8.28378155E-01  7.12270603E+00
  8    8    8      Cl   17  --   1.49634442E+02  1.71184744E+01 -7.36790329E-01  7.11683560E+00
  9    9    9      Cl   17  --   1.48355785E+02  1.70817596E+01 -7.15616985E-01  7.10941434E+00
  10   10   10     Cl   17  --   1.50266390E+02  1.71513764E+01 -8.19667950E-01  7.11696539E+00
  11   11   11     Cl   17  --   1.52262211E+02  1.70730768E+01 -5.24168044E-01  7.15631912E+00
  12   12   12     Cl   17  --   1.53642337E+02  1.68499774E+01 -6.66130041E-01  7.15268897E+00
  13   13   13     Cl   17  --   1.53570022E+02  1.73184922E+01 -6.73292351E-01  7.15447225E+00
  14   14   14     Cl   17  --   1.48736495E+02  1.72629373E+01 -7.19835768E-01  7.11565666E+00
  15   15   15     Cl   17  --   1.50038429E+02  1.71475904E+01 -8.38115612E-01  7.12030218E+00
  16   16   16     Cl   17  --   1.47897945E+02  1.68996819E+01 -7.09176881E-01  7.10575615E+00
  17   17   17     Cl   17  --   1.51815915E+02  1.72237929E+01 -5.07912418E-01  7.15664286E+00
  18   18   18     Cl   17  --   1.50450107E+02  1.68119219E+01 -8.24348794E-01  7.12092757E+00
  19   19   19     Cl   17  --   1.48280309E+02  1.68408295E+01 -7.07130487E-01  7.11561726E+00
  20   20   20     Cl   17  --   1.51083927E+02  1.70430027E+01 -9.34929110E-01  7.12994284E+00
  21   21   21     Cl   17  --   1.48641154E+02  1.71844308E+01 -7.75132830E-01  7.15361656E+00
  22   22   22     Cl   17  --   1.51026686E+02  1.67906129E+01 -8.05780483E-01  7.13962765E+00
  23   23   23     Cl   17  --   1.53329401E+02  1.68585506E+01 -6.76181040E-01  7.15213890E+00
  24   24   24     Cl   17  --   1.52088164E+02  1.71876596E+01 -3.55952969E-01  7.16414657E+00
  25   25   25     Cl   17  --   1.51429220E+02  1.70312437E+01 -6.41845214E-01  7.17247796E+00
  26   26   26     Cl   17  --   1.54145306E+02  1.73266939E+01 -6.81028832E-01  7.15091072E+00
  27   27   27     Cl   17  --   1.50401418E+02  1.73057210E+01 -8.34393783E-01  7.11894613E+00
  28   28   28     Cl   17  --   1.49742414E+02  1.69104972E+01 -6.87309321E-01  7.13188850E+00
  29   29   29     Cl   17  --   1.51823185E+02  1.78156951E+01 -9.40444457E-01  7.13411781E+00
  30   30   30     Cl   17  --   1.52577689E+02  1.69520366E+01 -5.19484200E-01  7.15782321E+00
  31   31   31     Cl   17  --   1.48740825E+02  1.72218045E+01 -4.98332742E-01  7.11620252E+00
  32   32   32     Cl   17  --   1.51407009E+02  1.72280415E+01 -8.09072502E-01  7.14149006E+00
  33   33   33     Cl   17  --   1.52569969E+02  1.82493377E+01 -7.04981936E-01  7.14035003E+00
  34   34   34     Cl   17  --   1.51828044E+02  1.69837032E+01 -8.36077190E-01  7.12316957E+00
  35   35   35     Cl   17  --   1.52160872E+02  1.69792281E+01 -8.02518496E-01  7.14284454E+00
  36   36   36     Cl   17  --   1.52611375E+02  1.70444609E+01 -6.28510378E-01  7.16971562E+00
  37   37   37     Mn   25  --   1.47273180E+02  2.44138225E+01  2.30571680E+00  1.47965793E+01
  38   38   38     Mn   25  --   1.46727048E+02  2.37901116E+01  2.30989984E+00  1.47988451E+01
  39   39   39     Mn   25  --   1.47325702E+02  2.45741724E+01  2.34126819E+00  1.48067905E+01
  40   40   40     Mn   25  --   1.48419817E+02  2.43139082E+01  2.32017185E+00  1.47904805E+01
  41   41   41     Ni   28  --   1.16953814E+02  2.69708935E+01  1.48865032E+00  1.78391600E+01
  42   42   42     Ni   28  --   1.16914961E+02  2.93255371E+01  1.49758555E+00  1.78486470E+01
  43   43   43     Ni   28  --   1.16383281E+02  2.72409021E+01  1.49028504E+00  1.78463878E+01
  44   44   44     Ni   28  --   1.16649325E+02  2.68942177E+01  1.49690491E+00  1.78467412E+01
  45   45   45     Cu   29  --   1.09509617E+02  2.77298995E+01  7.29643569E-01  1.86272457E+01
  46   46   46     Cu   29  --   1.06650344E+02  2.75072243E+01  7.00066753E-01  1.86278017E+01
  47   47   47     Cu   29  --   1.07096836E+02  3.05471640E+01  7.13301834E-01  1.86246983E+01
  48   48   48     Cu   29  --   1.07240062E+02  2.99876302E+01  6.80068113E-01  1.86341279E+01
  49   49   49     Zn   30  --   1.15931626E+02  2.88652908E+01  1.29046134E+00  1.16753532E+01
  50   50   50     Zn   30  --   1.15348685E+02  3.23450281E+01  1.22866684E+00  1.16704727E+01
  51   51   51     Zn   30  --   1.14848138E+02  2.93205327E+01  1.23277412E+00  1.16695244E+01
  52   52   52     Zn   30  --   1.15264036E+02  2.84297907E+01  1.26447940E+00  1.16756786E+01
  53   53   53     Zn   30  --   1.15966550E+02  2.92112857E+01  1.29671540E+00  1.16804804E+01
  54   54   54     Zn   30  --   1.15896973E+02  2.85763774E+01  1.27654513E+00  1.16761868E+01
------------------------------------------------------------------------------------------------
  Sum                            7.61152269E+03  1.11596341E+03 -3.10882653E-10  5.32000001E+02
```

critic2 took 20.3 s, reading the grids included, with 16 threads (AMD EPYC).

| Element | Valence | Mean N | Hirshfeld charge (e) | Bader charge (e) |
| --- | --- | --- | --- | --- |
| Mn | 15 | 14.798 | +0.202 | +1.439 |
| Zn | 12 | 11.675 | +0.325 | +1.210 |
| Cu | 19 | 18.628 | +0.372 | +1.067 |
| Ni | 18 | 17.845 | +0.155 | +1.173 |
| Cl | 7 | 7.135 | -0.135 | -0.611 |

The nominal charges are oxidation states that were assumed with the composition, and not calculated, so they need not be this structure's. Against them the mean Bader charges are Mn +1.44 for +2 (72%), Zn +1.21 for +2 (61%), Cu +1.07 for +2 (53%), Ni +1.17 for +2 (59%) and Cl -0.61 for -1 (61%).

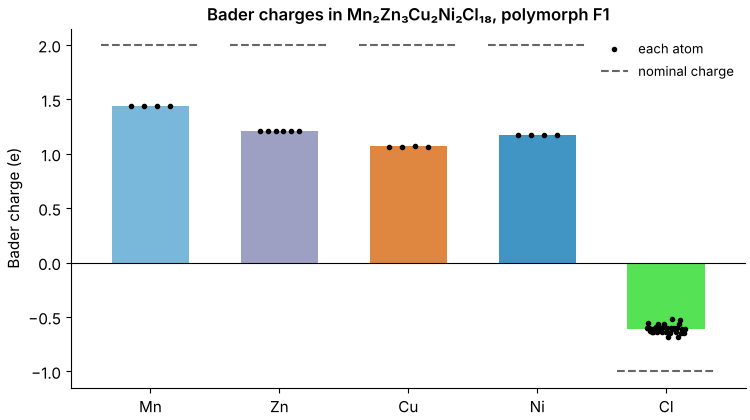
Ordering F1-589 (P1). The Bader charge of each atom (dots) and each element's mean (bars), with the assumed nominal charges (dashed).

Neighbours are pairs with no third atom in the sphere that they span, and within 1.2 times either atom's nearest distance, with each distance scaled by the two covalent radii. A contact with under a fifth of the density of the densest one between the same elements is left out, as is one whose line dips twice. Along each pair's straight line the density of all electrons was interpolated, and its least value found. That lies close to the bond critical point of an unbent bond. It is low where closed shells touch, and higher where electrons are shared. Its place divides the distance into two radii.

| Pair | Distance (Å) | In the cell | Least density (e/Å³) | First radius (Å) | Second radius (Å) |
| --- | --- | --- | --- | --- | --- |
| Cu1–Cl24 | 2.264 | 1 | 0.496 | 1.00 | 1.27 |
| Cu1–Cl5 | 2.266 | 1 | 0.493 | 1.00 | 1.27 |
| Cu4–Cl17 | 2.274 | 1 | 0.487 | 1.00 | 1.27 |
| Cu2–Cl30 | 2.276 | 1 | 0.485 | 1.00 | 1.27 |
| Cu4–Cl36 | 2.284 | 1 | 0.475 | 1.00 | 1.28 |
| Cu2–Cl11 | 2.286 | 1 | 0.474 | 1.01 | 1.28 |
| Cu3–Cl24 | 2.288 | 1 | 0.472 | 1.01 | 1.28 |
| Cu4–Cl25 | 2.306 | 1 | 0.454 | 1.01 | 1.29 |
| Cu3–Cl28 | 2.314 | 1 | 0.441 | 1.02 | 1.30 |
| Cu2–Cl19 | 2.335 | 1 | 0.424 | 1.03 | 1.31 |
| Cu3–Cl33 | 2.337 | 1 | 0.423 | 1.03 | 1.31 |
| Cu2–Cl14 | 2.338 | 1 | 0.421 | 1.03 | 1.31 |
| Cu4–Cl2 | 2.344 | 1 | 0.415 | 1.03 | 1.31 |
| Cu3–Cl31 | 2.345 | 1 | 0.417 | 1.03 | 1.31 |
| Cu1–Cl8 | 2.356 | 1 | 0.407 | 1.04 | 1.32 |
| Cu1–Cl31 | 2.359 | 1 | 0.404 | 1.04 | 1.32 |
| Cu3–Cl21 | 2.644 | 1 | 0.228 | 1.19 | 1.45 |
| Cu4–Cl11 | 2.692 | 1 | 0.205 | 1.21 | 1.48 |
| Cu2–Cl36 | 2.711 | 1 | 0.198 | 1.22 | 1.49 |
| Cu3–Cl25 | 2.723 | 1 | 0.194 | 1.23 | 1.50 |
| Ni4–Cl17 | 2.350 | 1 | 0.402 | 1.03 | 1.32 |
| Ni3–Cl21 | 2.356 | 1 | 0.395 | 1.04 | 1.32 |
| Ni3–Cl30 | 2.361 | 1 | 0.392 | 1.04 | 1.32 |
| Ni2–Cl11 | 2.364 | 1 | 0.390 | 1.04 | 1.32 |
| Ni4–Cl2 | 2.393 | 1 | 0.363 | 1.05 | 1.34 |
| Ni1–Cl4 | 2.394 | 1 | 0.362 | 1.05 | 1.34 |
| Ni2–Cl3 | 2.395 | 1 | 0.361 | 1.05 | 1.34 |
| Ni4–Cl4 | 2.396 | 1 | 0.360 | 1.05 | 1.34 |
| Ni4–Cl9 | 2.397 | 1 | 0.360 | 1.05 | 1.34 |
| Ni2–Cl16 | 2.398 | 1 | 0.359 | 1.06 | 1.34 |
| Ni3–Cl19 | 2.398 | 1 | 0.359 | 1.06 | 1.34 |
| Ni1–Cl9 | 2.399 | 1 | 0.359 | 1.06 | 1.34 |
| Ni1–Cl18 | 2.408 | 1 | 0.350 | 1.06 | 1.35 |
| Ni1–Cl1 | 2.411 | 1 | 0.348 | 1.06 | 1.35 |
| Ni2–Cl14 | 2.412 | 1 | 0.347 | 1.06 | 1.35 |
| Ni1–Cl7 | 2.414 | 1 | 0.346 | 1.06 | 1.35 |
| Ni2–Cl10 | 2.418 | 1 | 0.341 | 1.06 | 1.35 |
| Ni3–Cl34 | 2.418 | 1 | 0.343 | 1.06 | 1.35 |
| Ni1–Cl15 | 2.421 | 1 | 0.340 | 1.07 | 1.36 |
| Ni4–Cl16 | 2.421 | 1 | 0.341 | 1.07 | 1.36 |
| Ni2–Cl2 | 2.422 | 1 | 0.340 | 1.07 | 1.36 |
| Ni3–Cl27 | 2.436 | 1 | 0.328 | 1.07 | 1.36 |
| Ni4–Cl8 | 2.443 | 1 | 0.323 | 1.07 | 1.37 |
| Ni3–Cl31 | 2.458 | 1 | 0.311 | 1.08 | 1.38 |
| Zn6–Cl26 | 2.430 | 1 | 0.359 | 1.09 | 1.34 |
| Zn2–Cl10 | 2.434 | 1 | 0.355 | 1.10 | 1.34 |
| Zn2–Cl6 | 2.436 | 1 | 0.353 | 1.10 | 1.34 |
| Zn1–Cl16 | 2.439 | 1 | 0.353 | 1.10 | 1.34 |
| Zn3–Cl27 | 2.442 | 1 | 0.350 | 1.10 | 1.34 |
| Zn6–Cl23 | 2.447 | 1 | 0.346 | 1.10 | 1.35 |
| Zn4–Cl32 | 2.449 | 1 | 0.344 | 1.10 | 1.35 |
| Zn5–Cl13 | 2.449 | 1 | 0.344 | 1.10 | 1.35 |
| Zn1–Cl12 | 2.451 | 1 | 0.343 | 1.10 | 1.35 |
| Zn4–Cl1 | 2.451 | 1 | 0.343 | 1.10 | 1.35 |
| Zn1–Cl1 | 2.454 | 1 | 0.341 | 1.10 | 1.35 |
| Zn3–Cl35 | 2.454 | 1 | 0.340 | 1.10 | 1.35 |
| Zn3–Cl22 | 2.454 | 1 | 0.340 | 1.10 | 1.35 |
| Zn4–Cl12 | 2.456 | 1 | 0.339 | 1.11 | 1.35 |
| Zn4–Cl29 | 2.456 | 1 | 0.339 | 1.11 | 1.35 |
| Zn4–Cl18 | 2.458 | 1 | 0.338 | 1.11 | 1.35 |
| Zn5–Cl23 | 2.458 | 1 | 0.338 | 1.11 | 1.35 |
| Zn3–Cl20 | 2.459 | 1 | 0.336 | 1.11 | 1.35 |
| Zn5–Cl12 | 2.459 | 1 | 0.337 | 1.11 | 1.35 |
| Zn5–Cl6 | 2.459 | 1 | 0.336 | 1.11 | 1.35 |
| Zn5–Cl35 | 2.462 | 1 | 0.334 | 1.11 | 1.35 |
| Zn6–Cl22 | 2.462 | 1 | 0.334 | 1.11 | 1.35 |
| Zn3–Cl34 | 2.463 | 1 | 0.334 | 1.11 | 1.35 |
| Zn1–Cl3 | 2.464 | 1 | 0.334 | 1.11 | 1.36 |
| Zn1–Cl13 | 2.465 | 1 | 0.333 | 1.11 | 1.36 |
| Zn6–Cl33 | 2.465 | 1 | 0.333 | 1.11 | 1.36 |
| Zn2–Cl13 | 2.466 | 1 | 0.332 | 1.11 | 1.36 |
| Zn4–Cl23 | 2.469 | 1 | 0.330 | 1.11 | 1.36 |
| Zn5–Cl26 | 2.469 | 1 | 0.331 | 1.11 | 1.36 |
| Zn2–Cl3 | 2.470 | 1 | 0.330 | 1.11 | 1.36 |
| Zn6–Cl32 | 2.470 | 1 | 0.329 | 1.11 | 1.36 |
| Zn1–Cl9 | 2.475 | 1 | 0.327 | 1.11 | 1.36 |
| Zn2–Cl7 | 2.475 | 1 | 0.326 | 1.11 | 1.36 |
| Zn2–Cl15 | 2.475 | 1 | 0.327 | 1.11 | 1.36 |
| Zn6–Cl28 | 2.475 | 1 | 0.326 | 1.11 | 1.36 |
| Zn3–Cl26 | 2.481 | 1 | 0.322 | 1.12 | 1.36 |
| Mn2–Cl21 | 2.444 | 1 | 0.362 | 1.10 | 1.34 |
| Mn3–Cl36 | 2.452 | 1 | 0.355 | 1.10 | 1.35 |
| Mn3–Cl25 | 2.453 | 1 | 0.355 | 1.10 | 1.35 |
| Mn4–Cl5 | 2.455 | 1 | 0.354 | 1.10 | 1.35 |
| Mn4–Cl15 | 2.501 | 1 | 0.320 | 1.13 | 1.38 |
| Mn3–Cl27 | 2.503 | 1 | 0.319 | 1.13 | 1.38 |
| Mn1–Cl7 | 2.505 | 1 | 0.317 | 1.13 | 1.38 |
| Mn3–Cl22 | 2.507 | 1 | 0.315 | 1.13 | 1.38 |
| Mn1–Cl20 | 2.508 | 1 | 0.315 | 1.13 | 1.38 |
| Mn2–Cl32 | 2.511 | 1 | 0.313 | 1.13 | 1.38 |
| Mn4–Cl10 | 2.514 | 1 | 0.311 | 1.13 | 1.38 |
| Mn1–Cl18 | 2.515 | 1 | 0.311 | 1.13 | 1.38 |
| Mn1–Cl29 | 2.517 | 1 | 0.309 | 1.13 | 1.38 |
| Mn1–Cl35 | 2.517 | 1 | 0.310 | 1.13 | 1.38 |
| Mn2–Cl20 | 2.518 | 1 | 0.307 | 1.13 | 1.38 |
| Mn2–Cl34 | 2.522 | 1 | 0.306 | 1.13 | 1.39 |
| Mn1–Cl6 | 2.525 | 1 | 0.304 | 1.14 | 1.39 |
| Mn4–Cl4 | 2.532 | 1 | 0.300 | 1.14 | 1.39 |
| Mn4–Cl8 | 2.533 | 1 | 0.299 | 1.14 | 1.39 |
| Mn2–Cl29 | 2.536 | 1 | 0.297 | 1.14 | 1.39 |
| Mn2–Cl28 | 2.564 | 1 | 0.280 | 1.15 | 1.41 |
| Mn4–Cl14 | 2.566 | 1 | 0.280 | 1.15 | 1.41 |
| Mn3–Cl19 | 2.575 | 1 | 0.274 | 1.16 | 1.42 |
| Mn3–Cl33 | 2.590 | 1 | 0.265 | 1.17 | 1.42 |

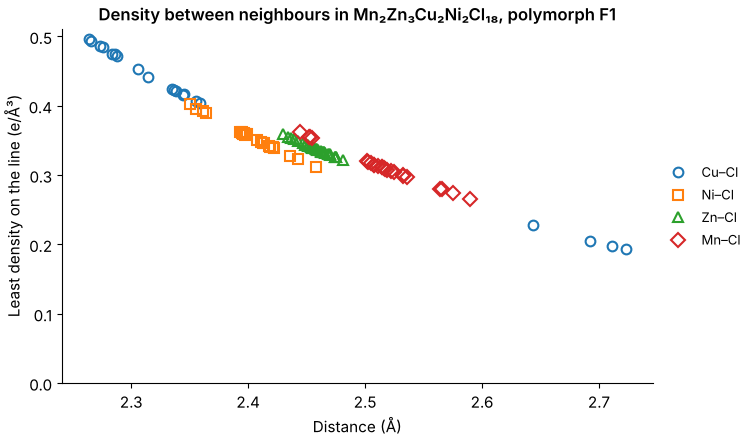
Ordering F1-589 (P1). The least electron density on the straight line between each pair of neighbours, against their distance.

This is the density in e/Å³ along the densest contact of each pair of elements, against the share of the way from the first atom to the second.

| Share | Cu–Cl, 2.26 Å | Ni–Cl, 2.35 Å | Zn–Cl, 2.43 Å | Mn–Cl, 2.44 Å |
| --- | --- | --- | --- | --- |
| 0.15 | 26.4 | 21.8 | 25.7 | 16.9 |
| 0.20 | 10.7 | 8.83 | 8.91 | 8.27 |
| 0.25 | 4 | 3.29 | 3.11 | 3.48 |
| 0.30 | 1.64 | 1.32 | 1.24 | 1.48 |
| 0.35 | 0.821 | 0.651 | 0.615 | 0.701 |
| 0.40 | 0.548 | 0.437 | 0.405 | 0.426 |
| 0.45 | 0.497 | 0.405 | 0.359 | 0.362 |
| 0.50 | 0.56 | 0.468 | 0.404 | 0.405 |
| 0.55 | 0.705 | 0.607 | 0.524 | 0.524 |
| 0.60 | 0.932 | 0.827 | 0.726 | 0.726 |
| 0.65 | 1.25 | 1.14 | 1.03 | 1.03 |
| 0.70 | 1.63 | 1.54 | 1.43 | 1.43 |
| 0.75 | 2.01 | 1.95 | 1.86 | 1.86 |
| 0.80 | 2.75 | 2.55 | 2.39 | 2.38 |
| 0.85 | 8.45 | 7.06 | 6.04 | 5.89 |

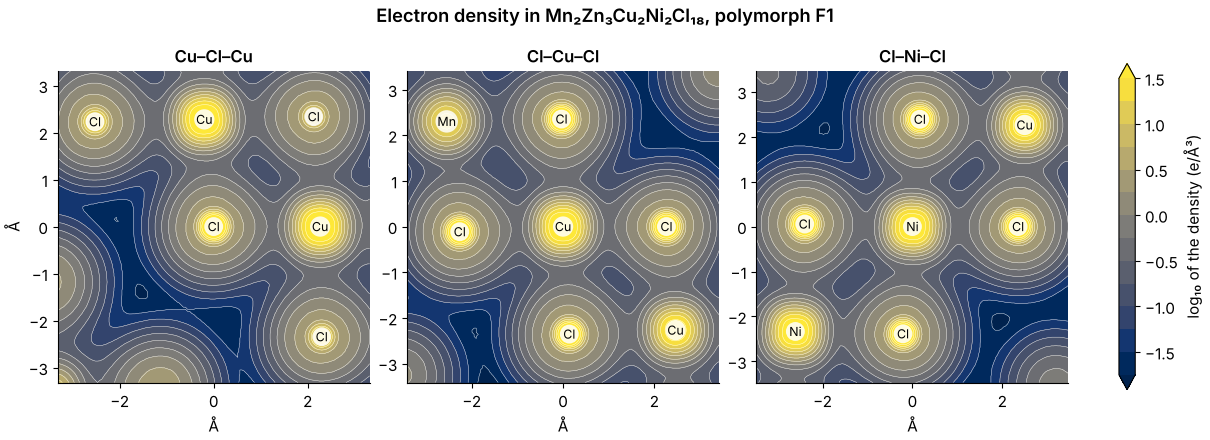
Ordering F1-589 (P1). The density of all electrons in planes through Cu–Cl–Cu, Cl–Cu–Cl and Cl–Ni–Cl, with contours a quarter of a decade apart. Atoms within 0.35 Å of a plane are labelled.

The electron localisation function, ELF, is near 1 where electrons pair, 0.5 in a uniform gas, and near 0 between closed shells. It was found from the smooth valence orbitals, as the mean of the two spins', on a grid of 42×56×112 points, so it is only qualitative near a nucleus, and means nothing inside the cores. These are its values along the same lines.

| Share | Cu–Cl | Ni–Cl | Zn–Cl | Mn–Cl |
| --- | --- | --- | --- | --- |
| 0.25 | 0.32 | 0.26 | 0.10 | 0.63 |
| 0.30 | 0.18 | 0.15 | 0.15 | 0.39 |
| 0.35 | 0.11 | 0.09 | 0.16 | 0.17 |
| 0.40 | 0.11 | 0.09 | 0.14 | 0.12 |
| 0.45 | 0.26 | 0.22 | 0.20 | 0.23 |
| 0.50 | 0.52 | 0.50 | 0.43 | 0.47 |
| 0.55 | 0.75 | 0.74 | 0.71 | 0.68 |
| 0.60 | 0.85 | 0.85 | 0.83 | 0.82 |
| 0.65 | 0.87 | 0.88 | 0.87 | 0.87 |
| 0.70 | 0.86 | 0.88 | 0.88 | 0.87 |
| 0.75 | 0.82 | 0.84 | 0.85 | 0.84 |

| Pair | Mean ELF where the density is least |
| --- | --- |
| Cu–Cl | 0.18 |
| Ni–Cl | 0.16 |
| Zn–Cl | 0.19 |
| Mn–Cl | 0.21 |

Its maxima above 0.6 that lie over 0.45 Å from every nucleus mark bonding pairs, lone pairs, or the closed outer shell of an anion or a cation. One this close to a heavy atom can lie inside its core. In a void with almost no density the function is unreliable. Those over 0.5 Å beyond the nearest atom's covalent radius aren't listed. This is the highest beside each site.

| Nearest site | ELF | Fractional position | Distance (Å) | Next nearest | Its distance (Å) |
| --- | --- | --- | --- | --- | --- |
| Cl31 | 0.92 | 0.786 0.125 0.884 | 0.76 | Cu1 | 2.82 |
| Cl24 | 0.91 | 0.119 0.768 0.938 | 0.78 | Cu1 | 2.61 |
| Cl2 | 0.91 | 0.881 0.554 0.107 | 0.75 | Cu4 | 2.74 |
| Cl16 | 0.91 | 0.405 0.786 0.223 | 0.77 | Zn1 | 2.89 |
| Cl28 | 0.91 | 0.619 0.964 0.732 | 0.75 | Cu3 | 2.77 |
| Cl1 | 0.91 | 0.595 0.964 0.384 | 0.77 | Ni1 | 2.85 |
| Cl14 | 0.91 | 0.571 0.232 0.107 | 0.76 | Cu2 | 2.76 |
| Cl9 | 0.91 | 0.071 0.714 0.277 | 0.82 | Ni1 | 2.87 |
| Cl30 | 0.91 | 0.452 0.089 0.946 | 0.74 | Cu2 | 2.67 |
| Cl17 | 0.91 | 0.524 0.911 0.062 | 0.82 | Cu4 | 2.68 |
| Cl11 | 0.91 | 0.190 0.571 0.062 | 0.80 | Cu2 | 2.71 |
| Cl19 | 0.91 | 0.095 0.446 0.902 | 0.74 | Cu2 | 2.67 |
| Cl4 | 0.91 | 0.714 0.107 0.223 | 0.82 | Ni4 | 2.87 |
| Cl8 | 0.91 | 0.190 0.857 0.098 | 0.73 | Cu1 | 2.67 |
| Cl33 | 0.91 | 0.952 0.571 0.786 | 0.81 | Cu3 | 2.77 |
| Cl27 | 0.91 | 0.595 0.214 0.777 | 0.79 | Zn3 | 2.90 |
| Cl12 | 0.91 | 0.905 0.536 0.446 | 0.78 | Zn5 | 2.90 |
| Cl3 | 0.91 | 0.738 0.393 0.268 | 0.75 | Ni2 | 2.82 |
| Cl10 | 0.91 | 0.071 0.464 0.223 | 0.81 | Zn2 | 2.95 |
| Cl18 | 0.91 | 0.238 0.875 0.438 | 0.74 | Ni1 | 2.87 |
| Cl7 | 0.91 | 0.905 0.286 0.384 | 0.82 | Ni1 | 2.92 |
| Cl32 | 0.91 | 0.071 0.696 0.607 | 0.75 | Cl35 | 2.88 |
| Cl34 | 0.91 | 0.952 0.304 0.732 | 0.75 | Ni3 | 2.83 |
| Cl23 | 0.91 | 0.429 0.786 0.554 | 0.74 | Zn5 | 2.85 |
| Cl35 | 0.91 | 0.119 0.482 0.554 | 0.78 | Zn5 | 2.83 |
| Cl26 | 0.91 | 0.762 0.393 0.607 | 0.74 | Zn5 | 2.87 |
| Cl22 | 0.91 | 0.262 0.625 0.714 | 0.78 | Zn3 | 2.85 |
| Cl13 | 0.91 | 0.238 0.607 0.384 | 0.76 | Zn2 | 2.80 |
| Cl25 | 0.91 | 0.429 0.804 0.902 | 0.75 | Cu4 | 2.75 |
| Cl15 | 0.91 | 0.381 0.036 0.286 | 0.72 | Ni1 | 2.82 |
| Cl5 | 0.91 | 0.857 0.232 0.054 | 0.77 | Cu1 | 2.63 |
| Cl6 | 0.91 | 0.595 0.232 0.438 | 0.75 | Zn5 | 2.85 |
| Cl29 | 0.91 | 0.762 0.125 0.554 | 0.77 | Zn4 | 2.94 |
| Cl36 | 0.91 | 0.786 0.429 0.955 | 0.73 | Cu4 | 2.64 |
| Cl21 | 0.91 | 0.310 0.911 0.777 | 0.79 | Ni3 | 2.81 |
| Cl20 | 0.91 | 0.452 0.071 0.616 | 0.77 | Zn3 | 2.80 |
| Mn3 | 0.72 | 0.452 0.500 0.848 | 0.47 | Cl19 | 2.11 |
| Mn1 | 0.72 | 0.167 0.214 0.509 | 0.47 | Cl35 | 2.05 |
| Mn4 | 0.72 | 0.167 0.161 0.188 | 0.46 | Cl15 | 2.07 |
| Mn2 | 0.72 | 0.071 0.018 0.652 | 0.46 | Cl20 | 2.10 |

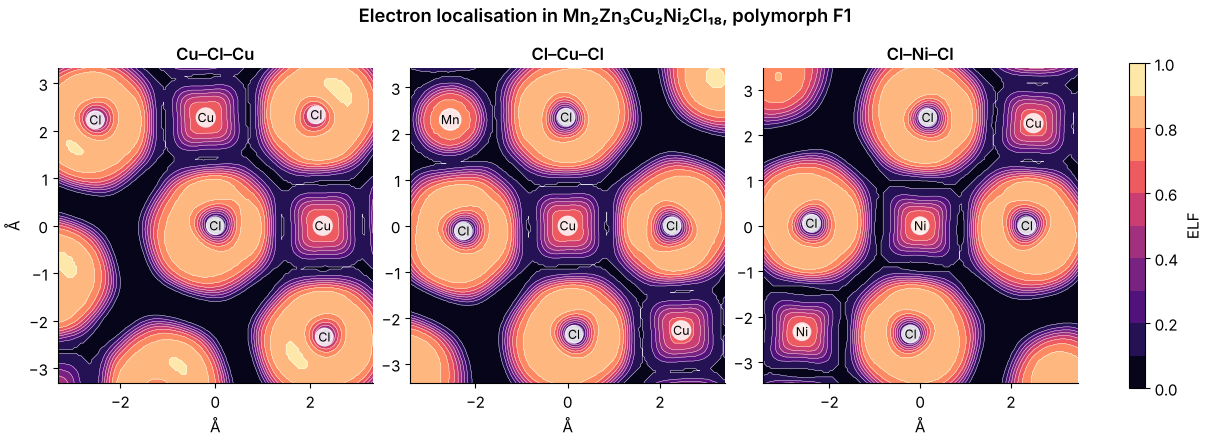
Ordering F1-589 (P1). The electron localisation function of the valence electrons in planes through Cu–Cl–Cu, Cl–Cu–Cl and Cl–Ni–Cl. Atoms within 0.35 Å of a plane are labelled, and values inside their cores mean nothing. Any specks or ragged edges where the density is low are numerical noise.

VASP averages an electron's electrostatic energy in the smooth density over a small sphere round each nucleus. Between atoms of one element, a lower energy tends to bind the core electrons more tightly. It isn't a core level, which also feels exchange and correlation, and the true shape of the atom's own shells inside its sphere. So calculated core levels can split by more or less. These are VASP's values in eV, with the atoms in order of atomic number.

```
 average (electrostatic) potential at core
       1-150.4308       2-150.5979       3-150.4234       4-150.3854       5-150.2463
       6-150.4086       7-150.3727       8-150.5031       9-150.4269      10-150.3959
      11-150.2649      12-150.4393      13-150.4059      14-150.5117      15-150.3707
      16-150.4203      17-150.2416      18-150.3989      19-150.4887      20-150.3363
      21-150.0203      22-150.3908      23-150.4602      24-150.5282      25-150.1348
      26-150.4610      27-150.3477      28-150.6105      29-150.3247      30-150.2340
      31-150.7741      32-150.3995      33-150.5273      34-150.3725      35-150.3936
      36-150.1591      37 -95.4429      38 -95.4023      39 -95.3320      40 -95.4136
      41 -91.0773      42 -91.0310      43 -91.0069      44 -90.9980      45 -99.9548
      46 -99.8848      47-100.0477      48 -99.8054      49 -70.3644      50 -70.3821
      51 -70.3950      52 -70.3887      53 -70.4191      54 -70.4474
```

| Site | Energy at the core (eV) | Below the element's mean (eV) | Madelung potential of the Bader charges (V) | Of the nominal charges (V) |
| --- | --- | --- | --- | --- |
| Mn1 | -95.443 | +0.05 | -10.43 | -15.03 |
| Mn2 | -95.402 | 0.00 | -10.43 | -14.97 |
| Mn3 | -95.332 | -0.07 | -10.56 | -15.05 |
| Mn4 | -95.414 | +0.02 | -10.58 | -15.14 |
| Zn1 | -70.364 | -0.04 | -9.54 | -15.68 |
| Zn2 | -70.382 | -0.02 | -9.44 | -15.63 |
| Zn3 | -70.395 | 0.00 | -9.33 | -15.51 |
| Zn4 | -70.389 | -0.01 | -9.40 | -15.56 |
| Zn5 | -70.419 | +0.02 | -9.38 | -15.51 |
| Zn6 | -70.447 | +0.05 | -9.32 | -15.50 |
| Cu1 | -99.955 | +0.03 | -8.86 | -15.98 |
| Cu2 | -99.885 | -0.04 | -8.86 | -15.93 |
| Cu3 | -100.048 | +0.12 | -8.75 | -15.91 |
| Cu4 | -99.805 | -0.12 | -8.89 | -15.92 |
| Ni1 | -91.077 | +0.05 | -9.57 | -16.17 |
| Ni2 | -91.031 | 0.00 | -9.61 | -16.17 |
| Ni3 | -91.007 | -0.02 | -9.58 | -16.15 |
| Ni4 | -90.998 | -0.03 | -9.63 | -16.25 |
| Cl1 | -150.431 | +0.04 | +6.29 | +10.59 |
| Cl2 | -150.598 | +0.20 | +5.83 | +10.92 |
| Cl3 | -150.423 | +0.03 | +6.29 | +10.53 |
| Cl4 | -150.385 | -0.01 | +6.69 | +10.50 |
| Cl5 | -150.246 | -0.15 | +6.10 | +10.29 |
| Cl6 | -150.409 | +0.01 | +6.87 | +10.49 |
| Cl7 | -150.373 | -0.02 | +6.85 | +10.50 |
| Cl8 | -150.503 | +0.11 | +6.38 | +10.66 |
| Cl9 | -150.427 | +0.03 | +6.19 | +10.56 |
| Cl10 | -150.396 | 0.00 | +6.75 | +10.46 |
| Cl11 | -150.265 | -0.13 | +5.60 | +10.55 |
| Cl12 | -150.439 | +0.04 | +6.37 | +10.59 |
| Cl13 | -150.406 | +0.01 | +6.35 | +10.51 |
| Cl14 | -150.512 | +0.12 | +6.39 | +10.71 |
| Cl15 | -150.371 | -0.02 | +6.79 | +10.41 |
| Cl16 | -150.420 | +0.03 | +6.14 | +10.57 |
| Cl17 | -150.242 | -0.15 | +5.51 | +10.49 |
| Cl18 | -150.399 | 0.00 | +6.86 | +10.56 |
| Cl19 | -150.489 | +0.09 | +6.35 | +10.70 |
| Cl20 | -150.336 | -0.06 | +7.45 | +10.46 |
| Cl21 | -150.020 | -0.37 | +6.55 | +10.25 |
| Cl22 | -150.391 | 0.00 | +6.94 | +10.59 |
| Cl23 | -150.460 | +0.07 | +6.47 | +10.66 |
| Cl24 | -150.528 | +0.13 | +5.24 | +10.72 |
| Cl25 | -150.135 | -0.26 | +6.12 | +10.34 |
| Cl26 | -150.461 | +0.07 | +6.47 | +10.62 |
| Cl27 | -150.348 | -0.05 | +6.83 | +10.52 |
| Cl28 | -150.611 | +0.22 | +6.59 | +10.79 |
| Cl29 | -150.325 | -0.07 | +7.43 | +10.41 |
| Cl30 | -150.234 | -0.16 | +5.50 | +10.43 |
| Cl31 | -150.774 | +0.38 | +5.62 | +11.03 |
| Cl32 | -150.399 | 0.00 | +6.97 | +10.61 |
| Cl33 | -150.527 | +0.13 | +6.56 | +10.67 |
| Cl34 | -150.373 | -0.02 | +6.91 | +10.53 |
| Cl35 | -150.394 | 0.00 | +6.96 | +10.56 |
| Cl36 | -150.159 | -0.24 | +6.09 | +10.32 |

The Madelung potentials are Ewald sums over point charges at the other nuclei. A higher one binds electrons more tightly, but it leaves out the atom's own charge and the shapes of its neighbours, so it need not follow small shifts. Their energy, E = ½ Σ qV, is -3.27 eV per atom with the Bader charges and -8.74 with the nominal ones.

### Ordering F1-1054 (P1)

The cell has 54 atoms, and these vectors in Å, which fix the axes x, y and z and all fractional coordinates: a₁ = (6.8713, -0.0045, 0.0042); a₂ = (-1.0879, 9.0422, -0.0039); a₃ = (-0.5779, -0.2787, 18.2441). The density is that of r²SCAN+rVV10 in VASP at 600 eV, on a 3×2×1 mesh of k-points, and is tabulated on a grid of 120×160×320 points. A Hubbard U − J of 1.7 eV on the d shell of Mn, 2.3 eV on the d shell of Ni and 3.3 eV on the d shell of Cu is added, as calculated in VASP for this composition (for Mn chosen within the range tried to match half of HSE06's gap; for Ni and Cu chosen within the range tried to match HSE06's moment), and the structure is kept as it was relaxed, without a U and with the relaxation's own spins. The spins are collinear, with opposed sublattices, as in the relaxation, which need not be the lowest order.

```
       N       E                     dE             d eps       ncg     rms          rms(c)
DAV:   1     0.143761602195E+05    0.14376E+05   -0.20839E+05  7124   0.320E+03
DAV:   2     0.445019947627E+04   -0.99260E+04   -0.90580E+04  6808   0.126E+03
DAV:   3     0.744147785983E+03   -0.37061E+04   -0.34890E+04  8400   0.779E+02
DAV:   4    -0.249261638446E+03   -0.99341E+03   -0.87207E+03 10584   0.537E+02
DAV:   5    -0.499408774851E+03   -0.25015E+03   -0.22923E+03 10584   0.364E+02
DAV:   6    -0.580814355298E+03   -0.81406E+02   -0.78722E+02 10624   0.252E+02    0.624E+01
DAV:   7    -0.459617169861E+03    0.12120E+03   -0.48738E+02 10344   0.275E+02    0.674E+01
DAV:   8    -0.456298369513E+03    0.33188E+01   -0.14537E+02  9872   0.218E+02    0.209E+01
DAV:   9    -0.465746892927E+03   -0.94485E+01   -0.63460E+01 10580   0.764E+01    0.150E+01
DAV:  10    -0.467922485553E+03   -0.21756E+01   -0.17418E+01 10176   0.475E+01    0.936E+00
DAV:  11    -0.468543126365E+03   -0.62064E+00   -0.13199E+01 10492   0.442E+01    0.476E+00
DAV:  12    -0.469532049881E+03   -0.98892E+00   -0.68659E+00  9336   0.335E+01    0.285E+00
DAV:  13    -0.469800920809E+03   -0.26887E+00   -0.23997E+00 10264   0.147E+01    0.243E+00
DAV:  14    -0.469812403250E+03   -0.11482E-01   -0.53613E-01 10320   0.908E+00    0.196E+00
DAV:  15    -0.469808413170E+03    0.39901E-02   -0.23534E-01 10256   0.503E+00    0.954E-01
DAV:  16    -0.469816445800E+03   -0.80326E-02   -0.11084E-01  9448   0.577E+00    0.478E-01
DAV:  17    -0.469821172987E+03   -0.47272E-02   -0.60645E-02 10608   0.212E+00    0.333E-01
DAV:  18    -0.469821903141E+03   -0.73015E-03   -0.17203E-02  9960   0.171E+00    0.225E-01
DAV:  19    -0.469821674806E+03    0.22834E-03   -0.72642E-03 10392   0.949E-01    0.127E-01
DAV:  20    -0.469821161192E+03    0.51361E-03   -0.29908E-03  9312   0.982E-01    0.553E-02
DAV:  21    -0.469821297040E+03   -0.13585E-03   -0.28907E-03  9552   0.476E-01    0.413E-02
DAV:  22    -0.469821391547E+03   -0.94507E-04   -0.10904E-03  9048   0.314E-01    0.428E-02
DAV:  23    -0.469821375704E+03    0.15844E-04   -0.28563E-04  6880   0.159E-01    0.405E-02
DAV:  24    -0.469821342901E+03    0.32803E-04   -0.92078E-05  5504   0.157E-01    0.321E-02
DAV:  25    -0.469821428241E+03   -0.85340E-04   -0.11330E-04  6016   0.389E-01    0.487E-02
DAV:  26    -0.469821441948E+03   -0.13707E-04   -0.36072E-04  8768   0.126E-01    0.394E-02
DAV:  27    -0.469821441947E+03    0.11642E-08   -0.37681E-05  4624   0.946E-02
   1 F= -.46982144E+03 E0= -.46982144E+03  d E =-.640056E-31  mag=    29.9983
```

This is critic2's table, with the atoms in order of atomic number. Volumes are in bohr³, each of 0.14818 Å³. The last column has the valence electrons in each basin, and the columns cp, ncp and mult, which label the sites, aren't used. Nor are Pop and Lap, the sums of the whole density and its Laplacian, which the cusps spoil.

```
* Integrated atomic properties
# Integrable properties 1 to 4
# Id   cp   ncp   Name  Z   mult     Volume            Pop             Lap          electrons
  1    1    1      Cl   17  --   1.72376694E+02  1.74962030E+01 -8.90675872E-02  7.56153635E+00
  2    2    2      Cl   17  --   1.73793537E+02  1.76253988E+01  1.13845194E-01  7.59078517E+00
  3    3    3      Cl   17  --   1.72132832E+02  1.81138985E+01  2.12991200E-01  7.58481660E+00
  4    4    4      Cl   17  --   1.74179845E+02  1.76669917E+01 -1.47694994E-01  7.59152978E+00
  5    5    5      Cl   17  --   1.86517299E+02  1.98065298E+01  2.66071187E-01  7.71833482E+00
  6    6    6      Cl   17  --   1.76343859E+02  1.74161658E+01 -6.68599153E-03  7.59750463E+00
  7    7    7      Cl   17  --   1.76735599E+02  1.75522958E+01 -8.85967988E-02  7.57076116E+00
  8    8    8      Cl   17  --   1.82526243E+02  1.75193312E+01 -3.48300665E-02  7.67853185E+00
  9    9    9      Cl   17  --   1.71124125E+02  1.73150616E+01 -6.03335526E-02  7.55775687E+00
  10   10   10     Cl   17  --   1.77291633E+02  1.75131680E+01 -1.39945222E-01  7.63060190E+00
  11   11   11     Cl   17  --   1.78853846E+02  1.74757647E+01 -3.95730145E-01  7.63858048E+00
  12   12   12     Cl   17  --   1.75691562E+02  1.72514976E+01 -1.88567336E-01  7.56726885E+00
  13   13   13     Cl   17  --   1.72453812E+02  1.73117741E+01 -3.63540818E-04  7.58930694E+00
  14   14   14     Cl   17  --   1.81521006E+02  1.77012398E+01 -1.69703396E-01  7.67766708E+00
  15   15   15     Cl   17  --   1.77416724E+02  1.75237257E+01  2.24143840E-01  7.64814380E+00
  16   16   16     Cl   17  --   1.70010338E+02  1.76201235E+01  1.32371124E-02  7.58211882E+00
  17   17   17     Cl   17  --   1.80139234E+02  1.83691897E+01 -2.10617543E-01  7.63835852E+00
  18   18   18     Cl   17  --   1.73244344E+02  1.72742531E+01 -1.16343058E-02  7.55894899E+00
  19   19   19     Cl   17  --   1.83821789E+02  1.76442731E+01 -5.24546903E-02  7.67923498E+00
  20   20   20     Cl   17  --   1.77886038E+02  1.80314984E+01 -1.23599776E-01  7.59911279E+00
  21   21   21     Cl   17  --   1.75740024E+02  1.73320039E+01  7.90724060E-02  7.57359977E+00
  22   22   22     Cl   17  --   1.80501020E+02  1.74252542E+01 -1.73268553E-01  7.64755001E+00
  23   23   23     Cl   17  --   1.73365927E+02  1.72472198E+01  1.29605536E-01  7.56392636E+00
  24   24   24     Cl   17  --   1.82736609E+02  1.72598115E+01  4.81719406E-02  7.64584598E+00
  25   25   25     Cl   17  --   1.82021157E+02  1.75801522E+01 -2.61598546E-01  7.64801150E+00
  26   26   26     Cl   17  --   1.77438157E+02  1.72073106E+01  1.31047174E-01  7.57347414E+00
  27   27   27     Cl   17  --   1.81029279E+02  1.74198834E+01 -3.23717655E-01  7.64454511E+00
  28   28   28     Cl   17  --   1.75840886E+02  1.75135290E+01  1.93327916E-02  7.56728693E+00
  29   29   29     Cl   17  --   1.75045243E+02  1.78839833E+01  4.14347091E-02  7.53924876E+00
  30   30   30     Cl   17  --   1.85204350E+02  1.79030774E+01  6.68061652E-02  7.68298239E+00
  31   31   31     Cl   17  --   1.80842882E+02  1.75850589E+01 -6.55817317E-02  7.64076418E+00
  32   32   32     Cl   17  --   1.73254725E+02  1.72835859E+01 -1.90762781E-01  7.52833205E+00
  33   33   33     Cl   17  --   1.77127604E+02  1.83690279E+01  2.74888015E-01  7.60477137E+00
  34   34   34     Cl   17  --   1.77415325E+02  1.74758437E+01  3.61213356E-01  7.57089894E+00
  35   35   35     Cl   17  --   1.79527291E+02  1.73316393E+01  3.76126273E-02  7.60714692E+00
  36   36   36     Cl   17  --   1.82564852E+02  1.75088058E+01  1.40622389E-01  7.68007696E+00
  37   37   37     Mn   25  --   7.36465203E+01  2.27461360E+01 -3.28016274E-02  1.35593284E+01
  38   38   38     Mn   25  --   7.31304824E+01  2.26144125E+01 -1.78180031E-02  1.35612448E+01
  39   39   39     Mn   25  --   7.31868075E+01  2.86748379E+01  2.75160136E-01  1.35605331E+01
  40   40   40     Mn   25  --   7.34241943E+01  2.32720310E+01  1.34577884E-01  1.35635278E+01
  41   41   41     Ni   28  --   6.68992480E+01  2.66867010E+01  2.37058607E-03  1.68280071E+01
  42   42   42     Ni   28  --   6.65799240E+01  2.63033531E+01 -5.48085526E-02  1.68280672E+01
  43   43   43     Ni   28  --   6.69572823E+01  2.58206880E+01 -1.44909697E-04  1.68254940E+01
  44   44   44     Ni   28  --   6.70616920E+01  2.63543470E+01  1.13869458E-02  1.68256833E+01
  45   45   45     Cu   29  --   6.95485819E+01  2.70299860E+01  4.01972183E-02  1.79258479E+01
  46   46   46     Cu   29  --   7.02634454E+01  2.67713284E+01  4.56442442E-02  1.79281813E+01
  47   47   47     Cu   29  --   6.91280453E+01  2.75328720E+01  4.79819752E-02  1.79295559E+01
  48   48   48     Cu   29  --   6.94261434E+01  2.69100285E+01  3.01983266E-02  1.79328081E+01
  49   49   49     Zn   30  --   6.95464027E+01  2.81592773E+01 -2.18932223E-02  1.07944901E+01
  50   50   50     Zn   30  --   6.92716957E+01  2.98598312E+01 -6.42493361E-02  1.07946540E+01
  51   51   51     Zn   30  --   6.94696755E+01  2.75331795E+01 -2.65145542E-04  1.07883828E+01
  52   52   52     Zn   30  --   6.94091591E+01  2.80303719E+01  7.59471307E-04  1.07908476E+01
  53   53   53     Zn   30  --   6.89635083E+01  2.80302692E+01  3.82982851E-03  1.07932587E+01
  54   54   54     Zn   30  --   6.93747575E+01  3.16890915E+01  1.74532752E-01  1.07907268E+01
------------------------------------------------------------------------------------------------
  Sum                            7.64900326E+03  1.11857331E+03 -1.50123802E-11  5.32000001E+02
```

critic2 took 30.9 s, reading the grids included, with 16 threads (AMD EPYC).

The basins hold 532.000 of the cell's 532 valence electrons, and fill 1133.47 of its 1133.47 Å³. An atom's charge is the valence count that the calculation gives it, less the electrons N in its basin. Its radius is that of a sphere of the basin's volume.

The moments are sums of VASP's spin density in soft-edged spheres round the atoms, as large as can be without overlapping (radii Cl 1.03 Å, Ni 1.07 Å, Cu 1.03 Å, Mn 1.10 Å). They miss the spin between the spheres, so they can lie below VASP's projected moments.

| Site | Atoms | Fractional position | Valence | N | Charge (e) | Volume (Å³) | Radius (Å) | Moment in a sphere (μB) |
| --- | --- | --- | --- | --- | --- | --- | --- | --- |
| Mn1 | 1 | 0.993 0.997 0.001 | 15 | 13.559 | +1.441 | 10.91 | 1.38 | +4.43 |
| Mn2 | 1 | 0.330 0.335 0.001 | 15 | 13.561 | +1.439 | 10.84 | 1.37 | +4.43 |
| Mn3 | 1 | 0.474 0.500 0.831 | 15 | 13.560 | +1.440 | 10.85 | 1.37 | +4.43 |
| Mn4 | 1 | 0.188 0.169 0.171 | 15 | 13.563 | +1.437 | 10.88 | 1.37 | +4.43 |
| Zn1 | 1 | 0.201 0.168 0.496 | 12 | 10.794 | +1.206 | 10.31 | 1.35 | 0.00 |
| Zn2 | 1 | 0.324 0.330 0.663 | 12 | 10.795 | +1.205 | 10.27 | 1.35 | 0.00 |
| Zn3 | 1 | 0.154 0.160 0.830 | 12 | 10.788 | +1.212 | 10.29 | 1.35 | 0.00 |
| Zn4 | 1 | 0.806 0.834 0.831 | 12 | 10.791 | +1.209 | 10.29 | 1.35 | 0.00 |
| Zn5 | 1 | 0.498 0.510 0.501 | 12 | 10.793 | +1.207 | 10.22 | 1.35 | 0.00 |
| Zn6 | 1 | 0.659 0.669 0.002 | 12 | 10.791 | +1.209 | 10.28 | 1.35 | 0.00 |
| Cu1 | 1 | 0.022 0.005 0.333 | 19 | 17.926 | +1.074 | 10.31 | 1.35 | +0.68 |
| Cu2 | 1 | 0.996 0.996 0.662 | 19 | 17.928 | +1.072 | 10.41 | 1.35 | -0.68 |
| Cu3 | 1 | 0.838 0.838 0.500 | 19 | 17.930 | +1.070 | 10.24 | 1.35 | +0.68 |
| Cu4 | 1 | 0.641 0.666 0.667 | 19 | 17.933 | +1.067 | 10.29 | 1.35 | +0.68 |
| Ni1 | 1 | 0.674 0.677 0.337 | 18 | 16.828 | +1.172 | 9.91 | 1.33 | +1.68 |
| Ni2 | 1 | 0.358 0.342 0.333 | 18 | 16.828 | +1.172 | 9.87 | 1.33 | +1.69 |
| Ni3 | 1 | 0.510 0.510 0.170 | 18 | 16.826 | +1.174 | 9.92 | 1.33 | +1.69 |
| Ni4 | 1 | 0.835 0.835 0.171 | 18 | 16.826 | +1.174 | 9.94 | 1.33 | +1.69 |
| Cl1 | 1 | 0.678 0.908 0.397 | 7 | 7.561 | -0.561 | 25.54 | 1.83 | +0.11 |
| Cl2 | 1 | 0.819 0.595 0.117 | 7 | 7.591 | -0.591 | 25.75 | 1.83 | +0.09 |
| Cl3 | 1 | 0.667 0.437 0.280 | 7 | 7.585 | -0.585 | 25.51 | 1.83 | +0.13 |
| Cl4 | 1 | 0.859 0.075 0.230 | 7 | 7.591 | -0.591 | 25.81 | 1.83 | +0.13 |
| Cl5 | 1 | 0.009 0.250 0.059 | 7 | 7.718 | -0.718 | 27.64 | 1.88 | +0.08 |
| Cl6 | 1 | 0.516 0.271 0.443 | 7 | 7.598 | -0.598 | 26.13 | 1.84 | +0.04 |
| Cl7 | 1 | 0.041 0.248 0.382 | 7 | 7.571 | -0.571 | 26.19 | 1.84 | +0.10 |
| Cl8 | 1 | 0.149 0.911 0.117 | 7 | 7.678 | -0.678 | 27.05 | 1.86 | +0.09 |
| Cl9 | 1 | 0.987 0.763 0.283 | 7 | 7.558 | -0.558 | 25.36 | 1.82 | +0.14 |
| Cl10 | 1 | 0.202 0.427 0.225 | 7 | 7.631 | -0.631 | 26.27 | 1.84 | +0.11 |
| Cl11 | 1 | 0.348 0.587 0.061 | 7 | 7.639 | -0.639 | 26.50 | 1.85 | +0.07 |
| Cl12 | 1 | 0.829 0.603 0.447 | 7 | 7.567 | -0.567 | 26.03 | 1.84 | +0.10 |
| Cl13 | 1 | 0.359 0.585 0.386 | 7 | 7.589 | -0.589 | 25.56 | 1.83 | +0.08 |
| Cl14 | 1 | 0.509 0.267 0.115 | 7 | 7.678 | -0.678 | 26.90 | 1.86 | +0.09 |
| Cl15 | 1 | 0.368 0.104 0.280 | 7 | 7.648 | -0.648 | 26.29 | 1.84 | +0.08 |
| Cl16 | 1 | 0.527 0.752 0.225 | 7 | 7.582 | -0.582 | 25.19 | 1.82 | +0.13 |
| Cl17 | 1 | 0.674 0.914 0.062 | 7 | 7.638 | -0.638 | 26.69 | 1.85 | +0.07 |
| Cl18 | 1 | 0.181 0.934 0.435 | 7 | 7.559 | -0.559 | 25.67 | 1.83 | +0.07 |
| Cl19 | 1 | 0.152 0.404 0.887 | 7 | 7.679 | -0.679 | 27.24 | 1.87 | +0.05 |
| Cl20 | 1 | 0.350 0.098 0.606 | 7 | 7.599 | -0.599 | 26.36 | 1.85 | 0.00 |
| Cl21 | 1 | 0.130 0.915 0.771 | 7 | 7.574 | -0.574 | 26.04 | 1.84 | -0.06 |
| Cl22 | 1 | 0.295 0.561 0.720 | 7 | 7.648 | -0.648 | 26.75 | 1.86 | +0.03 |
| Cl23 | 1 | 0.495 0.741 0.562 | 7 | 7.564 | -0.564 | 25.69 | 1.83 | +0.07 |
| Cl24 | 1 | 0.971 0.747 0.942 | 7 | 7.646 | -0.646 | 27.08 | 1.86 | +0.03 |
| Cl25 | 1 | 0.494 0.750 0.892 | 7 | 7.648 | -0.648 | 26.97 | 1.86 | +0.03 |
| Cl26 | 1 | 0.655 0.435 0.614 | 7 | 7.574 | -0.574 | 26.29 | 1.84 | +0.06 |
| Cl27 | 1 | 0.471 0.243 0.777 | 7 | 7.644 | -0.644 | 26.83 | 1.86 | +0.03 |
| Cl28 | 1 | 0.641 0.895 0.720 | 7 | 7.567 | -0.567 | 26.06 | 1.84 | +0.07 |
| Cl29 | 1 | 0.857 0.073 0.553 | 7 | 7.539 | -0.539 | 25.94 | 1.84 | 0.00 |
| Cl30 | 1 | 0.315 0.081 0.943 | 7 | 7.683 | -0.683 | 27.44 | 1.87 | +0.05 |
| Cl31 | 1 | 0.832 0.079 0.885 | 7 | 7.641 | -0.641 | 26.80 | 1.86 | +0.03 |
| Cl32 | 1 | 0.998 0.773 0.604 | 7 | 7.528 | -0.528 | 25.67 | 1.83 | 0.00 |
| Cl33 | 1 | 0.799 0.589 0.772 | 7 | 7.605 | -0.605 | 26.25 | 1.84 | +0.09 |
| Cl34 | 1 | 0.993 0.226 0.714 | 7 | 7.571 | -0.571 | 26.29 | 1.84 | -0.06 |
| Cl35 | 1 | 0.174 0.409 0.549 | 7 | 7.607 | -0.607 | 26.60 | 1.85 | 0.00 |
| Cl36 | 1 | 0.652 0.424 0.945 | 7 | 7.680 | -0.680 | 27.05 | 1.86 | +0.05 |

For an error bar the charges were found again in r²SCAN+U with lighter settings: 500 eV, a 2×1×1 mesh, a grid of 96×128×256 points and no rVV10.

```
* Integrated atomic properties
# Integrable properties 1 to 4
# Id   cp   ncp   Name  Z   mult     Volume            Pop             Lap          electrons
  1    1    1      Cl   17  --   1.72401780E+02  1.73962014E+01  1.52391833E-01  7.56212554E+00
  2    2    2      Cl   17  --   1.73829874E+02  1.75462646E+01  5.02102460E-01  7.59131852E+00
  3    3    3      Cl   17  --   1.72235349E+02  1.91597531E+01 -3.77088677E-01  7.58602115E+00
  4    4    4      Cl   17  --   1.74235578E+02  1.71668751E+01  4.37252499E-01  7.59240486E+00
  5    5    5      Cl   17  --   1.86603952E+02  1.89060736E+01 -4.54011627E-02  7.72021481E+00
  6    6    6      Cl   17  --   1.76504525E+02  1.70015863E+01  2.03303711E-01  7.59833654E+00
  7    7    7      Cl   17  --   1.76745377E+02  1.90918299E+01 -2.59261378E-01  7.57124406E+00
  8    8    8      Cl   17  --   1.82624718E+02  1.73352732E+01 -3.23572561E-01  7.68035067E+00
  9    9    9      Cl   17  --   1.71118070E+02  1.69959698E+01 -1.26840553E-01  7.55831072E+00
  10   10   10     Cl   17  --   1.77394246E+02  1.69780438E+01  3.24926475E-01  7.63220717E+00
  11   11   11     Cl   17  --   1.78912181E+02  1.71662155E+01 -4.46432192E-02  7.63969441E+00
  12   12   12     Cl   17  --   1.75635666E+02  1.69683389E+01 -1.10526619E-01  7.56777291E+00
  13   13   13     Cl   17  --   1.72517924E+02  1.72979595E+01  6.76215734E-02  7.59046637E+00
  14   14   14     Cl   17  --   1.81606633E+02  1.75410704E+01 -5.61318160E-02  7.67928987E+00
  15   15   15     Cl   17  --   1.77498627E+02  1.72749800E+01 -1.25310380E-01  7.64966826E+00
  16   16   16     Cl   17  --   1.70075362E+02  1.69935586E+01  3.41866483E-01  7.58318517E+00
  17   17   17     Cl   17  --   1.80194888E+02  1.84568174E+01 -2.89033791E-02  7.63924392E+00
  18   18   18     Cl   17  --   1.73260576E+02  1.68944831E+01  2.52488356E-02  7.55890296E+00
  19   19   19     Cl   17  --   1.83890296E+02  1.74945803E+01 -1.49984362E-02  7.68071415E+00
  20   20   20     Cl   17  --   1.77986522E+02  1.71187994E+01 -9.10817540E-02  7.59960754E+00
  21   21   21     Cl   17  --   1.75770378E+02  1.70524227E+01 -6.87819351E-04  7.57386954E+00
  22   22   22     Cl   17  --   1.80674456E+02  1.75162219E+01  1.29834625E-02  7.64893262E+00
  23   23   23     Cl   17  --   1.73381837E+02  1.73672113E+01 -3.98254367E-02  7.56418765E+00
  24   24   24     Cl   17  --   1.82784721E+02  1.74731528E+01  1.24959862E-01  7.64683960E+00
  25   25   25     Cl   17  --   1.82070750E+02  1.73847705E+01 -1.44523413E-01  7.64895639E+00
  26   26   26     Cl   17  --   1.77404655E+02  1.75617716E+01 -5.45038960E-02  7.57365571E+00
  27   27   27     Cl   17  --   1.81073010E+02  1.91497566E+01 -2.08080727E-01  7.64566826E+00
  28   28   28     Cl   17  --   1.75827777E+02  1.68501313E+01  2.80971785E-02  7.56736853E+00
  29   29   29     Cl   17  --   1.74973549E+02  1.69110705E+01  6.75971126E-02  7.53924631E+00
  30   30   30     Cl   17  --   1.85272030E+02  1.72497690E+01  7.59129301E-02  7.68432208E+00
  31   31   31     Cl   17  --   1.80878316E+02  1.74958295E+01  5.98839755E-02  7.64164618E+00
  32   32   32     Cl   17  --   1.73203917E+02  1.81577618E+01  6.63155780E-02  7.52801442E+00
  33   33   33     Cl   17  --   1.77157085E+02  1.71380954E+01  5.61798164E-02  7.60581768E+00
  34   34   34     Cl   17  --   1.77394005E+02  1.75911906E+01  1.12078185E-02  7.57086964E+00
  35   35   35     Cl   17  --   1.79654311E+02  1.69574027E+01 -5.40474467E-02  7.60793552E+00
  36   36   36     Cl   17  --   1.82626869E+02  1.74254437E+01 -2.11156257E-01  7.68143043E+00
  37   37   37     Mn   25  --   7.34383059E+01  2.23518092E+01 -1.50162177E-02  1.35540138E+01
  38   38   38     Mn   25  --   7.29196702E+01  2.29293576E+01  1.11327783E-01  1.35559939E+01
  39   39   39     Mn   25  --   7.29795764E+01  2.28268012E+01  9.61773584E-02  1.35554455E+01
  40   40   40     Mn   25  --   7.32249364E+01  2.37386896E+01 -1.18018998E-02  1.35585057E+01
  41   41   41     Ni   28  --   6.67575083E+01  2.59879926E+01  4.09533620E-02  1.68257408E+01
  42   42   42     Ni   28  --   6.64313874E+01  2.64225542E+01 -1.11504516E-01  1.68256703E+01
  43   43   43     Ni   28  --   6.68098589E+01  2.58660061E+01 -5.46123817E-02  1.68231187E+01
  44   44   44     Ni   28  --   6.69135191E+01  3.02832570E+01 -4.28211927E-01  1.68233320E+01
  45   45   45     Cu   29  --   6.95360848E+01  2.74147652E+01  7.29194431E-02  1.79266388E+01
  46   46   46     Cu   29  --   7.02553537E+01  2.64124576E+01  1.46207458E-02  1.79291761E+01
  47   47   47     Cu   29  --   6.91175740E+01  2.69642060E+01 -1.37743102E-02  1.79306290E+01
  48   48   48     Cu   29  --   6.94210363E+01  2.67469098E+01  1.06929094E-01  1.79335251E+01
  49   49   49     Zn   30  --   6.94989442E+01  2.75501411E+01 -3.25092376E-02  1.07937555E+01
  50   50   50     Zn   30  --   6.92339433E+01  2.96374512E+01 -7.67486814E-02  1.07938800E+01
  51   51   51     Zn   30  --   6.94241107E+01  2.73008681E+01  1.11213742E-02  1.07877210E+01
  52   52   52     Zn   30  --   6.93651073E+01  2.73853383E+01  1.08631482E-02  1.07900519E+01
  53   53   53     Zn   30  --   6.89219576E+01  2.89559906E+01  4.01363389E-02  1.07927673E+01
  54   54   54     Zn   30  --   6.93345754E+01  2.74363061E+01 -2.13615129E-03  1.07901991E+01
------------------------------------------------------------------------------------------------
  Sum                            7.64900326E+03  1.10627758E+03 -8.64882384E-12  5.32000005E+02
```

critic2 took 10.8 s, reading the grids included, with 16 threads (AMD EPYC).

Then they were found with those settings in the hybrid HSE06, with no U.

```
       N       E                     dE             d eps       ncg     rms          rms(c)
DAV:   1    -0.257961261002E+03   -0.25796E+03   -0.44675E+00  3760   0.425E+01    0.312E+00
DAV:   2    -0.258210246445E+03   -0.24899E+00   -0.25521E+00  4496   0.104E+01    0.356E+00
DAV:   3    -0.258210068647E+03    0.17780E-03   -0.19182E-01  3672   0.869E+00    0.312E+00
DAV:   4    -0.258227517841E+03   -0.17449E-01   -0.15777E-01  4000   0.312E+00    0.250E+00
DAV:   5    -0.258229761574E+03   -0.22437E-02   -0.25627E-02  3200   0.274E+00    0.188E+00
DAV:   6    -0.258229078436E+03    0.68314E-03   -0.75068E-03  1960   0.172E+00    0.140E+00
DAV:   7    -0.258229119725E+03   -0.41289E-04   -0.65695E-03  1856   0.886E-01    0.105E+00
DAV:   8    -0.258229409681E+03   -0.28996E-03   -0.49564E-03  1824   0.689E-01    0.790E-01
DAV:   9    -0.258229447989E+03   -0.38309E-04   -0.13390E-03  1440   0.580E-01    0.600E-01
DAV:  10    -0.258229476815E+03   -0.28826E-04   -0.11451E-03  1392   0.520E-01    0.457E-01
DAV:  11    -0.258229517442E+03   -0.40627E-04   -0.93683E-04  1392   0.491E-01    0.350E-01
DAV:  12    -0.258229574654E+03   -0.57212E-04   -0.95307E-04  1392   0.466E-01    0.268E-01
DAV:  13    -0.258229632852E+03   -0.58198E-04   -0.82327E-04  1384   0.489E-01    0.207E-01
DAV:  14    -0.258229697418E+03   -0.64566E-04   -0.81042E-04  1368   0.427E-01
   1 F= -.25822970E+03 E0= -.25822970E+03  d E =-.111169E-18  mag=    30.0000
```

```
* Integrated atomic properties
# Integrable properties 1 to 4
# Id   cp   ncp   Name  Z   mult     Volume            Pop             Lap          electrons
  1    1    1      Cl   17  --   1.72087618E+02  1.73940253E+01  1.49610355E-01  7.55867323E+00
  2    2    2      Cl   17  --   1.73730842E+02  1.75425986E+01  4.68006682E-01  7.58861607E+00
  3    3    3      Cl   17  --   1.71930719E+02  1.91526904E+01 -3.47811273E-01  7.57850107E+00
  4    4    4      Cl   17  --   1.73975786E+02  1.71630195E+01  4.10216554E-01  7.58848641E+00
  5    5    5      Cl   17  --   1.86417464E+02  1.89020208E+01 -4.60459178E-02  7.71795103E+00
  6    6    6      Cl   17  --   1.76589399E+02  1.70028253E+01  2.08948018E-01  7.59853502E+00
  7    7    7      Cl   17  --   1.76656276E+02  1.90909279E+01 -2.70937766E-01  7.56982911E+00
  8    8    8      Cl   17  --   1.82390386E+02  1.73304732E+01 -3.20744108E-01  7.67665464E+00
  9    9    9      Cl   17  --   1.70817441E+02  1.69904784E+01 -1.27541342E-01  7.55257341E+00
  10   10   10     Cl   17  --   1.77132875E+02  1.69718662E+01  3.06113618E-01  7.62611319E+00
  11   11   11     Cl   17  --   1.78852852E+02  1.71639184E+01 -4.38882891E-02  7.63874134E+00
  12   12   12     Cl   17  --   1.75517339E+02  1.69675411E+01 -1.14827582E-01  7.56595291E+00
  13   13   13     Cl   17  --   1.72396533E+02  1.72953641E+01  6.90231365E-02  7.58683198E+00
  14   14   14     Cl   17  --   1.81373740E+02  1.75360836E+01 -5.84596014E-02  7.67543371E+00
  15   15   15     Cl   17  --   1.77241090E+02  1.72720323E+01 -1.33462699E-01  7.64619169E+00
  16   16   16     Cl   17  --   1.69784977E+02  1.69861492E+01  3.24324460E-01  7.57569088E+00
  17   17   17     Cl   17  --   1.80157273E+02  1.84546955E+01 -8.90287811E-03  7.63847973E+00
  18   18   18     Cl   17  --   1.73164197E+02  1.68961868E+01  3.02133680E-02  7.55952845E+00
  19   19   19     Cl   17  --   1.83852846E+02  1.74938293E+01 -1.94008081E-02  7.68134861E+00
  20   20   20     Cl   17  --   1.78088658E+02  1.71237043E+01 -9.21836123E-02  7.60341900E+00
  21   21   21     Cl   17  --   1.75861604E+02  1.70554620E+01 -3.38651871E-05  7.57704872E+00
  22   22   22     Cl   17  --   1.80612613E+02  1.75178365E+01  1.60261826E-02  7.65017745E+00
  23   23   23     Cl   17  --   1.73270152E+02  1.73690249E+01 -3.51260218E-02  7.56487705E+00
  24   24   24     Cl   17  --   1.82956222E+02  1.74753616E+01  1.08405658E-01  7.65063040E+00
  25   25   25     Cl   17  --   1.82200299E+02  1.73866654E+01 -1.39136012E-01  7.65215957E+00
  26   26   26     Cl   17  --   1.77486991E+02  1.75650405E+01 -5.70634780E-02  7.57612233E+00
  27   27   27     Cl   17  --   1.81194633E+02  1.91520903E+01 -2.11315038E-01  7.64834441E+00
  28   28   28     Cl   17  --   1.75706510E+02  1.68513726E+01  2.97530808E-02  7.56822158E+00
  29   29   29     Cl   17  --   1.74865590E+02  1.69123088E+01  6.61653683E-02  7.53970639E+00
  30   30   30     Cl   17  --   1.85255222E+02  1.72490413E+01  7.88767343E-02  7.68532892E+00
  31   31   31     Cl   17  --   1.81005032E+02  1.74977821E+01  6.20134319E-02  7.64492410E+00
  32   32   32     Cl   17  --   1.72891947E+02  1.81571401E+01  6.56197776E-02  7.52638357E+00
  33   33   33     Cl   17  --   1.77078779E+02  1.71384768E+01  5.77207619E-02  7.60623317E+00
  34   34   34     Cl   17  --   1.77471885E+02  1.75940906E+01  4.10621604E-03  7.57356179E+00
  35   35   35     Cl   17  --   1.79929645E+02  1.69631724E+01 -7.33142647E-02  7.61266871E+00
  36   36   36     Cl   17  --   1.82591958E+02  1.74243148E+01 -2.11703993E-01  7.68199502E+00
  37   37   37     Mn   25  --   7.38543783E+01  2.23585066E+01 -1.51907475E-02  1.35604850E+01
  38   38   38     Mn   25  --   7.33436753E+01  2.29363135E+01  1.08297027E-01  1.35627260E+01
  39   39   39     Mn   25  --   7.33855357E+01  2.28338403E+01  9.34686281E-02  1.35619539E+01
  40   40   40     Mn   25  --   7.36298577E+01  2.37451246E+01 -7.64158190E-03  1.35644303E+01
  41   41   41     Ni   28  --   6.73295640E+01  2.60032385E+01  4.24116228E-02  1.68408194E+01
  42   42   42     Ni   28  --   6.70095466E+01  2.64386569E+01 -1.04341364E-01  1.68414752E+01
  43   43   43     Ni   28  --   6.73893607E+01  2.58809709E+01 -4.50791250E-02  1.68382705E+01
  44   44   44     Ni   28  --   6.74942758E+01  3.02981039E+01 -3.57847928E-01  1.68383588E+01
  45   45   45     Cu   29  --   6.99935449E+01  2.74147005E+01  7.41192537E-02  1.79259685E+01
  46   46   46     Cu   29  --   7.07027192E+01  2.64117073E+01  1.19804648E-02  1.79279890E+01
  47   47   47     Cu   29  --   6.95950381E+01  2.69651416E+01 -1.61331962E-02  1.79308955E+01
  48   48   48     Cu   29  --   6.98927202E+01  2.67479961E+01  1.06617099E-01  1.79341861E+01
  49   49   49     Zn   30  --   6.89981288E+01  2.75402516E+01 -2.57159000E-02  1.07835335E+01
  50   50   50     Zn   30  --   6.87505808E+01  2.96276591E+01 -6.41876338E-02  1.07839862E+01
  51   51   51     Zn   30  --   6.89304938E+01  2.72898862E+01  1.28969035E-02  1.07771735E+01
  52   52   52     Zn   30  --   6.88741315E+01  2.73746333E+01  1.09212237E-02  1.07797358E+01
  53   53   53     Zn   30  --   6.84434862E+01  2.89461939E+01  3.75663472E-02  1.07825618E+01
  54   54   54     Zn   30  --   6.88488257E+01  2.74250809E+01 -5.38594594E-03  1.07795210E+01
------------------------------------------------------------------------------------------------
  Sum                            7.64900326E+03  1.10627762E+03 -2.08651811E-11  5.32000005E+02
```

The error bar is the root of the sum of the squares of the two changes in each element's mean. It covers the settings and the choice between these two functionals, and not the choice of how to divide space.

| Element | First run (e) | Lighter settings (e) | HSE06 (e) | ± |
| --- | --- | --- | --- | --- |
| Mn | +1.439 | +1.444 | +1.438 | 0.008 |
| Zn | +1.208 | +1.209 | +1.219 | 0.010 |
| Cu | +1.071 | +1.070 | +1.070 | 0.001 |
| Ni | +1.173 | +1.176 | +1.160 | 0.015 |
| Cl | -0.611 | -0.611 | -0.611 | 0.001 |

Hirshfeld's rule divides space otherwise. It shares the density at each point among the atoms in proportion to their free, neutral densities, and usually gives smaller charges. Here it was applied to the smooth valence density of the first run.

```
* Integrated atomic properties
# Integrable properties 1 to 4
# Id   cp   ncp   Name  Z   mult     Volume            Pop             Lap          electrons
  1    1    1      Cl   17  --   1.50741793E+02  1.70843942E+01 -5.09564612E-01  7.15972419E+00
  2    2    2      Cl   17  --   1.48997296E+02  1.71313219E+01 -7.21621638E-01  7.10310615E+00
  3    3    3      Cl   17  --   1.47612597E+02  1.76045156E+01 -7.38632461E-01  7.08459024E+00
  4    4    4      Cl   17  --   1.48458475E+02  1.71721765E+01 -7.04752301E-01  7.10679582E+00
  5    5    5      Cl   17  --   1.51267343E+02  1.91960816E+01 -1.08299729E+00  7.11541231E+00
  6    6    6      Cl   17  --   1.52367020E+02  1.69428591E+01 -6.80351803E-01  7.12775635E+00
  7    7    7      Cl   17  --   1.53662450E+02  1.71083323E+01 -6.12799897E-01  7.13370185E+00
  8    8    8      Cl   17  --   1.49783307E+02  1.69438468E+01 -9.72051819E-01  7.11083041E+00
  9    9    9      Cl   17  --   1.48216680E+02  1.68491310E+01 -6.24249267E-01  7.10178744E+00
  10   10   10     Cl   17  --   1.49277204E+02  1.69712478E+01 -8.43831774E-01  7.09728747E+00
  11   11   11     Cl   17  --   1.50372898E+02  1.69487888E+01 -8.34112509E-01  7.11734292E+00
  12   12   12     Cl   17  --   1.53225553E+02  1.68111709E+01 -5.80684977E-01  7.13479894E+00
  13   13   13     Cl   17  --   1.48351426E+02  1.68206651E+01 -7.05113392E-01  7.10427182E+00
  14   14   14     Cl   17  --   1.49205190E+02  1.71245322E+01 -9.70409206E-01  7.10888244E+00
  15   15   15     Cl   17  --   1.49864925E+02  1.70189507E+01 -7.78587259E-01  7.15154858E+00
  16   16   16     Cl   17  --   1.45571469E+02  1.71103523E+01 -7.32157120E-01  7.08156232E+00
  17   17   17     Cl   17  --   1.50900670E+02  1.78423987E+01 -8.43895087E-01  7.11723668E+00
  18   18   18     Cl   17  --   1.52110580E+02  1.68770433E+01 -4.76218921E-01  7.16871389E+00
  19   19   19     Cl   17  --   1.52190564E+02  1.70877580E+01 -9.32882496E-01  7.12784286E+00
  20   20   20     Cl   17  --   1.54376777E+02  1.76051472E+01 -5.90777347E-01  7.17445880E+00
  21   21   21     Cl   17  --   1.52983641E+02  1.69078546E+01 -5.79527110E-01  7.15412427E+00
  22   22   22     Cl   17  --   1.53559743E+02  1.69419266E+01 -7.33689450E-01  7.16897980E+00
  23   23   23     Cl   17  --   1.52227344E+02  1.68514823E+01 -4.82250189E-01  7.17489338E+00
  24   24   24     Cl   17  --   1.53950865E+02  1.67527787E+01 -8.17351685E-01  7.14181334E+00
  25   25   25     Cl   17  --   1.52959234E+02  1.70716364E+01 -8.17147304E-01  7.14243289E+00
  26   26   26     Cl   17  --   1.55412032E+02  1.67843818E+01 -5.56852227E-01  7.15563604E+00
  27   27   27     Cl   17  --   1.53360383E+02  1.69167624E+01 -7.98144185E-01  7.14424553E+00
  28   28   28     Cl   17  --   1.54096585E+02  1.71189692E+01 -4.92055238E-01  7.17936910E+00
  29   29   29     Cl   17  --   1.54734416E+02  1.74972784E+01 -4.53662625E-01  7.16173905E+00
  30   30   30     Cl   17  --   1.52491854E+02  1.73457786E+01 -9.52203649E-01  7.13073678E+00
  31   31   31     Cl   17  --   1.52549690E+02  1.70795646E+01 -8.07671073E-01  7.13805635E+00
  32   32   32     Cl   17  --   1.54104815E+02  1.69212339E+01 -3.62382593E-01  7.17736553E+00
  33   33   33     Cl   17  --   1.52041052E+02  1.78949309E+01 -6.85848002E-01  7.13758698E+00
  34   34   34     Cl   17  --   1.55104399E+02  1.70550229E+01 -5.54641351E-01  7.15549525E+00
  35   35   35     Cl   17  --   1.55700302E+02  1.68808905E+01 -6.60807083E-01  7.15692087E+00
  36   36   36     Cl   17  --   1.51383941E+02  1.69527272E+01 -9.27252261E-01  7.12915588E+00
  37   37   37     Mn   25  --   1.48081360E+02  2.39904033E+01  2.28390087E+00  1.47878553E+01
  38   38   38     Mn   25  --   1.46413362E+02  2.38547240E+01  2.24937867E+00  1.47859551E+01
  39   39   39     Mn   25  --   1.47296314E+02  2.99317394E+01  2.29232549E+00  1.48013929E+01
  40   40   40     Mn   25  --   1.46392489E+02  2.45077255E+01  2.25046265E+00  1.47843741E+01
  41   41   41     Ni   28  --   1.17468537E+02  2.77230522E+01  1.51191719E+00  1.78459720E+01
  42   42   42     Ni   28  --   1.16118008E+02  2.73382429E+01  1.48660477E+00  1.78441917E+01
  43   43   43     Ni   28  --   1.16407223E+02  2.68457422E+01  1.47224253E+00  1.78322044E+01
  44   44   44     Ni   28  --   1.17424236E+02  2.73839589E+01  1.48294950E+00  1.78370051E+01
  45   45   45     Cu   29  --   1.08133902E+02  2.77492762E+01  7.36684110E-01  1.86228202E+01
  46   46   46     Cu   29  --   1.10164385E+02  2.75040400E+01  7.88748959E-01  1.86383027E+01
  47   47   47     Cu   29  --   1.08588431E+02  2.82666433E+01  7.60990321E-01  1.86405566E+01
  48   48   48     Cu   29  --   1.07910165E+02  2.76387300E+01  7.39676081E-01  1.86382703E+01
  49   49   49     Zn   30  --   1.16674549E+02  2.90500422E+01  1.28378615E+00  1.16850181E+01
  50   50   50     Zn   30  --   1.15407602E+02  3.07494152E+01  1.26300397E+00  1.16839646E+01
  51   51   51     Zn   30  --   1.16208619E+02  2.84149569E+01  1.25837773E+00  1.16701399E+01
  52   52   52     Zn   30  --   1.16354410E+02  2.89170309E+01  1.26874205E+00  1.16774616E+01
  53   53   53     Zn   30  --   1.15586897E+02  2.89205434E+01  1.28104266E+00  1.16834233E+01
  54   54   54     Zn   30  --   1.15158256E+02  3.25631132E+01  1.20634351E+00  1.16648899E+01
------------------------------------------------------------------------------------------------
  Sum                            7.64900326E+03  1.11857331E+03 -4.97255570E-11  5.32000001E+02
```

critic2 took 24.1 s, reading the grids included, with 16 threads (AMD EPYC).

| Element | Valence | Mean N | Hirshfeld charge (e) | Bader charge (e) |
| --- | --- | --- | --- | --- |
| Mn | 15 | 14.790 | +0.210 | +1.439 |
| Zn | 12 | 11.677 | +0.323 | +1.208 |
| Cu | 19 | 18.635 | +0.365 | +1.071 |
| Ni | 18 | 17.840 | +0.160 | +1.173 |
| Cl | 7 | 7.135 | -0.135 | -0.611 |

The nominal charges are oxidation states that were assumed with the composition, and not calculated, so they need not be this structure's. Against them the mean Bader charges are Mn +1.44 for +2 (72%), Zn +1.21 for +2 (60%), Cu +1.07 for +2 (54%), Ni +1.17 for +2 (59%) and Cl -0.61 for -1 (61%).

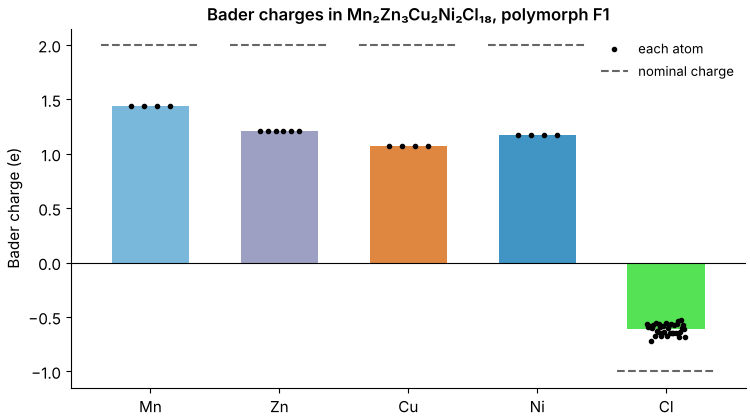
Ordering F1-1054 (P1). The Bader charge of each atom (dots) and each element's mean (bars), with the assumed nominal charges (dashed).

Neighbours are pairs with no third atom in the sphere that they span, and within 1.2 times either atom's nearest distance, with each distance scaled by the two covalent radii. A contact with under a fifth of the density of the densest one between the same elements is left out, as is one whose line dips twice. Along each pair's straight line the density of all electrons was interpolated, and its least value found. That lies close to the bond critical point of an unbent bond. It is low where closed shells touch, and higher where electrons are shared. Its place divides the distance into two radii.

| Pair | Distance (Å) | In the cell | Least density (e/Å³) | First radius (Å) | Second radius (Å) |
| --- | --- | --- | --- | --- | --- |
| Cu1–Cl18 | 2.273 | 1 | 0.486 | 1.00 | 1.27 |
| Cu2–Cl32 | 2.277 | 1 | 0.483 | 1.00 | 1.28 |
| Cu3–Cl1 | 2.281 | 1 | 0.480 | 1.00 | 1.28 |
| Cu4–Cl28 | 2.285 | 1 | 0.474 | 1.01 | 1.28 |
| Cu2–Cl34 | 2.294 | 1 | 0.463 | 1.01 | 1.28 |
| Cu4–Cl23 | 2.294 | 1 | 0.466 | 1.01 | 1.28 |
| Cu1–Cl4 | 2.298 | 1 | 0.457 | 1.01 | 1.29 |
| Cu3–Cl32 | 2.298 | 1 | 0.460 | 1.01 | 1.29 |
| Cu4–Cl26 | 2.316 | 1 | 0.442 | 1.02 | 1.30 |
| Cu3–Cl29 | 2.326 | 1 | 0.432 | 1.02 | 1.30 |
| Cu3–Cl12 | 2.326 | 1 | 0.434 | 1.02 | 1.30 |
| Cu4–Cl33 | 2.332 | 1 | 0.425 | 1.03 | 1.31 |
| Cu2–Cl29 | 2.333 | 1 | 0.428 | 1.03 | 1.31 |
| Cu2–Cl21 | 2.343 | 1 | 0.417 | 1.03 | 1.31 |
| Cu1–Cl9 | 2.363 | 1 | 0.402 | 1.04 | 1.32 |
| Cu1–Cl7 | 2.366 | 1 | 0.399 | 1.04 | 1.32 |
| Cu1–Cl15 | 2.654 | 1 | 0.224 | 1.19 | 1.46 |
| Cu4–Cl22 | 2.662 | 1 | 0.218 | 1.20 | 1.46 |
| Cu3–Cl23 | 2.700 | 1 | 0.202 | 1.22 | 1.49 |
| Cu3–Cl18 | 2.719 | 1 | 0.194 | 1.22 | 1.50 |
| Cu1–Cl1 | 2.724 | 1 | 0.193 | 1.23 | 1.50 |
| Cu2–Cl20 | 2.726 | 1 | 0.192 | 1.23 | 1.50 |
| Ni1–Cl1 | 2.366 | 1 | 0.388 | 1.04 | 1.32 |
| Ni2–Cl15 | 2.369 | 1 | 0.383 | 1.04 | 1.33 |
| Ni2–Cl6 | 2.386 | 1 | 0.367 | 1.05 | 1.34 |
| Ni4–Cl2 | 2.388 | 1 | 0.367 | 1.05 | 1.34 |
| Ni1–Cl16 | 2.389 | 1 | 0.367 | 1.05 | 1.34 |
| Ni2–Cl10 | 2.393 | 1 | 0.363 | 1.05 | 1.34 |
| Ni3–Cl3 | 2.393 | 1 | 0.364 | 1.05 | 1.34 |
| Ni1–Cl3 | 2.394 | 1 | 0.363 | 1.05 | 1.34 |
| Ni1–Cl12 | 2.396 | 1 | 0.361 | 1.05 | 1.34 |
| Ni4–Cl9 | 2.397 | 1 | 0.361 | 1.05 | 1.34 |
| Ni2–Cl13 | 2.401 | 1 | 0.357 | 1.06 | 1.34 |
| Ni4–Cl17 | 2.404 | 1 | 0.353 | 1.06 | 1.35 |
| Ni3–Cl11 | 2.406 | 1 | 0.351 | 1.06 | 1.35 |
| Ni3–Cl16 | 2.407 | 1 | 0.353 | 1.06 | 1.35 |
| Ni3–Cl10 | 2.407 | 1 | 0.351 | 1.06 | 1.35 |
| Ni4–Cl16 | 2.407 | 1 | 0.354 | 1.06 | 1.35 |
| Ni3–Cl2 | 2.408 | 1 | 0.351 | 1.06 | 1.35 |
| Ni4–Cl4 | 2.409 | 1 | 0.349 | 1.06 | 1.35 |
| Ni3–Cl14 | 2.420 | 1 | 0.340 | 1.06 | 1.36 |
| Ni2–Cl3 | 2.423 | 1 | 0.340 | 1.07 | 1.36 |
| Ni4–Cl8 | 2.425 | 1 | 0.336 | 1.07 | 1.36 |
| Ni1–Cl13 | 2.429 | 1 | 0.335 | 1.07 | 1.36 |
| Ni1–Cl9 | 2.434 | 1 | 0.330 | 1.07 | 1.36 |
| Ni2–Cl7 | 2.444 | 1 | 0.323 | 1.08 | 1.37 |
| Zn1–Cl20 | 2.355 | 1 | 0.421 | 1.06 | 1.30 |
| Zn2–Cl22 | 2.367 | 1 | 0.411 | 1.07 | 1.30 |
| Zn2–Cl20 | 2.370 | 1 | 0.409 | 1.07 | 1.30 |
| Zn1–Cl18 | 2.375 | 1 | 0.404 | 1.07 | 1.31 |
| Zn5–Cl23 | 2.377 | 1 | 0.403 | 1.07 | 1.31 |
| Zn4–Cl28 | 2.388 | 1 | 0.395 | 1.07 | 1.31 |
| Zn4–Cl31 | 2.410 | 1 | 0.373 | 1.08 | 1.33 |
| Zn5–Cl13 | 2.415 | 1 | 0.370 | 1.09 | 1.33 |
| Zn1–Cl35 | 2.425 | 1 | 0.363 | 1.09 | 1.33 |
| Zn5–Cl6 | 2.428 | 1 | 0.361 | 1.09 | 1.34 |
| Zn3–Cl19 | 2.445 | 1 | 0.346 | 1.10 | 1.34 |
| Zn6–Cl36 | 2.449 | 1 | 0.343 | 1.10 | 1.35 |
| Zn3–Cl27 | 2.450 | 1 | 0.343 | 1.10 | 1.35 |
| Zn6–Cl25 | 2.450 | 1 | 0.344 | 1.10 | 1.35 |
| Zn5–Cl26 | 2.451 | 1 | 0.343 | 1.10 | 1.35 |
| Zn3–Cl21 | 2.454 | 1 | 0.342 | 1.10 | 1.35 |
| Zn2–Cl35 | 2.456 | 1 | 0.340 | 1.11 | 1.35 |
| Zn6–Cl11 | 2.458 | 1 | 0.338 | 1.11 | 1.35 |
| Zn3–Cl30 | 2.459 | 1 | 0.336 | 1.11 | 1.35 |
| Zn6–Cl17 | 2.459 | 1 | 0.337 | 1.11 | 1.35 |
| Zn4–Cl33 | 2.460 | 1 | 0.336 | 1.11 | 1.35 |
| Zn2–Cl27 | 2.466 | 1 | 0.331 | 1.11 | 1.36 |
| Zn6–Cl2 | 2.468 | 1 | 0.332 | 1.11 | 1.36 |
| Zn3–Cl34 | 2.472 | 1 | 0.329 | 1.11 | 1.36 |
| Zn1–Cl7 | 2.473 | 1 | 0.328 | 1.11 | 1.36 |
| Zn4–Cl24 | 2.474 | 1 | 0.327 | 1.11 | 1.36 |
| Zn1–Cl6 | 2.480 | 1 | 0.321 | 1.12 | 1.36 |
| Zn6–Cl24 | 2.480 | 1 | 0.322 | 1.12 | 1.36 |
| Zn4–Cl25 | 2.487 | 1 | 0.317 | 1.12 | 1.37 |
| Zn3–Cl31 | 2.490 | 1 | 0.315 | 1.12 | 1.37 |
| Zn5–Cl35 | 2.496 | 1 | 0.311 | 1.12 | 1.37 |
| Zn4–Cl21 | 2.542 | 1 | 0.283 | 1.14 | 1.40 |
| Zn2–Cl26 | 2.549 | 1 | 0.277 | 1.15 | 1.40 |
| Zn5–Cl12 | 2.557 | 1 | 0.274 | 1.15 | 1.41 |
| Zn2–Cl34 | 2.564 | 1 | 0.268 | 1.15 | 1.41 |
| Zn1–Cl29 | 2.663 | 1 | 0.219 | 1.20 | 1.46 |
| Mn4–Cl15 | 2.425 | 1 | 0.377 | 1.09 | 1.33 |
| Mn3–Cl22 | 2.451 | 1 | 0.356 | 1.10 | 1.35 |
| Mn1–Cl24 | 2.499 | 1 | 0.321 | 1.12 | 1.37 |
| Mn2–Cl14 | 2.502 | 1 | 0.320 | 1.13 | 1.38 |
| Mn1–Cl5 | 2.509 | 1 | 0.314 | 1.13 | 1.38 |
| Mn2–Cl36 | 2.511 | 1 | 0.313 | 1.13 | 1.38 |
| Mn3–Cl25 | 2.511 | 1 | 0.313 | 1.13 | 1.38 |
| Mn2–Cl19 | 2.516 | 1 | 0.309 | 1.13 | 1.38 |
| Mn2–Cl11 | 2.517 | 1 | 0.310 | 1.13 | 1.38 |
| Mn4–Cl5 | 2.517 | 1 | 0.308 | 1.13 | 1.38 |
| Mn2–Cl5 | 2.521 | 1 | 0.305 | 1.13 | 1.39 |
| Mn4–Cl8 | 2.521 | 1 | 0.307 | 1.13 | 1.39 |
| Mn1–Cl8 | 2.522 | 1 | 0.306 | 1.13 | 1.39 |
| Mn3–Cl27 | 2.525 | 1 | 0.305 | 1.14 | 1.39 |
| Mn4–Cl10 | 2.526 | 1 | 0.304 | 1.14 | 1.39 |
| Mn1–Cl30 | 2.527 | 1 | 0.302 | 1.14 | 1.39 |
| Mn1–Cl17 | 2.528 | 1 | 0.303 | 1.14 | 1.39 |
| Mn3–Cl36 | 2.529 | 1 | 0.301 | 1.14 | 1.39 |
| Mn3–Cl19 | 2.529 | 1 | 0.301 | 1.14 | 1.39 |
| Mn2–Cl30 | 2.530 | 1 | 0.301 | 1.14 | 1.39 |
| Mn1–Cl31 | 2.531 | 1 | 0.301 | 1.14 | 1.39 |
| Mn4–Cl14 | 2.531 | 1 | 0.300 | 1.14 | 1.39 |
| Mn3–Cl33 | 2.558 | 1 | 0.284 | 1.15 | 1.41 |
| Mn4–Cl4 | 2.589 | 1 | 0.267 | 1.17 | 1.42 |

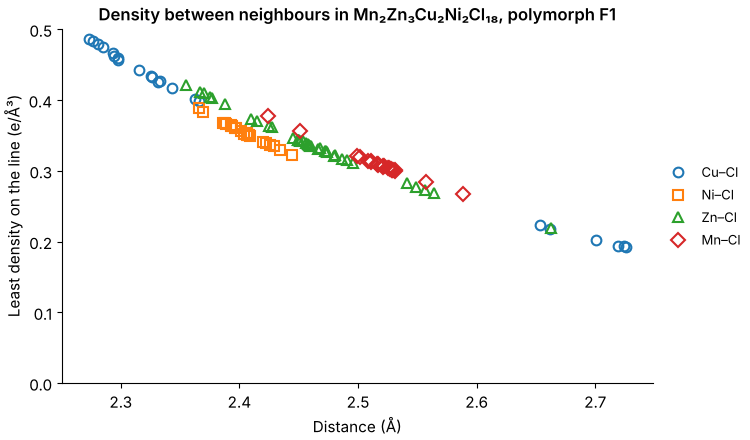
Ordering F1-1054 (P1). The least electron density on the straight line between each pair of neighbours, against their distance.

This is the density in e/Å³ along the densest contact of each pair of elements, against the share of the way from the first atom to the second.

| Share | Cu–Cl, 2.27 Å | Ni–Cl, 2.37 Å | Zn–Cl, 2.36 Å | Mn–Cl, 2.42 Å |
| --- | --- | --- | --- | --- |
| 0.15 | 26.1 | 21.5 | 28.2 | 17.2 |
| 0.20 | 10.4 | 8.61 | 10.2 | 8.49 |
| 0.25 | 3.91 | 3.19 | 3.63 | 3.61 |
| 0.30 | 1.6 | 1.28 | 1.46 | 1.54 |
| 0.35 | 0.801 | 0.627 | 0.721 | 0.732 |
| 0.40 | 0.536 | 0.421 | 0.475 | 0.445 |
| 0.45 | 0.487 | 0.391 | 0.421 | 0.377 |
| 0.50 | 0.55 | 0.453 | 0.469 | 0.42 |
| 0.55 | 0.693 | 0.589 | 0.599 | 0.542 |
| 0.60 | 0.916 | 0.806 | 0.812 | 0.748 |
| 0.65 | 1.23 | 1.12 | 1.12 | 1.05 |
| 0.70 | 1.61 | 1.52 | 1.52 | 1.46 |
| 0.75 | 1.99 | 1.93 | 1.92 | 1.88 |
| 0.80 | 2.72 | 2.52 | 2.52 | 2.41 |
| 0.85 | 8.29 | 6.85 | 6.99 | 6.11 |

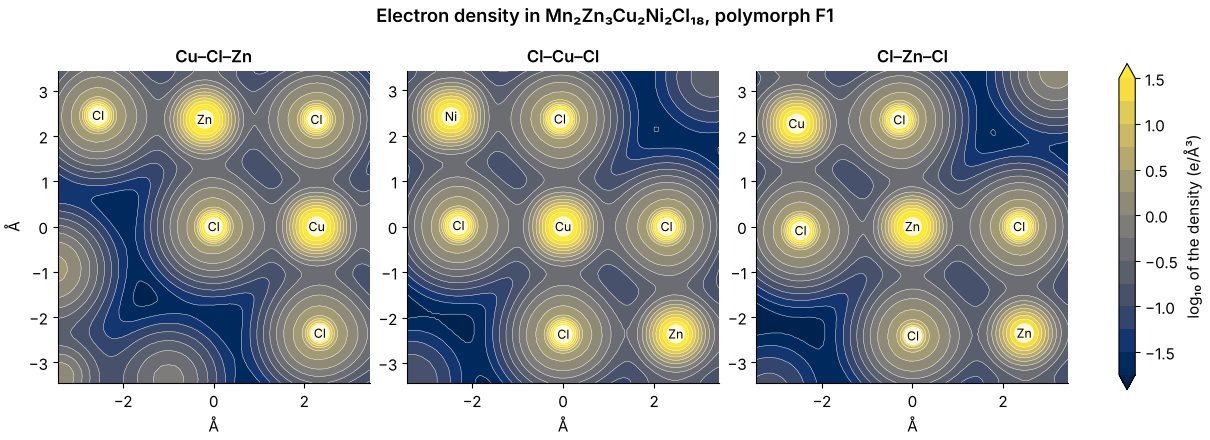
Ordering F1-1054 (P1). The density of all electrons in planes through Cu–Cl–Zn, Cl–Cu–Cl and Cl–Zn–Cl, with contours a quarter of a decade apart. Atoms within 0.35 Å of a plane are labelled.

The electron localisation function, ELF, is near 1 where electrons pair, 0.5 in a uniform gas, and near 0 between closed shells. It was found from the smooth valence orbitals, as the mean of the two spins', on a grid of 42×56×112 points, so it is only qualitative near a nucleus, and means nothing inside the cores. These are its values along the same lines.

| Share | Cu–Cl | Ni–Cl | Zn–Cl | Mn–Cl |
| --- | --- | --- | --- | --- |
| 0.25 | 0.31 | 0.26 | 0.09 | 0.64 |
| 0.30 | 0.18 | 0.15 | 0.15 | 0.40 |
| 0.35 | 0.11 | 0.09 | 0.17 | 0.18 |
| 0.40 | 0.11 | 0.08 | 0.15 | 0.12 |
| 0.45 | 0.26 | 0.22 | 0.22 | 0.23 |
| 0.50 | 0.53 | 0.49 | 0.47 | 0.46 |
| 0.55 | 0.75 | 0.73 | 0.72 | 0.68 |
| 0.60 | 0.84 | 0.85 | 0.83 | 0.82 |
| 0.65 | 0.87 | 0.88 | 0.87 | 0.87 |
| 0.70 | 0.86 | 0.88 | 0.87 | 0.87 |
| 0.75 | 0.81 | 0.84 | 0.83 | 0.84 |

| Pair | Mean ELF where the density is least |
| --- | --- |
| Cu–Cl | 0.17 |
| Ni–Cl | 0.17 |
| Zn–Cl | 0.19 |
| Mn–Cl | 0.21 |

Its maxima above 0.6 that lie over 0.45 Å from every nucleus mark bonding pairs, lone pairs, or the closed outer shell of an anion or a cation. One this close to a heavy atom can lie inside its core. In a void with almost no density the function is unreliable. Those over 0.5 Å beyond the nearest atom's covalent radius aren't listed. This is the highest beside each site.

| Nearest site | ELF | Fractional position | Distance (Å) | Next nearest | Its distance (Å) |
| --- | --- | --- | --- | --- | --- |
| Cl9 | 0.92 | 0.071 0.714 0.286 | 0.77 | Cu1 | 2.84 |
| Cl16 | 0.91 | 0.429 0.786 0.223 | 0.77 | Ni3 | 2.81 |
| Cl29 | 0.91 | 0.762 0.107 0.554 | 0.76 | Cu3 | 2.74 |
| Cl3 | 0.91 | 0.762 0.393 0.277 | 0.81 | Ni3 | 2.87 |
| Cl4 | 0.91 | 0.762 0.107 0.241 | 0.79 | Cu1 | 2.67 |
| Cl13 | 0.91 | 0.262 0.625 0.384 | 0.80 | Ni2 | 2.88 |
| Cl12 | 0.91 | 0.929 0.571 0.446 | 0.77 | Cu3 | 2.75 |
| Cl32 | 0.91 | 0.095 0.750 0.598 | 0.73 | Cu2 | 2.68 |
| Cl2 | 0.91 | 0.905 0.554 0.116 | 0.74 | Ni4 | 2.84 |
| Cl34 | 0.91 | 0.905 0.268 0.705 | 0.77 | Cu2 | 2.74 |
| Cl1 | 0.91 | 0.571 0.929 0.402 | 0.78 | Cu3 | 2.72 |
| Cl18 | 0.91 | 0.286 0.911 0.429 | 0.79 | Cu1 | 2.70 |
| Cl7 | 0.91 | 0.952 0.286 0.384 | 0.73 | Cu1 | 2.80 |
| Cl21 | 0.91 | 0.214 0.857 0.768 | 0.83 | Cu2 | 2.82 |
| Cl26 | 0.91 | 0.762 0.411 0.616 | 0.79 | Cu4 | 2.73 |
| Cl33 | 0.91 | 0.881 0.536 0.768 | 0.79 | Cu4 | 2.80 |
| Cl28 | 0.91 | 0.548 0.929 0.723 | 0.75 | Cu4 | 2.74 |
| Cl10 | 0.91 | 0.119 0.482 0.223 | 0.80 | Ni3 | 2.87 |
| Cl23 | 0.91 | 0.405 0.786 0.562 | 0.78 | Cu4 | 2.79 |
| Cl17 | 0.91 | 0.571 0.946 0.062 | 0.80 | Zn6 | 2.88 |
| Cl11 | 0.91 | 0.262 0.643 0.062 | 0.82 | Cl8 | 2.83 |
| Cl20 | 0.91 | 0.452 0.071 0.607 | 0.78 | Zn2 | 2.80 |
| Cl6 | 0.91 | 0.619 0.232 0.446 | 0.83 | Zn5 | 2.93 |
| Cl31 | 0.91 | 0.738 0.125 0.884 | 0.81 | Zn4 | 2.91 |
| Cl30 | 0.91 | 0.405 0.036 0.938 | 0.79 | Cl25 | 2.86 |
| Cl24 | 0.91 | 0.048 0.696 0.938 | 0.74 | Zn4 | 2.91 |
| Cl35 | 0.91 | 0.071 0.446 0.545 | 0.82 | Cl12 | 2.90 |
| Cl8 | 0.91 | 0.238 0.857 0.116 | 0.83 | Cl11 | 2.84 |
| Cl25 | 0.91 | 0.405 0.804 0.893 | 0.83 | Cl30 | 2.82 |
| Cl14 | 0.91 | 0.595 0.214 0.116 | 0.80 | Ni3 | 2.98 |
| Cl36 | 0.91 | 0.738 0.375 0.946 | 0.78 | Zn6 | 2.97 |
| Cl19 | 0.91 | 0.048 0.429 0.884 | 0.77 | Zn3 | 2.81 |
| Cl27 | 0.91 | 0.548 0.179 0.777 | 0.83 | Zn3 | 2.89 |
| Cl5 | 0.91 | 0.929 0.304 0.062 | 0.78 | Mn2 | 2.99 |
| Cl22 | 0.91 | 0.190 0.589 0.714 | 0.80 | Zn2 | 2.80 |
| Cl15 | 0.91 | 0.476 0.089 0.277 | 0.78 | Ni2 | 2.73 |
| Mn1 | 0.72 | 0.929 0.982 0.009 | 0.47 | Cl17 | 2.06 |
| Mn2 | 0.72 | 0.286 0.339 0.982 | 0.46 | Cl19 | 2.07 |
| Mn4 | 0.72 | 0.238 0.196 0.161 | 0.45 | Cl14 | 2.10 |
| Mn3 | 0.72 | 0.429 0.482 0.848 | 0.46 | Cl19 | 2.10 |

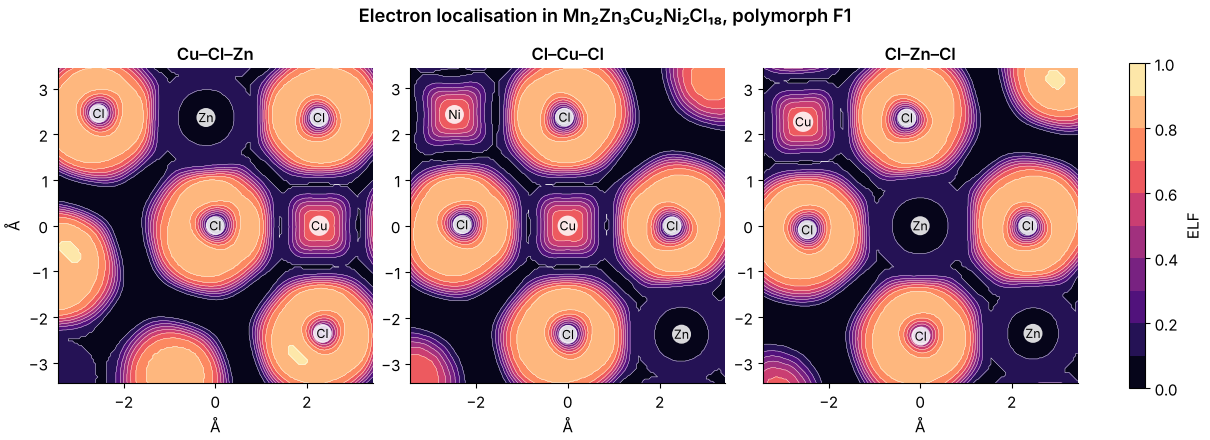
Ordering F1-1054 (P1). The electron localisation function of the valence electrons in planes through Cu–Cl–Zn, Cl–Cu–Cl and Cl–Zn–Cl. Atoms within 0.35 Å of a plane are labelled, and values inside their cores mean nothing. Any specks or ragged edges where the density is low are numerical noise.

VASP averages an electron's electrostatic energy in the smooth density over a small sphere round each nucleus. Between atoms of one element, a lower energy tends to bind the core electrons more tightly. It isn't a core level, which also feels exchange and correlation, and the true shape of the atom's own shells inside its sphere. So calculated core levels can split by more or less. These are VASP's values in eV, with the atoms in order of atomic number.

```
 average (electrostatic) potential at core
       1-150.3003       2-150.5210       3-150.4668       4-150.6846       5-150.3987
       6-150.4167       7-150.5372       8-150.3959       9-150.6458      10-150.4057
      11-150.4448      12-150.5254      13-150.4586      14-150.3691      15-150.0590
      16-150.5119      17-150.4888      18-150.3844      19-150.4295      20-150.2052
      21-150.5890      22-150.1405      23-150.3116      24-150.4697      25-150.4335
      26-150.5362      27-150.3859      28-150.3317      29-150.6156      30-150.4330
      31-150.4848      32-150.5001      33-150.6014      34-150.5935      35-150.3522
      36-150.4107      37 -95.5500      38 -95.5142      39 -95.4845      40 -95.4406
      41 -91.0403      42 -91.0264      43 -91.1033      44 -91.1484      45-100.0330
      46-100.0293      47 -99.9322      48 -99.9683      49 -70.3262      50 -70.3471
      51 -70.4827      52 -70.4446      53 -70.3319      54 -70.4632
```

| Site | Energy at the core (eV) | Below the element's mean (eV) | Madelung potential of the Bader charges (V) | Of the nominal charges (V) |
| --- | --- | --- | --- | --- |
| Mn1 | -95.550 | +0.05 | -10.30 | -14.90 |
| Mn2 | -95.514 | +0.02 | -10.26 | -14.89 |
| Mn3 | -95.484 | -0.01 | -10.34 | -14.79 |
| Mn4 | -95.441 | -0.06 | -10.40 | -14.98 |
| Zn1 | -70.326 | -0.07 | -9.60 | -15.72 |
| Zn2 | -70.347 | -0.05 | -9.46 | -15.45 |
| Zn3 | -70.483 | +0.08 | -9.34 | -15.47 |
| Zn4 | -70.445 | +0.05 | -9.37 | -15.47 |
| Zn5 | -70.332 | -0.07 | -9.56 | -15.67 |
| Zn6 | -70.463 | +0.06 | -9.28 | -15.44 |
| Cu1 | -100.033 | +0.04 | -8.90 | -16.05 |
| Cu2 | -100.029 | +0.04 | -8.92 | -16.02 |
| Cu3 | -99.932 | -0.06 | -9.02 | -16.20 |
| Cu4 | -99.968 | -0.02 | -8.82 | -15.84 |
| Ni1 | -91.040 | -0.04 | -9.73 | -16.41 |
| Ni2 | -91.026 | -0.05 | -9.63 | -16.22 |
| Ni3 | -91.103 | +0.02 | -9.55 | -16.18 |
| Ni4 | -91.148 | +0.07 | -9.52 | -16.18 |
| Cl1 | -150.300 | -0.14 | +5.47 | +10.33 |
| Cl2 | -150.521 | +0.08 | +6.28 | +10.67 |
| Cl3 | -150.467 | +0.03 | +6.09 | +10.55 |
| Cl4 | -150.685 | +0.24 | +6.44 | +10.79 |
| Cl5 | -150.399 | -0.04 | +7.99 | +10.40 |
| Cl6 | -150.417 | -0.02 | +6.17 | +10.51 |
| Cl7 | -150.537 | +0.10 | +5.91 | +10.61 |
| Cl8 | -150.396 | -0.04 | +7.43 | +10.55 |
| Cl9 | -150.646 | +0.21 | +5.85 | +10.73 |
| Cl10 | -150.406 | -0.03 | +6.69 | +10.47 |
| Cl11 | -150.445 | 0.00 | +6.94 | +10.63 |
| Cl12 | -150.525 | +0.09 | +5.77 | +10.50 |
| Cl13 | -150.459 | +0.02 | +6.11 | +10.53 |
| Cl14 | -150.369 | -0.07 | +7.42 | +10.49 |
| Cl15 | -150.059 | -0.38 | +6.49 | +10.17 |
| Cl16 | -150.512 | +0.07 | +6.09 | +10.65 |
| Cl17 | -150.489 | +0.05 | +7.00 | +10.72 |
| Cl18 | -150.384 | -0.06 | +5.57 | +10.48 |
| Cl19 | -150.429 | -0.01 | +7.48 | +10.52 |
| Cl20 | -150.205 | -0.23 | +5.96 | +10.35 |
| Cl21 | -150.589 | +0.15 | +6.05 | +10.81 |
| Cl22 | -150.141 | -0.30 | +6.63 | +10.39 |
| Cl23 | -150.312 | -0.13 | +5.59 | +10.54 |
| Cl24 | -150.470 | +0.03 | +7.05 | +10.63 |
| Cl25 | -150.434 | -0.01 | +7.11 | +10.75 |
| Cl26 | -150.536 | +0.10 | +5.98 | +10.75 |
| Cl27 | -150.386 | -0.05 | +6.89 | +10.59 |
| Cl28 | -150.332 | -0.11 | +5.67 | +10.58 |
| Cl29 | -150.616 | +0.18 | +5.50 | +10.68 |
| Cl30 | -150.433 | -0.01 | +7.62 | +10.64 |
| Cl31 | -150.485 | +0.04 | +6.98 | +10.65 |
| Cl32 | -150.500 | +0.06 | +5.20 | +10.59 |
| Cl33 | -150.601 | +0.16 | +6.54 | +10.82 |
| Cl34 | -150.594 | +0.15 | +5.99 | +10.74 |
| Cl35 | -150.352 | -0.09 | +6.19 | +10.40 |
| Cl36 | -150.411 | -0.03 | +7.47 | +10.52 |

The Madelung potentials are Ewald sums over point charges at the other nuclei. A higher one binds electrons more tightly, but it leaves out the atom's own charge and the shapes of its neighbours, so it need not follow small shifts. Their energy, E = ½ Σ qV, is -3.27 eV per atom with the Bader charges and -8.75 with the nominal ones.

### Ordering F1-1 (P1)

The cell has 54 atoms, and these vectors in Å, which fix the axes x, y and z and all fractional coordinates: a₁ = (6.8220, -0.0156, -0.0087); a₂ = (-1.0738, 9.0515, 0.0111); a₃ = (-0.5756, -0.2740, 18.2844). The density is that of r²SCAN+rVV10 in VASP at 600 eV, on a 3×2×1 mesh of k-points, and is tabulated on a grid of 120×160×320 points. A Hubbard U − J of 1.7 eV on the d shell of Mn, 2.3 eV on the d shell of Ni and 3.3 eV on the d shell of Cu is added, as calculated in VASP for this composition (for Mn chosen within the range tried to match half of HSE06's gap; for Ni and Cu chosen within the range tried to match HSE06's moment), and the structure is kept as it was relaxed, without a U and with the relaxation's own spins. The spins are parallel, as in the relaxation, which need not be the lowest order.

```
       N       E                     dE             d eps       ncg     rms          rms(c)
DAV:   1     0.144033181007E+05    0.14403E+05   -0.20779E+05  7116   0.321E+03
DAV:   2     0.445366926362E+04   -0.99496E+04   -0.90770E+04  6784   0.127E+03
DAV:   3     0.741029278501E+03   -0.37126E+04   -0.34947E+04  8384   0.781E+02
DAV:   4    -0.250183330312E+03   -0.99121E+03   -0.87134E+03 10584   0.539E+02
DAV:   5    -0.498748311571E+03   -0.24856E+03   -0.22766E+03 10592   0.365E+02
DAV:   6    -0.580700720662E+03   -0.81952E+02   -0.79109E+02 10624   0.251E+02    0.630E+01
DAV:   7    -0.459051644279E+03    0.12165E+03   -0.49029E+02 10336   0.276E+02    0.605E+01
DAV:   8    -0.457708327233E+03    0.13433E+01   -0.15296E+02  9896   0.214E+02    0.206E+01
DAV:   9    -0.466130150494E+03   -0.84218E+01   -0.58641E+01 10580   0.735E+01    0.145E+01
DAV:  10    -0.468100269050E+03   -0.19701E+01   -0.17375E+01 10368   0.492E+01    0.894E+00
DAV:  11    -0.468769628819E+03   -0.66936E+00   -0.13340E+01 10420   0.418E+01    0.458E+00
DAV:  12    -0.469656335792E+03   -0.88671E+00   -0.62673E+00  9064   0.352E+01    0.265E+00
DAV:  13    -0.469909387083E+03   -0.25305E+00   -0.22449E+00 10304   0.139E+01    0.230E+00
DAV:  14    -0.469934437106E+03   -0.25050E-01   -0.54950E-01 10512   0.827E+00    0.185E+00
DAV:  15    -0.469926794057E+03    0.76430E-02   -0.20274E-01 10384   0.515E+00    0.100E+00
DAV:  16    -0.469935123685E+03   -0.83296E-02   -0.97984E-02 10064   0.498E+00    0.468E-01
DAV:  17    -0.469938267800E+03   -0.31441E-02   -0.43946E-02 10512   0.205E+00    0.276E-01
DAV:  18    -0.469939019472E+03   -0.75167E-03   -0.14677E-02 10208   0.134E+00    0.178E-01
DAV:  19    -0.469938812844E+03    0.20663E-03   -0.59965E-03 10448   0.839E-01    0.105E-01
DAV:  20    -0.469938273394E+03    0.53945E-03   -0.27248E-03  9688   0.636E-01    0.540E-02
DAV:  21    -0.469938459375E+03   -0.18598E-03   -0.23087E-03  9208   0.493E-01    0.510E-02
DAV:  22    -0.469938538015E+03   -0.78640E-04   -0.81130E-04  8544   0.243E-01    0.508E-02
DAV:  23    -0.469938547572E+03   -0.95569E-05   -0.20476E-04  6288   0.125E-01    0.518E-02
DAV:  24    -0.469938543635E+03    0.39370E-05   -0.72333E-05  5232   0.904E-02
   1 F= -.46993854E+03 E0= -.46993854E+03  d E =-.335546E-20  mag=    32.0015
```

This is critic2's table, with the atoms in order of atomic number. Volumes are in bohr³, each of 0.14818 Å³. The last column has the valence electrons in each basin, and the columns cp, ncp and mult, which label the sites, aren't used. Nor are Pop and Lap, the sums of the whole density and its Laplacian, which the cusps spoil.

```
* Integrated atomic properties
# Integrable properties 1 to 4
# Id   cp   ncp   Name  Z   mult     Volume            Pop             Lap          electrons
  1    1    1      Cl   17  --   1.83538638E+02  1.74399187E+01 -1.37387694E-01  7.68259491E+00
  2    2    2      Cl   17  --   1.74869009E+02  1.74087397E+01  5.14609842E-02  7.59620987E+00
  3    3    3      Cl   17  --   1.80402741E+02  1.73342591E+01 -6.83543793E-02  7.67606039E+00
  4    4    4      Cl   17  --   1.80651355E+02  1.77245015E+01 -1.55652063E-01  7.64540459E+00
  5    5    5      Cl   17  --   1.72333937E+02  1.78617493E+01 -3.01486434E-02  7.59072094E+00
  6    6    6      Cl   17  --   1.83451821E+02  1.74305219E+01  7.14084836E-02  7.68083285E+00
  7    7    7      Cl   17  --   1.86344349E+02  1.74944978E+01  7.45565992E-02  7.71844019E+00
  8    8    8      Cl   17  --   1.75787334E+02  1.75761647E+01  2.84368826E-01  7.60113689E+00
  9    9    9      Cl   17  --   1.83112122E+02  1.75662636E+01  2.06825524E-01  7.67842622E+00
  10   10   10     Cl   17  --   1.77928736E+02  1.76642154E+01 -3.43669970E-02  7.63813321E+00
  11   11   11     Cl   17  --   1.73298354E+02  1.81226084E+01 -3.61135626E-01  7.59416280E+00
  12   12   12     Cl   17  --   1.79876604E+02  1.76549612E+01  1.22090755E-01  7.64464843E+00
  13   13   13     Cl   17  --   1.83422667E+02  1.74086083E+01 -4.74545557E-02  7.68258266E+00
  14   14   14     Cl   17  --   1.72503048E+02  1.76727315E+01  1.19297562E-01  7.59428655E+00
  15   15   15     Cl   17  --   1.83723719E+02  1.76882883E+01  5.11818309E-03  7.68101288E+00
  16   16   16     Cl   17  --   1.79113108E+02  1.86484254E+01 -2.08635718E-01  7.64119634E+00
  17   17   17     Cl   17  --   1.75399975E+02  1.75612196E+01 -6.60389763E-02  7.59600261E+00
  18   18   18     Cl   17  --   1.83417711E+02  1.75274150E+01 -1.18476552E-01  7.68255147E+00
  19   19   19     Cl   17  --   1.73183898E+02  1.72128052E+01  2.83482607E-02  7.56362216E+00
  20   20   20     Cl   17  --   1.75424081E+02  1.72687153E+01 -6.80628756E-02  7.60083200E+00
  21   21   21     Cl   17  --   1.73811373E+02  1.73491821E+01 -1.13227853E-01  7.56295459E+00
  22   22   22     Cl   17  --   1.72726095E+02  1.72427198E+01  5.31318342E-02  7.53397573E+00
  23   23   23     Cl   17  --   1.77415049E+02  1.73810782E+01  1.37374943E-01  7.60437647E+00
  24   24   24     Cl   17  --   1.72434950E+02  1.73679081E+01  1.36888564E-01  7.56633539E+00
  25   25   25     Cl   17  --   1.76647641E+02  1.72020359E+01  8.12280168E-02  7.56340518E+00
  26   26   26     Cl   17  --   1.76931434E+02  1.72597406E+01  1.64257123E-01  7.60317362E+00
  27   27   27     Cl   17  --   1.71481707E+02  1.72228072E+01 -1.15524468E-01  7.51796297E+00
  28   28   28     Cl   17  --   1.71469078E+02  1.72227383E+01 -1.64069259E-01  7.56329743E+00
  29   29   29     Cl   17  --   1.77453969E+02  1.74851055E+01  8.67730861E-02  7.63790306E+00
  30   30   30     Cl   17  --   1.69578883E+02  1.72806316E+01  1.02211439E-01  7.55887842E+00
  31   31   31     Cl   17  --   1.73489306E+02  1.72952735E+01  2.67025999E-02  7.56167408E+00
  32   32   32     Cl   17  --   1.74382799E+02  1.82094155E+01 -2.47472240E-01  7.60177610E+00
  33   33   33     Cl   17  --   1.75997748E+02  1.76103037E+01 -6.04098647E-02  7.56493873E+00
  34   34   34     Cl   17  --   1.71173296E+02  1.75051337E+01  7.49285323E-02  7.56491182E+00
  35   35   35     Cl   17  --   1.75706498E+02  1.79399954E+01 -2.53538808E-01  7.60983429E+00
  36   36   36     Cl   17  --   1.73070050E+02  1.73538154E+01 -7.95358162E-03  7.56593315E+00
  37   37   37     Mn   25  --   7.35608735E+01  2.44088128E+01  2.05266924E-03  1.35604940E+01
  38   38   38     Mn   25  --   7.32426888E+01  2.29032730E+01 -2.03399671E-03  1.35613617E+01
  39   39   39     Mn   25  --   7.34923880E+01  2.41127223E+01  2.45684548E-02  1.35610997E+01
  40   40   40     Mn   25  --   7.37265684E+01  2.28137710E+01  3.01698845E-02  1.35591233E+01
  41   41   41     Ni   28  --   6.67685376E+01  2.63110655E+01 -2.26134506E-02  1.68268149E+01
  42   42   42     Ni   28  --   6.70869087E+01  2.65001731E+01  7.03436257E-03  1.68233008E+01
  43   43   43     Ni   28  --   6.68467695E+01  2.57794816E+01 -1.17165222E-02  1.68271114E+01
  44   44   44     Ni   28  --   6.64876444E+01  2.76150935E+01  7.14816597E-02  1.68283396E+01
  45   45   45     Cu   29  --   6.91782350E+01  2.71879757E+01  5.92804522E-02  1.79268225E+01
  46   46   46     Cu   29  --   6.96284689E+01  2.71720455E+01  4.46729578E-02  1.79401201E+01
  47   47   47     Cu   29  --   7.00130020E+01  2.78306023E+01  1.84894727E-02  1.79354165E+01
  48   48   48     Cu   29  --   6.96571245E+01  2.78455032E+01  3.82327631E-03  1.79343614E+01
  49   49   49     Zn   30  --   6.93280857E+01  2.98913230E+01  9.39667565E-02  1.07894579E+01
  50   50   50     Zn   30  --   6.93507740E+01  2.79573277E+01  3.17167698E-03  1.07899642E+01
  51   51   51     Zn   30  --   6.89800288E+01  2.84400054E+01 -1.47723766E-03  1.07903200E+01
  52   52   52     Zn   30  --   6.90515210E+01  2.90528102E+01  2.42886327E-02  1.07904398E+01
  53   53   53     Zn   30  --   6.94604993E+01  2.77989932E+01  9.00067927E-03  1.07944065E+01
  54   54   54     Zn   30  --   6.95271372E+01  3.00618954E+01  7.67791097E-02  1.07908530E+01
------------------------------------------------------------------------------------------------
  Sum                            7.61694034E+03  1.11487737E+03 -4.83063867E-11  5.31999997E+02
```

critic2 took 19.2 s, reading the grids included, with 16 threads (AMD EPYC).

The basins hold 532.000 of the cell's 532 valence electrons, and fill 1128.71 of its 1128.71 Å³. An atom's charge is the valence count that the calculation gives it, less the electrons N in its basin. Its radius is that of a sphere of the basin's volume.

The moments are sums of VASP's spin density in soft-edged spheres round the atoms, as large as can be without overlapping (radii Cl 1.03 Å, Mn 1.14 Å, Ni 1.07 Å, Cu 1.03 Å). They miss the spin between the spheres, so they can lie below VASP's projected moments.

| Site | Atoms | Fractional position | Valence | N | Charge (e) | Volume (Å³) | Radius (Å) | Moment in a sphere (μB) |
| --- | --- | --- | --- | --- | --- | --- | --- | --- |
| Mn1 | 1 | 0.669 0.670 0.332 | 15 | 13.560 | +1.440 | 10.90 | 1.38 | +4.48 |
| Mn2 | 1 | 0.002 0.003 0.332 | 15 | 13.561 | +1.439 | 10.85 | 1.37 | +4.48 |
| Mn3 | 1 | 0.339 0.337 0.332 | 15 | 13.561 | +1.439 | 10.89 | 1.38 | +4.48 |
| Mn4 | 1 | 0.179 0.175 0.504 | 15 | 13.559 | +1.441 | 10.93 | 1.38 | +4.48 |
| Zn1 | 1 | 0.819 0.832 0.162 | 12 | 10.790 | +1.210 | 10.27 | 1.35 | 0.00 |
| Zn2 | 1 | 0.153 0.167 0.162 | 12 | 10.790 | +1.210 | 10.28 | 1.35 | 0.00 |
| Zn3 | 1 | 0.851 0.840 0.504 | 12 | 10.790 | +1.210 | 10.22 | 1.35 | 0.00 |
| Zn4 | 1 | 0.534 0.505 0.504 | 12 | 10.790 | +1.210 | 10.23 | 1.35 | 0.00 |
| Zn5 | 1 | 0.713 0.669 0.668 | 12 | 10.794 | +1.206 | 10.29 | 1.35 | 0.00 |
| Zn6 | 1 | 0.634 0.664 0.997 | 12 | 10.791 | +1.209 | 10.30 | 1.35 | 0.00 |
| Cu1 | 1 | 0.354 0.344 0.671 | 19 | 17.927 | +1.073 | 10.25 | 1.35 | +0.68 |
| Cu2 | 1 | 0.150 0.166 0.835 | 19 | 17.940 | +1.060 | 10.32 | 1.35 | +0.67 |
| Cu3 | 1 | 0.490 0.498 0.834 | 19 | 17.935 | +1.065 | 10.37 | 1.35 | +0.67 |
| Cu4 | 1 | 0.833 0.834 0.834 | 19 | 17.934 | +1.066 | 10.32 | 1.35 | +0.67 |
| Ni1 | 1 | 0.973 0.996 0.998 | 18 | 16.827 | +1.173 | 9.89 | 1.33 | +1.69 |
| Ni2 | 1 | 0.485 0.498 0.162 | 18 | 16.823 | +1.177 | 9.94 | 1.33 | +1.69 |
| Ni3 | 1 | 0.304 0.328 0.998 | 18 | 16.827 | +1.173 | 9.91 | 1.33 | +1.69 |
| Ni4 | 1 | 0.018 0.011 0.672 | 18 | 16.828 | +1.172 | 9.85 | 1.33 | +1.69 |
| Cl1 | 1 | 0.681 0.920 0.392 | 7 | 7.683 | -0.683 | 27.20 | 1.87 | +0.05 |
| Cl2 | 1 | 0.796 0.582 0.107 | 7 | 7.596 | -0.596 | 25.91 | 1.84 | +0.04 |
| Cl3 | 1 | 0.656 0.421 0.270 | 7 | 7.676 | -0.676 | 26.73 | 1.85 | +0.09 |
| Cl4 | 1 | 0.834 0.081 0.217 | 7 | 7.645 | -0.645 | 26.77 | 1.86 | +0.03 |
| Cl5 | 1 | 0.991 0.240 0.050 | 7 | 7.591 | -0.591 | 25.54 | 1.83 | +0.08 |
| Cl6 | 1 | 0.509 0.260 0.448 | 7 | 7.681 | -0.681 | 27.18 | 1.87 | +0.05 |
| Cl7 | 1 | 0.013 0.257 0.390 | 7 | 7.718 | -0.718 | 27.61 | 1.88 | +0.08 |
| Cl8 | 1 | 0.136 0.919 0.105 | 7 | 7.601 | -0.601 | 26.05 | 1.84 | +0.04 |
| Cl9 | 1 | 0.990 0.753 0.272 | 7 | 7.678 | -0.678 | 27.13 | 1.86 | +0.05 |
| Cl10 | 1 | 0.174 0.416 0.216 | 7 | 7.638 | -0.638 | 26.37 | 1.85 | +0.07 |
| Cl11 | 1 | 0.319 0.569 0.053 | 7 | 7.594 | -0.594 | 25.68 | 1.83 | +0.09 |
| Cl12 | 1 | 0.845 0.595 0.447 | 7 | 7.645 | -0.645 | 26.66 | 1.85 | +0.03 |
| Cl13 | 1 | 0.353 0.585 0.394 | 7 | 7.683 | -0.683 | 27.18 | 1.87 | +0.05 |
| Cl14 | 1 | 0.470 0.257 0.106 | 7 | 7.594 | -0.594 | 25.56 | 1.83 | +0.08 |
| Cl15 | 1 | 0.324 0.086 0.273 | 7 | 7.681 | -0.681 | 27.23 | 1.87 | +0.05 |
| Cl16 | 1 | 0.499 0.743 0.215 | 7 | 7.641 | -0.641 | 26.54 | 1.85 | +0.07 |
| Cl17 | 1 | 0.659 0.912 0.051 | 7 | 7.596 | -0.596 | 25.99 | 1.84 | +0.04 |
| Cl18 | 1 | 0.169 0.923 0.448 | 7 | 7.683 | -0.683 | 27.18 | 1.87 | +0.05 |
| Cl19 | 1 | 0.138 0.390 0.890 | 7 | 7.564 | -0.564 | 25.66 | 1.83 | +0.11 |
| Cl20 | 1 | 0.338 0.104 0.623 | 7 | 7.601 | -0.601 | 26.00 | 1.84 | +0.13 |
| Cl21 | 1 | 0.184 0.946 0.780 | 7 | 7.563 | -0.563 | 25.76 | 1.83 | +0.11 |
| Cl22 | 1 | 0.365 0.578 0.723 | 7 | 7.534 | -0.534 | 25.60 | 1.83 | +0.13 |
| Cl23 | 1 | 0.537 0.753 0.559 | 7 | 7.604 | -0.604 | 26.29 | 1.84 | 0.00 |
| Cl24 | 1 | 0.964 0.753 0.944 | 7 | 7.566 | -0.566 | 25.55 | 1.83 | +0.11 |
| Cl25 | 1 | 0.471 0.722 0.887 | 7 | 7.563 | -0.563 | 26.18 | 1.84 | +0.07 |
| Cl26 | 1 | 0.704 0.434 0.612 | 7 | 7.603 | -0.603 | 26.22 | 1.84 | 0.00 |
| Cl27 | 1 | 0.512 0.279 0.776 | 7 | 7.518 | -0.518 | 25.41 | 1.82 | +0.14 |
| Cl28 | 1 | 0.703 0.915 0.724 | 7 | 7.563 | -0.563 | 25.41 | 1.82 | +0.11 |
| Cl29 | 1 | 0.856 0.084 0.562 | 7 | 7.638 | -0.638 | 26.30 | 1.84 | +0.07 |
| Cl30 | 1 | 0.287 0.084 0.944 | 7 | 7.559 | -0.559 | 25.13 | 1.82 | +0.14 |
| Cl31 | 1 | 0.802 0.054 0.890 | 7 | 7.562 | -0.562 | 25.71 | 1.83 | +0.11 |
| Cl32 | 1 | 0.026 0.774 0.615 | 7 | 7.602 | -0.602 | 25.84 | 1.83 | +0.04 |
| Cl33 | 1 | 0.858 0.610 0.781 | 7 | 7.565 | -0.565 | 26.08 | 1.84 | +0.07 |
| Cl34 | 1 | 0.007 0.242 0.729 | 7 | 7.565 | -0.565 | 25.37 | 1.82 | +0.11 |
| Cl35 | 1 | 0.210 0.426 0.565 | 7 | 7.610 | -0.610 | 26.04 | 1.84 | +0.09 |
| Cl36 | 1 | 0.618 0.411 0.942 | 7 | 7.566 | -0.566 | 25.65 | 1.83 | +0.11 |

For an error bar the charges were found again in r²SCAN+U with lighter settings: 500 eV, a 2×1×1 mesh, a grid of 96×128×256 points and no rVV10.

```
* Integrated atomic properties
# Integrable properties 1 to 4
# Id   cp   ncp   Name  Z   mult     Volume            Pop             Lap          electrons
  1    1    1      Cl   17  --   1.83622880E+02  1.71643807E+01 -7.23949038E-02  7.68511611E+00
  2    2    2      Cl   17  --   1.74904982E+02  1.68754464E+01 -5.18254293E-02  7.59664253E+00
  3    3    3      Cl   17  --   1.80479965E+02  1.94784796E+01  1.70211558E-01  7.67853696E+00
  4    4    4      Cl   17  --   1.80705435E+02  1.71529133E+01 -2.30629542E-02  7.64689371E+00
  5    5    5      Cl   17  --   1.72389800E+02  1.75652583E+01  1.12559631E-01  7.59123651E+00
  6    6    6      Cl   17  --   1.83527283E+02  1.76436901E+01 -1.01220348E-01  7.68326351E+00
  7    7    7      Cl   17  --   1.86447852E+02  1.76671662E+01 -1.81151282E-02  7.72206121E+00
  8    8    8      Cl   17  --   1.75827074E+02  1.79337019E+01 -4.05296866E-02  7.60155817E+00
  9    9    9      Cl   17  --   1.83185293E+02  1.74100061E+01 -2.39937807E-01  7.68071918E+00
  10   10   10     Cl   17  --   1.77994364E+02  1.72583979E+01 -2.62459151E-01  7.63976448E+00
  11   11   11     Cl   17  --   1.73357573E+02  1.72475173E+01 -8.34998738E-02  7.59483502E+00
  12   12   12     Cl   17  --   1.79946334E+02  1.75818458E+01 -5.54730378E-02  7.64627886E+00
  13   13   13     Cl   17  --   1.83490629E+02  1.95204311E+01 -3.53880694E-02  7.68504054E+00
  14   14   14     Cl   17  --   1.72562615E+02  1.87501109E+01 -4.10609027E-03  7.59505801E+00
  15   15   15     Cl   17  --   1.83791401E+02  1.96284711E+01  2.67516550E-01  7.68328280E+00
  16   16   16     Cl   17  --   1.79190653E+02  1.94528827E+01 -6.40639283E-02  7.64287609E+00
  17   17   17     Cl   17  --   1.75445691E+02  1.74478726E+01 -1.40064016E-03  7.59630279E+00
  18   18   18     Cl   17  --   1.83485019E+02  1.74335545E+01  9.34899956E-02  7.68517994E+00
  19   19   19     Cl   17  --   1.73244735E+02  1.82776520E+01  2.20848564E-01  7.56344340E+00
  20   20   20     Cl   17  --   1.75390607E+02  1.69288431E+01 -1.53759574E-01  7.60178675E+00
  21   21   21     Cl   17  --   1.73866292E+02  1.71871995E+01  1.87206069E-01  7.56282493E+00
  22   22   22     Cl   17  --   1.72679728E+02  2.06524729E+01 -3.22053039E-02  7.53374409E+00
  23   23   23     Cl   17  --   1.77434201E+02  1.71026962E+01  1.52230948E-01  7.60503036E+00
  24   24   24     Cl   17  --   1.72475583E+02  1.68715116E+01 -2.15019911E-01  7.56660647E+00
  25   25   25     Cl   17  --   1.76594402E+02  1.75676785E+01  5.79817460E-02  7.56264436E+00
  26   26   26     Cl   17  --   1.76956622E+02  1.68728194E+01 -4.64587801E-01  7.60354454E+00
  27   27   27     Cl   17  --   1.71426383E+02  1.73411962E+01 -1.57922467E-01  7.51733167E+00
  28   28   28     Cl   17  --   1.71488688E+02  1.71337286E+01 -2.26092976E-02  7.56345675E+00
  29   29   29     Cl   17  --   1.77519445E+02  1.80753405E+01  1.72377510E-01  7.63937567E+00
  30   30   30     Cl   17  --   1.69610886E+02  1.71394315E+01 -5.65458564E-02  7.55932579E+00
  31   31   31     Cl   17  --   1.73526532E+02  1.85629265E+01  3.09332258E-01  7.56143477E+00
  32   32   32     Cl   17  --   1.74591768E+02  1.70814732E+01 -3.73653509E-02  7.60254712E+00
  33   33   33     Cl   17  --   1.76043748E+02  1.81705660E+01 -5.17078003E-01  7.56430628E+00
  34   34   34     Cl   17  --   1.71210943E+02  1.72697006E+01  5.99554505E-01  7.56512664E+00
  35   35   35     Cl   17  --   1.75737554E+02  1.70943041E+01 -6.35283475E-03  7.61055139E+00
  36   36   36     Cl   17  --   1.73108592E+02  1.71312993E+01 -2.43112846E-01  7.56629810E+00
  37   37   37     Mn   25  --   7.33592444E+01  2.38972301E+01  4.94592967E-02  1.35547624E+01
  38   38   38     Mn   25  --   7.30353200E+01  2.33273641E+01  2.50634879E-02  1.35556148E+01
  39   39   39     Mn   25  --   7.32842095E+01  2.33098024E+01  1.25005638E-01  1.35554245E+01
  40   40   40     Mn   25  --   7.35224616E+01  2.29731157E+01  3.53711231E-03  1.35535099E+01
  41   41   41     Ni   28  --   6.66242776E+01  2.53399780E+01  2.01928255E-02  1.68244959E+01
  42   42   42     Ni   28  --   6.69315524E+01  2.54714824E+01 -3.48361357E-02  1.68207237E+01
  43   43   43     Ni   28  --   6.67011676E+01  2.64799755E+01 -6.58706049E-02  1.68247576E+01
  44   44   44     Ni   28  --   6.63473613E+01  2.58671268E+01 -1.64229064E-03  1.68259551E+01
  45   45   45     Cu   29  --   6.91549771E+01  3.25378974E+01  3.54635860E-01  1.79271061E+01
  46   46   46     Cu   29  --   6.96211144E+01  2.73084264E+01  1.09725557E-01  1.79404126E+01
  47   47   47     Cu   29  --   7.00217012E+01  2.71587140E+01  2.46948172E-02  1.79362491E+01
  48   48   48     Cu   29  --   6.96561215E+01  2.68366476E+01  1.00154671E-01  1.79350655E+01
  49   49   49     Zn   30  --   6.92834469E+01  2.72315882E+01  2.20163212E-02  1.07888828E+01
  50   50   50     Zn   30  --   6.93042351E+01  2.72853030E+01 -3.73757553E-02  1.07892768E+01
  51   51   51     Zn   30  --   6.89355740E+01  2.76221811E+01  2.60314910E-02  1.07899239E+01
  52   52   52     Zn   30  --   6.90030658E+01  2.82320823E+01 -4.28275941E-02  1.07898674E+01
  53   53   53     Zn   30  --   6.94157504E+01  2.74091435E+01 -6.24972492E-03  1.07938813E+01
  54   54   54     Zn   30  --   6.94772063E+01  2.92942743E+01 -5.49880131E-02  1.07900504E+01
------------------------------------------------------------------------------------------------
  Sum                            7.61694034E+03  1.11725530E+03 -9.43423811E-12  5.31999985E+02
```

critic2 took 9.2 s, reading the grids included, with 16 threads (AMD EPYC).

Then they were found with those settings in the hybrid HSE06, with no U.

```
       N       E                     dE             d eps       ncg     rms          rms(c)
DAV:   1    -0.258049099633E+03   -0.25805E+03   -0.44689E+00  3880   0.405E+01    0.310E+00
DAV:   2    -0.258289323850E+03   -0.24022E+00   -0.24726E+00  4680   0.101E+01    0.355E+00
DAV:   3    -0.258289529332E+03   -0.20548E-03   -0.17892E-01  3792   0.828E+00    0.313E+00
DAV:   4    -0.258306348685E+03   -0.16819E-01   -0.15136E-01  4128   0.280E+00    0.251E+00
DAV:   5    -0.258307846723E+03   -0.14980E-02   -0.21712E-02  3032   0.268E+00    0.188E+00
DAV:   6    -0.258307070806E+03    0.77592E-03   -0.61862E-03  2016   0.164E+00    0.141E+00
DAV:   7    -0.258307429925E+03   -0.35912E-03   -0.90919E-03  2336   0.758E-01    0.104E+00
DAV:   8    -0.258307660962E+03   -0.23104E-03   -0.36373E-03  1888   0.710E-01    0.788E-01
DAV:   9    -0.258307697154E+03   -0.36192E-04   -0.11232E-03  1544   0.480E-01    0.598E-01
DAV:  10    -0.258307740220E+03   -0.43066E-04   -0.98424E-04  1520   0.462E-01    0.455E-01
DAV:  11    -0.258307785627E+03   -0.45407E-04   -0.78810E-04  1520   0.434E-01    0.348E-01
DAV:  12    -0.258307840561E+03   -0.54935E-04   -0.76848E-04  1504   0.419E-01    0.267E-01
DAV:  13    -0.258307892833E+03   -0.52272E-04   -0.65175E-04  1472   0.428E-01    0.207E-01
DAV:  14    -0.258307947581E+03   -0.54748E-04   -0.63007E-04  1472   0.384E-01
   1 F= -.25830795E+03 E0= -.25830795E+03  d E =-.127595E-35  mag=    32.0000
```

```
* Integrated atomic properties
# Integrable properties 1 to 4
# Id   cp   ncp   Name  Z   mult     Volume            Pop             Lap          electrons
  1    1    1      Cl   17  --   1.83579095E+02  1.71635292E+01 -7.49454379E-02  7.68515607E+00
  2    2    2      Cl   17  --   1.75012319E+02  1.68767829E+01 -4.91793908E-02  7.59806589E+00
  3    3    3      Cl   17  --   1.80240007E+02  1.94737450E+01  1.68890861E-01  7.67443912E+00
  4    4    4      Cl   17  --   1.80842631E+02  1.71550516E+01 -1.61117304E-02  7.64969765E+00
  5    5    5      Cl   17  --   1.72258468E+02  1.75623215E+01  1.19240498E-01  7.58803744E+00
  6    6    6      Cl   17  --   1.83487187E+02  1.76430354E+01 -1.08985615E-01  7.68331054E+00
  7    7    7      Cl   17  --   1.86254866E+02  1.76636267E+01 -1.10269587E-02  7.71930461E+00
  8    8    8      Cl   17  --   1.75930779E+02  1.79350207E+01 -3.55573891E-02  7.60298399E+00
  9    9    9      Cl   17  --   1.83161752E+02  1.74091901E+01 -2.40386667E-01  7.68069145E+00
  10   10   10     Cl   17  --   1.77912020E+02  1.72564049E+01 -2.58309394E-01  7.63828039E+00
  11   11   11     Cl   17  --   1.73221817E+02  1.72441810E+01 -8.67190073E-02  7.59128072E+00
  12   12   12     Cl   17  --   1.80071683E+02  1.75839243E+01 -6.27005557E-02  7.64916550E+00
  13   13   13     Cl   17  --   1.83457196E+02  1.95196723E+01 -3.07758746E-02  7.68516021E+00
  14   14   14     Cl   17  --   1.72441904E+02  1.87469034E+01 -1.85949211E-02  7.59184168E+00
  15   15   15     Cl   17  --   1.83769262E+02  1.96277137E+01  2.63495294E-01  7.68333276E+00
  16   16   16     Cl   17  --   1.79103638E+02  1.94510136E+01 -6.52419705E-02  7.64155996E+00
  17   17   17     Cl   17  --   1.75539877E+02  1.74492203E+01 -1.27905694E-03  7.59750307E+00
  18   18   18     Cl   17  --   1.83431751E+02  1.74327858E+01  9.99383794E-02  7.68511872E+00
  19   19   19     Cl   17  --   1.72951868E+02  1.82749157E+01  2.39500600E-01  7.55994952E+00
  20   20   20     Cl   17  --   1.75115308E+02  1.69250209E+01 -1.46360614E-01  7.59790309E+00
  21   21   21     Cl   17  --   1.73589481E+02  1.71846676E+01  1.84665237E-01  7.55958991E+00
  22   22   22     Cl   17  --   1.72597474E+02  2.06533026E+01 -4.26033546E-02  7.53438365E+00
  23   23   23     Cl   17  --   1.77742440E+02  1.71082549E+01  1.58721017E-01  7.61098397E+00
  24   24   24     Cl   17  --   1.72374400E+02  1.68707045E+01 -2.09619892E-01  7.56527216E+00
  25   25   25     Cl   17  --   1.76523397E+02  1.75697102E+01  6.05739778E-02  7.56402087E+00
  26   26   26     Cl   17  --   1.77081201E+02  1.68772749E+01 -4.49368052E-01  7.60799952E+00
  27   27   27     Cl   17  --   1.71161695E+02  1.73403606E+01 -1.67426468E-01  7.51600039E+00
  28   28   28     Cl   17  --   1.71387346E+02  1.71333608E+01 -2.26237148E-02  7.56264117E+00
  29   29   29     Cl   17  --   1.77440723E+02  1.80737760E+01  1.70652336E-01  7.63800031E+00
  30   30   30     Cl   17  --   1.69319311E+02  1.71354994E+01 -5.05026834E-02  7.55470222E+00
  31   31   31     Cl   17  --   1.73242026E+02  1.85599770E+01  3.10620039E-01  7.55775173E+00
  32   32   32     Cl   17  --   1.74658333E+02  1.70823692E+01 -4.67702357E-02  7.60347391E+00
  33   33   33     Cl   17  --   1.75977774E+02  1.81724746E+01 -5.12254402E-01  7.56558432E+00
  34   34   34     Cl   17  --   1.70889240E+02  1.72665249E+01  6.02827694E-01  7.56136588E+00
  35   35   35     Cl   17  --   1.75663392E+02  1.70945644E+01  1.11640383E-02  7.61097091E+00
  36   36   36     Cl   17  --   1.73018650E+02  1.71309338E+01 -2.42111482E-01  7.56539527E+00
  37   37   37     Mn   25  --   7.37707610E+01  2.39036442E+01  4.35984998E-02  1.35613952E+01
  38   38   38     Mn   25  --   7.34527486E+01  2.33339343E+01  2.45022746E-02  1.35623918E+01
  39   39   39     Mn   25  --   7.37024790E+01  2.33162735E+01  1.20778311E-01  1.35620995E+01
  40   40   40     Mn   25  --   7.39263318E+01  2.29792481E+01 -2.93957632E-03  1.35597168E+01
  41   41   41     Ni   28  --   6.71843917E+01  2.53555643E+01  1.93793623E-02  1.68396074E+01
  42   42   42     Ni   28  --   6.75031591E+01  2.54866563E+01 -2.96892425E-02  1.68358029E+01
  43   43   43     Ni   28  --   6.72672975E+01  2.64955547E+01 -7.03678313E-02  1.68398843E+01
  44   44   44     Ni   28  --   6.69205068E+01  2.58832297E+01  5.38754965E-04  1.68416621E+01
  45   45   45     Cu   29  --   6.96218130E+01  3.25381375E+01  3.50039897E-01  1.79269653E+01
  46   46   46     Cu   29  --   7.00803019E+01  2.73089618E+01  9.90305786E-02  1.79403656E+01
  47   47   47     Cu   29  --   7.04704655E+01  2.71586190E+01  9.07660407E-03  1.79356100E+01
  48   48   48     Cu   29  --   7.01069458E+01  2.68369605E+01  9.82466213E-02  1.79347491E+01
  49   49   49     Zn   30  --   6.87889175E+01  2.72206013E+01  1.57962513E-02  1.07781125E+01
  50   50   50     Zn   30  --   6.88112587E+01  2.72741914E+01 -3.65782404E-02  1.07783414E+01
  51   51   51     Zn   30  --   6.84600546E+01  2.76115301E+01  2.42137576E-02  1.07795103E+01
  52   52   52     Zn   30  --   6.85306785E+01  2.82217936E+01 -4.29056392E-02  1.07797887E+01
  53   53   53     Zn   30  --   6.89181227E+01  2.73989155E+01 -4.42738163E-03  1.07836264E+01
  54   54   54     Zn   30  --   6.89737920E+01  2.92837112E+01 -5.91281059E-02  1.07794374E+01
------------------------------------------------------------------------------------------------
  Sum                            7.61694034E+03  1.11725534E+03 -1.49426305E-12  5.31999985E+02
```

The error bar is the root of the sum of the squares of the two changes in each element's mean. It covers the settings and the choice between these two functionals, and not the choice of how to divide space.

| Element | First run (e) | Lighter settings (e) | HSE06 (e) | ± |
| --- | --- | --- | --- | --- |
| Mn | +1.439 | +1.445 | +1.439 | 0.009 |
| Zn | +1.209 | +1.210 | +1.220 | 0.011 |
| Cu | +1.066 | +1.065 | +1.066 | 0.001 |
| Ni | +1.174 | +1.176 | +1.161 | 0.015 |
| Cl | -0.610 | -0.611 | -0.611 | 0.001 |

Hirshfeld's rule divides space otherwise. It shares the density at each point among the atoms in proportion to their free, neutral densities, and usually gives smaller charges. Here it was applied to the smooth valence density of the first run.

```
* Integrated atomic properties
# Integrable properties 1 to 4
# Id   cp   ncp   Name  Z   mult     Volume            Pop             Lap          electrons
  1    1    1      Cl   17  --   1.51254530E+02  1.68805406E+01 -9.48935879E-01  7.12875847E+00
  2    2    2      Cl   17  --   1.50724747E+02  1.69356161E+01 -6.91164265E-01  7.12625789E+00
  3    3    3      Cl   17  --   1.48735124E+02  1.67579263E+01 -9.56872158E-01  7.10791337E+00
  4    4    4      Cl   17  --   1.52067162E+02  1.72164328E+01 -8.20310441E-01  7.14035191E+00
  5    5    5      Cl   17  --   1.48258189E+02  1.73716999E+01 -7.11848220E-01  7.10653436E+00
  6    6    6      Cl   17  --   1.50835540E+02  1.68727905E+01 -9.48476955E-01  7.12835769E+00
  7    7    7      Cl   17  --   1.50511315E+02  1.68851430E+01 -1.07234694E+00  7.11698001E+00
  8    8    8      Cl   17  --   1.51373944E+02  1.71037281E+01 -6.93928098E-01  7.13211399E+00
  9    9    9      Cl   17  --   1.51465055E+02  1.70076728E+01 -9.35513840E-01  7.12533351E+00
  10   10   10     Cl   17  --   1.49510137E+02  1.71384258E+01 -8.39145869E-01  7.11801243E+00
  11   11   11     Cl   17  --   1.48952300E+02  1.76333316E+01 -7.10138045E-01  7.11107358E+00
  12   12   12     Cl   17  --   1.51401939E+02  1.71475888E+01 -8.14909257E-01  7.14024604E+00
  13   13   13     Cl   17  --   1.51464411E+02  1.68500085E+01 -9.44564584E-01  7.12956846E+00
  14   14   14     Cl   17  --   1.48281767E+02  1.71818574E+01 -7.15388235E-01  7.10962350E+00
  15   15   15     Cl   17  --   1.51676454E+02  1.71288215E+01 -9.45660439E-01  7.12704700E+00
  16   16   16     Cl   17  --   1.50366890E+02  1.81237299E+01 -8.44606057E-01  7.12216162E+00
  17   17   17     Cl   17  --   1.51088137E+02  1.70885569E+01 -6.85122758E-01  7.12633668E+00
  18   18   18     Cl   17  --   1.51471789E+02  1.69676362E+01 -9.48082252E-01  7.12832832E+00
  19   19   19     Cl   17  --   1.51622124E+02  1.67987664E+01 -5.01930203E-01  7.15963211E+00
  20   20   20     Cl   17  --   1.49778988E+02  1.67747092E+01 -7.17685937E-01  7.11643641E+00
  21   21   21     Cl   17  --   1.52607384E+02  1.69370674E+01 -4.98306419E-01  7.16090222E+00
  22   22   22     Cl   17  --   1.52525616E+02  1.68548927E+01 -4.43697852E-01  7.15545772E+00
  23   23   23     Cl   17  --   1.53708019E+02  1.69285061E+01 -6.67095320E-01  7.15235929E+00
  24   24   24     Cl   17  --   1.50138348E+02  1.69259943E+01 -5.83711111E-01  7.13188931E+00
  25   25   25     Cl   17  --   1.54992453E+02  1.68059289E+01 -4.71783906E-01  7.17402049E+00
  26   26   26     Cl   17  --   1.52746291E+02  1.68291621E+01 -6.04667492E-01  7.17439486E+00
  27   27   27     Cl   17  --   1.52853003E+02  1.68620208E+01 -3.47904507E-01  7.16881191E+00
  28   28   28     Cl   17  --   1.49882943E+02  1.67817682E+01 -5.79937464E-01  7.12953836E+00
  29   29   29     Cl   17  --   1.49277284E+02  1.69604966E+01 -8.27309557E-01  7.11906021E+00
  30   30   30     Cl   17  --   1.47401978E+02  1.68171338E+01 -6.09619528E-01  7.10526066E+00
  31   31   31     Cl   17  --   1.52095877E+02  1.68800299E+01 -5.00853732E-01  7.15654162E+00
  32   32   32     Cl   17  --   1.50285906E+02  1.77352098E+01 -6.94104723E-01  7.13099967E+00
  33   33   33     Cl   17  --   1.54211272E+02  1.72156895E+01 -4.79146283E-01  7.17683641E+00
  34   34   34     Cl   17  --   1.49648481E+02  1.70915952E+01 -5.14225006E-01  7.16122678E+00
  35   35   35     Cl   17  --   1.50140621E+02  1.74625911E+01 -7.01243638E-01  7.13989385E+00
  36   36   36     Cl   17  --   1.50416326E+02  1.69107643E+01 -5.91663958E-01  7.13016447E+00
  37   37   37     Mn   25  --   1.47133070E+02  2.56516857E+01  2.26294356E+00  1.47873205E+01
  38   38   38     Mn   25  --   1.46338733E+02  2.41469796E+01  2.25123407E+00  1.47888203E+01
  39   39   39     Mn   25  --   1.46655195E+02  2.53508154E+01  2.23461139E+00  1.47833424E+01
  40   40   40     Mn   25  --   1.48123588E+02  2.40568949E+01  2.28324792E+00  1.47866649E+01
  41   41   41     Ni   28  --   1.17589216E+02  2.73561281E+01  1.53628109E+00  1.78534809E+01
  42   42   42     Ni   28  --   1.17367162E+02  2.75342515E+01  1.49686893E+00  1.78387700E+01
  43   43   43     Ni   28  --   1.17676904E+02  2.68205417E+01  1.53036796E+00  1.78499597E+01
  44   44   44     Ni   28  --   1.16683142E+02  2.86601139E+01  1.50776033E+00  1.78548153E+01
  45   45   45     Cu   29  --   1.07925574E+02  2.79157050E+01  7.50975503E-01  1.86320307E+01
  46   46   46     Cu   29  --   1.07222162E+02  2.78917611E+01  7.07938210E-01  1.86370212E+01
  47   47   47     Cu   29  --   1.09041656E+02  2.85588740E+01  7.37124608E-01  1.86407547E+01
  48   48   48     Cu   29  --   1.07898191E+02  2.85709454E+01  7.34916758E-01  1.86369963E+01
  49   49   49     Zn   30  --   1.15593325E+02  3.07713491E+01  1.24544972E+00  1.16693446E+01
  50   50   50     Zn   30  --   1.15363698E+02  2.88333598E+01  1.24520760E+00  1.16661383E+01
  51   51   51     Zn   30  --   1.14566555E+02  2.93202690E+01  1.23546199E+00  1.16702814E+01
  52   52   52     Zn   30  --   1.14995648E+02  2.99372930E+01  1.24052482E+00  1.16745759E+01
  53   53   53     Zn   30  --   1.16344993E+02  2.86900324E+01  1.28708188E+00  1.16853765E+01
  54   54   54     Zn   30  --   1.16649181E+02  3.09465366E+01  1.27390457E+00  1.16758778E+01
------------------------------------------------------------------------------------------------
  Sum                            7.61694034E+03  1.11487737E+03 -6.81022350E-10  5.31999997E+02
```

critic2 took 19.1 s, reading the grids included, with 16 threads (AMD EPYC).

| Element | Valence | Mean N | Hirshfeld charge (e) | Bader charge (e) |
| --- | --- | --- | --- | --- |
| Mn | 15 | 14.787 | +0.213 | +1.439 |
| Zn | 12 | 11.674 | +0.326 | +1.209 |
| Cu | 19 | 18.637 | +0.363 | +1.066 |
| Ni | 18 | 17.849 | +0.151 | +1.174 |
| Cl | 7 | 7.135 | -0.135 | -0.610 |

The nominal charges are oxidation states that were assumed with the composition, and not calculated, so they need not be this structure's. Against them the mean Bader charges are Mn +1.44 for +2 (72%), Zn +1.21 for +2 (60%), Cu +1.07 for +2 (53%), Ni +1.17 for +2 (59%) and Cl -0.61 for -1 (61%).

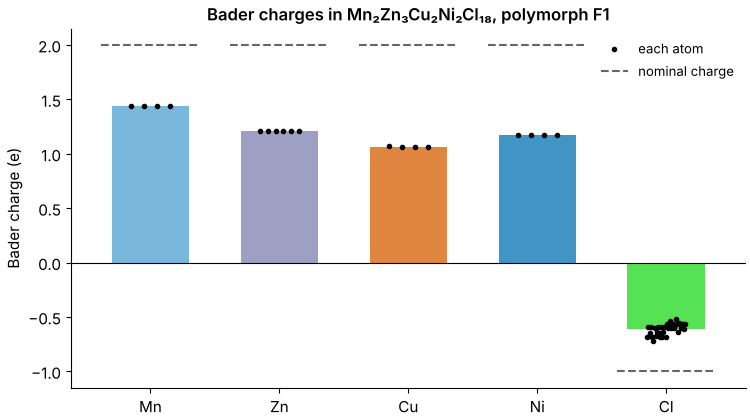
Ordering F1-1 (P1). The Bader charge of each atom (dots) and each element's mean (bars), with the assumed nominal charges (dashed).

Neighbours are pairs with no third atom in the sphere that they span, and within 1.2 times either atom's nearest distance, with each distance scaled by the two covalent radii. A contact with under a fifth of the density of the densest one between the same elements is left out, as is one whose line dips twice. Along each pair's straight line the density of all electrons was interpolated, and its least value found. That lies close to the bond critical point of an unbent bond. It is low where closed shells touch, and higher where electrons are shared. Its place divides the distance into two radii.

| Pair | Distance (Å) | In the cell | Least density (e/Å³) | First radius (Å) | Second radius (Å) |
| --- | --- | --- | --- | --- | --- |
| Cu3–Cl25 | 2.269 | 1 | 0.489 | 1.00 | 1.27 |
| Cu3–Cl27 | 2.271 | 1 | 0.490 | 1.00 | 1.27 |
| Cu4–Cl33 | 2.276 | 1 | 0.483 | 1.00 | 1.27 |
| Cu2–Cl19 | 2.277 | 1 | 0.482 | 1.00 | 1.28 |
| Cu4–Cl31 | 2.277 | 1 | 0.483 | 1.00 | 1.28 |
| Cu2–Cl21 | 2.281 | 1 | 0.479 | 1.00 | 1.28 |
| Cu1–Cl27 | 2.287 | 1 | 0.475 | 1.01 | 1.28 |
| Cu2–Cl34 | 2.297 | 1 | 0.464 | 1.01 | 1.29 |
| Cu1–Cl35 | 2.320 | 1 | 0.436 | 1.02 | 1.30 |
| Cu1–Cl22 | 2.322 | 1 | 0.438 | 1.02 | 1.30 |
| Cu3–Cl22 | 2.326 | 1 | 0.434 | 1.02 | 1.30 |
| Cu3–Cl36 | 2.328 | 1 | 0.432 | 1.02 | 1.30 |
| Cu4–Cl24 | 2.333 | 1 | 0.426 | 1.03 | 1.31 |
| Cu1–Cl20 | 2.335 | 1 | 0.424 | 1.03 | 1.31 |
| Cu4–Cl28 | 2.335 | 1 | 0.425 | 1.03 | 1.31 |
| Cu2–Cl30 | 2.338 | 1 | 0.421 | 1.03 | 1.31 |
| Cu2–Cl31 | 2.691 | 1 | 0.205 | 1.21 | 1.48 |
| Cu1–Cl26 | 2.694 | 1 | 0.205 | 1.21 | 1.48 |
| Cu1–Cl34 | 2.695 | 1 | 0.205 | 1.21 | 1.48 |
| Cu4–Cl21 | 2.707 | 1 | 0.200 | 1.22 | 1.49 |
| Cu3–Cl19 | 2.723 | 1 | 0.193 | 1.23 | 1.50 |
| Ni3–Cl19 | 2.350 | 1 | 0.402 | 1.03 | 1.32 |
| Ni4–Cl21 | 2.356 | 1 | 0.397 | 1.04 | 1.32 |
| Ni4–Cl34 | 2.356 | 1 | 0.396 | 1.04 | 1.32 |
| Ni1–Cl31 | 2.357 | 1 | 0.397 | 1.04 | 1.32 |
| Ni1–Cl8 | 2.387 | 1 | 0.367 | 1.05 | 1.34 |
| Ni2–Cl11 | 2.388 | 1 | 0.368 | 1.05 | 1.34 |
| Ni3–Cl14 | 2.390 | 1 | 0.365 | 1.05 | 1.34 |
| Ni4–Cl32 | 2.395 | 1 | 0.360 | 1.05 | 1.34 |
| Ni1–Cl5 | 2.400 | 1 | 0.357 | 1.06 | 1.34 |
| Ni3–Cl11 | 2.401 | 1 | 0.356 | 1.06 | 1.34 |
| Ni4–Cl29 | 2.402 | 1 | 0.353 | 1.06 | 1.35 |
| Ni1–Cl24 | 2.403 | 1 | 0.355 | 1.06 | 1.35 |
| Ni2–Cl14 | 2.403 | 1 | 0.355 | 1.06 | 1.35 |
| Ni3–Cl30 | 2.409 | 1 | 0.350 | 1.06 | 1.35 |
| Ni2–Cl10 | 2.413 | 1 | 0.346 | 1.06 | 1.35 |
| Ni2–Cl16 | 2.415 | 1 | 0.345 | 1.06 | 1.35 |
| Ni2–Cl3 | 2.417 | 1 | 0.342 | 1.06 | 1.35 |
| Ni2–Cl2 | 2.418 | 1 | 0.343 | 1.06 | 1.35 |
| Ni3–Cl5 | 2.425 | 1 | 0.338 | 1.07 | 1.36 |
| Ni1–Cl17 | 2.429 | 1 | 0.334 | 1.07 | 1.36 |
| Ni1–Cl30 | 2.438 | 1 | 0.328 | 1.07 | 1.37 |
| Ni3–Cl36 | 2.438 | 1 | 0.327 | 1.07 | 1.37 |
| Ni4–Cl28 | 2.442 | 1 | 0.324 | 1.07 | 1.37 |
| Ni4–Cl20 | 2.451 | 1 | 0.316 | 1.08 | 1.37 |
| Zn5–Cl26 | 2.358 | 1 | 0.419 | 1.06 | 1.30 |
| Zn5–Cl33 | 2.368 | 1 | 0.411 | 1.07 | 1.30 |
| Zn6–Cl25 | 2.376 | 1 | 0.405 | 1.07 | 1.31 |
| Zn4–Cl26 | 2.384 | 1 | 0.397 | 1.07 | 1.31 |
| Zn6–Cl2 | 2.428 | 1 | 0.361 | 1.09 | 1.34 |
| Zn1–Cl17 | 2.430 | 1 | 0.359 | 1.09 | 1.34 |
| Zn2–Cl5 | 2.432 | 1 | 0.358 | 1.09 | 1.34 |
| Zn4–Cl6 | 2.438 | 1 | 0.351 | 1.10 | 1.34 |
| Zn6–Cl17 | 2.442 | 1 | 0.350 | 1.10 | 1.34 |
| Zn1–Cl9 | 2.451 | 1 | 0.342 | 1.10 | 1.35 |
| Zn3–Cl32 | 2.452 | 1 | 0.343 | 1.10 | 1.35 |
| Zn3–Cl12 | 2.452 | 1 | 0.342 | 1.10 | 1.35 |
| Zn3–Cl23 | 2.453 | 1 | 0.342 | 1.10 | 1.35 |
| Zn3–Cl29 | 2.454 | 1 | 0.341 | 1.10 | 1.35 |
| Zn4–Cl12 | 2.454 | 1 | 0.339 | 1.10 | 1.35 |
| Zn2–Cl10 | 2.456 | 1 | 0.339 | 1.11 | 1.35 |
| Zn5–Cl32 | 2.459 | 1 | 0.336 | 1.11 | 1.35 |
| Zn5–Cl23 | 2.459 | 1 | 0.337 | 1.11 | 1.35 |
| Zn4–Cl23 | 2.460 | 1 | 0.337 | 1.11 | 1.35 |
| Zn1–Cl4 | 2.461 | 1 | 0.335 | 1.11 | 1.35 |
| Zn2–Cl8 | 2.461 | 1 | 0.336 | 1.11 | 1.35 |
| Zn2–Cl15 | 2.464 | 1 | 0.332 | 1.11 | 1.36 |
| Zn1–Cl16 | 2.470 | 1 | 0.329 | 1.11 | 1.36 |
| Zn2–Cl4 | 2.470 | 1 | 0.329 | 1.11 | 1.36 |
| Zn3–Cl18 | 2.470 | 1 | 0.328 | 1.11 | 1.36 |
| Zn5–Cl28 | 2.470 | 1 | 0.330 | 1.11 | 1.36 |
| Zn3–Cl1 | 2.471 | 1 | 0.327 | 1.11 | 1.36 |
| Zn1–Cl2 | 2.472 | 1 | 0.329 | 1.11 | 1.36 |
| Zn2–Cl14 | 2.478 | 1 | 0.325 | 1.12 | 1.36 |
| Zn1–Cl8 | 2.479 | 1 | 0.324 | 1.12 | 1.36 |
| Zn6–Cl11 | 2.479 | 1 | 0.323 | 1.12 | 1.36 |
| Zn4–Cl13 | 2.483 | 1 | 0.319 | 1.12 | 1.37 |
| Zn6–Cl36 | 2.500 | 1 | 0.309 | 1.12 | 1.38 |
| Zn6–Cl24 | 2.529 | 1 | 0.291 | 1.14 | 1.39 |
| Zn4–Cl35 | 2.539 | 1 | 0.284 | 1.14 | 1.40 |
| Zn5–Cl22 | 2.654 | 1 | 0.223 | 1.19 | 1.46 |
| Mn4–Cl18 | 2.503 | 1 | 0.318 | 1.13 | 1.38 |
| Mn4–Cl35 | 2.508 | 1 | 0.315 | 1.13 | 1.38 |
| Mn3–Cl3 | 2.510 | 1 | 0.314 | 1.13 | 1.38 |
| Mn3–Cl15 | 2.510 | 1 | 0.313 | 1.13 | 1.38 |
| Mn3–Cl13 | 2.510 | 1 | 0.314 | 1.13 | 1.38 |
| Mn2–Cl9 | 2.511 | 1 | 0.313 | 1.13 | 1.38 |
| Mn1–Cl3 | 2.513 | 1 | 0.312 | 1.13 | 1.38 |
| Mn1–Cl13 | 2.513 | 1 | 0.312 | 1.13 | 1.38 |
| Mn1–Cl1 | 2.516 | 1 | 0.310 | 1.13 | 1.38 |
| Mn2–Cl4 | 2.516 | 1 | 0.311 | 1.13 | 1.38 |
| Mn4–Cl7 | 2.516 | 1 | 0.309 | 1.13 | 1.38 |
| Mn2–Cl1 | 2.517 | 1 | 0.309 | 1.13 | 1.38 |
| Mn2–Cl7 | 2.517 | 1 | 0.308 | 1.13 | 1.38 |
| Mn4–Cl20 | 2.517 | 1 | 0.310 | 1.13 | 1.38 |
| Mn1–Cl9 | 2.520 | 1 | 0.307 | 1.13 | 1.39 |
| Mn2–Cl15 | 2.520 | 1 | 0.307 | 1.13 | 1.39 |
| Mn1–Cl16 | 2.523 | 1 | 0.306 | 1.14 | 1.39 |
| Mn3–Cl10 | 2.523 | 1 | 0.307 | 1.14 | 1.39 |
| Mn2–Cl18 | 2.526 | 1 | 0.303 | 1.14 | 1.39 |
| Mn4–Cl29 | 2.527 | 1 | 0.303 | 1.14 | 1.39 |
| Mn3–Cl7 | 2.528 | 1 | 0.302 | 1.14 | 1.39 |
| Mn1–Cl12 | 2.531 | 1 | 0.301 | 1.14 | 1.39 |
| Mn3–Cl6 | 2.533 | 1 | 0.299 | 1.14 | 1.39 |
| Mn4–Cl6 | 2.542 | 1 | 0.293 | 1.14 | 1.40 |

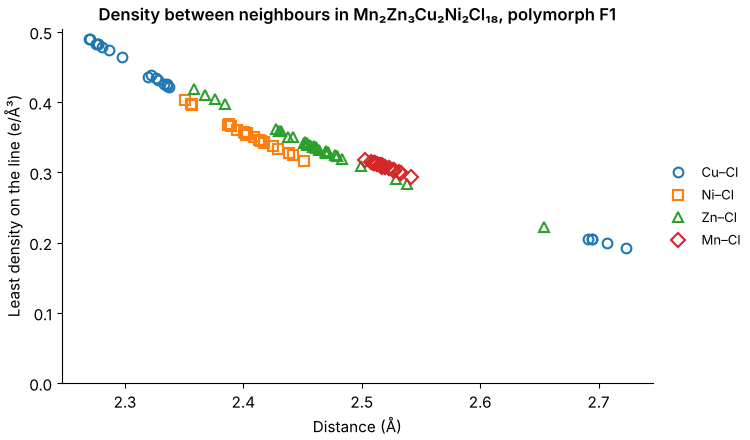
Ordering F1-1 (P1). The least electron density on the straight line between each pair of neighbours, against their distance.

This is the density in e/Å³ along the densest contact of each pair of elements, against the share of the way from the first atom to the second.

| Share | Cu–Cl, 2.27 Å | Ni–Cl, 2.35 Å | Zn–Cl, 2.36 Å | Mn–Cl, 2.50 Å |
| --- | --- | --- | --- | --- |
| 0.15 | 26.4 | 21.8 | 28.1 | 16.2 |
| 0.20 | 10.6 | 8.83 | 10.1 | 7.63 |
| 0.25 | 3.98 | 3.29 | 3.61 | 3.13 |
| 0.30 | 1.63 | 1.32 | 1.45 | 1.31 |
| 0.35 | 0.814 | 0.651 | 0.716 | 0.615 |
| 0.40 | 0.542 | 0.437 | 0.472 | 0.373 |
| 0.45 | 0.49 | 0.405 | 0.419 | 0.318 |
| 0.50 | 0.552 | 0.469 | 0.466 | 0.357 |
| 0.55 | 0.696 | 0.607 | 0.595 | 0.467 |
| 0.60 | 0.922 | 0.827 | 0.808 | 0.659 |
| 0.65 | 1.24 | 1.14 | 1.11 | 0.952 |
| 0.70 | 1.62 | 1.54 | 1.51 | 1.35 |
| 0.75 | 2 | 1.95 | 1.92 | 1.8 |
| 0.80 | 2.73 | 2.55 | 2.51 | 2.29 |
| 0.85 | 8.33 | 7.06 | 6.95 | 5.28 |

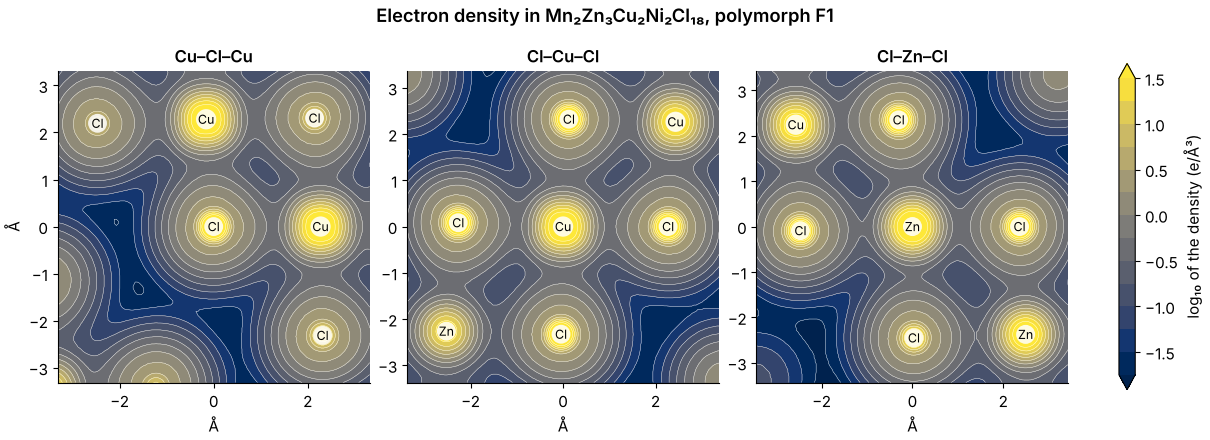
Ordering F1-1 (P1). The density of all electrons in planes through Cu–Cl–Cu, Cl–Cu–Cl and Cl–Zn–Cl, with contours a quarter of a decade apart. Atoms within 0.35 Å of a plane are labelled.

The electron localisation function, ELF, is near 1 where electrons pair, 0.5 in a uniform gas, and near 0 between closed shells. It was found from the smooth valence orbitals, as the mean of the two spins', on a grid of 42×56×112 points, so it is only qualitative near a nucleus, and means nothing inside the cores. These are its values along the same lines.

| Share | Cu–Cl | Ni–Cl | Zn–Cl | Mn–Cl |
| --- | --- | --- | --- | --- |
| 0.25 | 0.32 | 0.26 | 0.09 | 0.63 |
| 0.30 | 0.19 | 0.15 | 0.15 | 0.39 |
| 0.35 | 0.11 | 0.09 | 0.17 | 0.16 |
| 0.40 | 0.11 | 0.09 | 0.15 | 0.10 |
| 0.45 | 0.26 | 0.22 | 0.23 | 0.22 |
| 0.50 | 0.52 | 0.50 | 0.46 | 0.45 |
| 0.55 | 0.74 | 0.74 | 0.71 | 0.67 |
| 0.60 | 0.85 | 0.85 | 0.83 | 0.81 |
| 0.65 | 0.87 | 0.88 | 0.87 | 0.87 |
| 0.70 | 0.86 | 0.88 | 0.87 | 0.88 |
| 0.75 | 0.82 | 0.84 | 0.83 | 0.85 |

| Pair | Mean ELF where the density is least |
| --- | --- |
| Cu–Cl | 0.17 |
| Ni–Cl | 0.17 |
| Zn–Cl | 0.19 |
| Mn–Cl | 0.21 |

Its maxima above 0.6 that lie over 0.45 Å from every nucleus mark bonding pairs, lone pairs, or the closed outer shell of an anion or a cation. One this close to a heavy atom can lie inside its core. In a void with almost no density the function is unreliable. Those over 0.5 Å beyond the nearest atom's covalent radius aren't listed. This is the highest beside each site.

| Nearest site | ELF | Fractional position | Distance (Å) | Next nearest | Its distance (Å) |
| --- | --- | --- | --- | --- | --- |
| Cl30 | 0.91 | 0.381 0.036 0.946 | 0.82 | Cu2 | 2.88 |
| Cl28 | 0.91 | 0.619 0.964 0.723 | 0.77 | Cu4 | 2.82 |
| Cl22 | 0.91 | 0.262 0.607 0.723 | 0.78 | Cu1 | 2.72 |
| Cl5 | 0.91 | 0.905 0.286 0.054 | 0.77 | Zn2 | 2.87 |
| Cl36 | 0.91 | 0.690 0.357 0.938 | 0.74 | Cu3 | 2.73 |
| Cl27 | 0.91 | 0.619 0.268 0.768 | 0.77 | Cu1 | 2.65 |
| Cl34 | 0.91 | 0.905 0.268 0.732 | 0.76 | Cu2 | 2.72 |
| Cl24 | 0.91 | 0.048 0.696 0.946 | 0.82 | Cu4 | 2.87 |
| Cl11 | 0.91 | 0.238 0.625 0.054 | 0.79 | Ni2 | 2.90 |
| Cl2 | 0.91 | 0.881 0.536 0.107 | 0.76 | Ni2 | 2.89 |
| Cl20 | 0.91 | 0.429 0.071 0.634 | 0.74 | Cu1 | 2.68 |
| Cl32 | 0.91 | 0.119 0.732 0.616 | 0.78 | Ni4 | 2.90 |
| Cl14 | 0.91 | 0.571 0.214 0.107 | 0.83 | Ni2 | 2.90 |
| Cl35 | 0.91 | 0.143 0.482 0.571 | 0.74 | Cu1 | 2.70 |
| Cl17 | 0.91 | 0.571 0.964 0.054 | 0.81 | Zn1 | 2.93 |
| Cl19 | 0.91 | 0.024 0.411 0.893 | 0.82 | Cu2 | 2.70 |
| Cl31 | 0.91 | 0.690 0.071 0.893 | 0.80 | Cu4 | 2.71 |
| Cl29 | 0.91 | 0.762 0.125 0.562 | 0.78 | Ni4 | 2.90 |
| Cl16 | 0.91 | 0.405 0.786 0.214 | 0.79 | Ni2 | 2.90 |
| Cl21 | 0.91 | 0.286 0.929 0.777 | 0.74 | Cu2 | 2.68 |
| Cl25 | 0.91 | 0.357 0.732 0.893 | 0.80 | Cu3 | 2.65 |
| Cl33 | 0.91 | 0.952 0.571 0.786 | 0.77 | Cu4 | 2.76 |
| Cl10 | 0.91 | 0.095 0.464 0.205 | 0.75 | Ni2 | 2.79 |
| Cl8 | 0.91 | 0.238 0.893 0.107 | 0.76 | Zn2 | 2.81 |
| Cl23 | 0.91 | 0.452 0.804 0.562 | 0.78 | Zn3 | 2.94 |
| Cl4 | 0.91 | 0.738 0.125 0.214 | 0.80 | Zn1 | 2.94 |
| Cl26 | 0.91 | 0.810 0.411 0.607 | 0.78 | Zn5 | 2.75 |
| Cl3 | 0.91 | 0.738 0.375 0.268 | 0.74 | Ni2 | 2.88 |
| Cl6 | 0.91 | 0.595 0.214 0.455 | 0.77 | Zn4 | 2.87 |
| Cl12 | 0.91 | 0.929 0.554 0.455 | 0.73 | Zn4 | 2.85 |
| Cl15 | 0.91 | 0.405 0.036 0.268 | 0.77 | Zn2 | 2.90 |
| Cl1 | 0.91 | 0.595 0.964 0.393 | 0.75 | Zn3 | 2.95 |
| Cl13 | 0.91 | 0.262 0.625 0.402 | 0.78 | Zn4 | 2.91 |
| Cl18 | 0.91 | 0.262 0.875 0.446 | 0.81 | Cl13 | 2.95 |
| Cl9 | 0.91 | 0.071 0.696 0.268 | 0.81 | Cl10 | 2.89 |
| Cl7 | 0.91 | 0.929 0.304 0.384 | 0.76 | Mn3 | 2.97 |
| Mn3 | 0.72 | 0.310 0.357 0.312 | 0.45 | Cl10 | 2.07 |
| Mn1 | 0.72 | 0.619 0.661 0.348 | 0.46 | Cl13 | 2.07 |
| Mn2 | 0.72 | 0.000 0.054 0.339 | 0.48 | Cl7 | 2.05 |
| Mn4 | 0.72 | 0.167 0.196 0.482 | 0.46 | Cl7 | 2.08 |

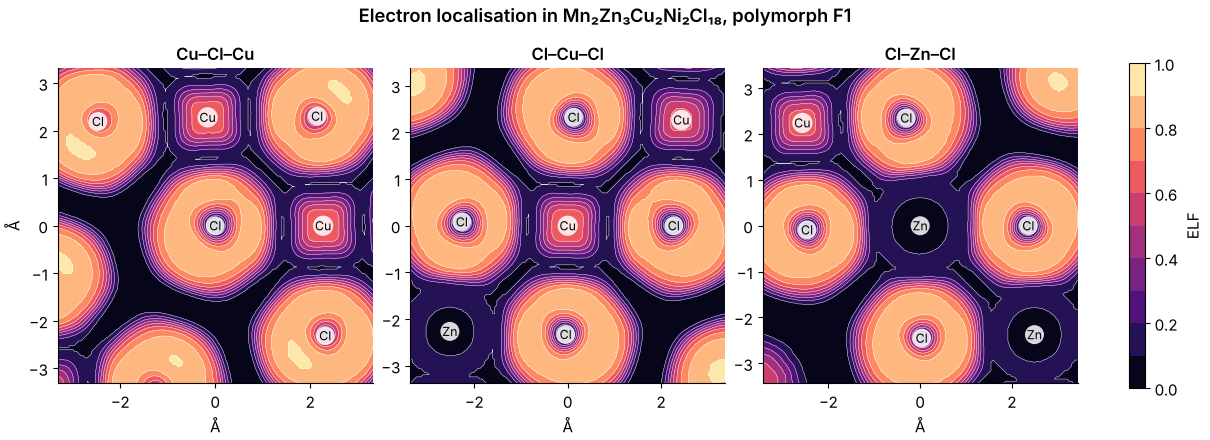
Ordering F1-1 (P1). The electron localisation function of the valence electrons in planes through Cu–Cl–Cu, Cl–Cu–Cl and Cl–Zn–Cl. Atoms within 0.35 Å of a plane are labelled, and values inside their cores mean nothing. Any specks or ragged edges where the density is low are numerical noise.

VASP averages an electron's electrostatic energy in the smooth density over a small sphere round each nucleus. Between atoms of one element, a lower energy tends to bind the core electrons more tightly. It isn't a core level, which also feels exchange and correlation, and the true shape of the atom's own shells inside its sphere. So calculated core levels can split by more or less. These are VASP's values in eV, with the atoms in order of atomic number.

```
 average (electrostatic) potential at core
       1-150.4025       2-150.4713       3-150.4140       4-150.4119       5-150.4262
       6-150.3993       7-150.3950       8-150.4376       9-150.4268      10-150.4206
      11-150.4065      12-150.4089      13-150.3944      14-150.4411      15-150.4189
      16-150.4148      17-150.4563      18-150.3909      19-150.2075      20-150.5351
      21-150.1850      22-150.6049      23-150.4073      24-150.5019      25-150.3035
      26-150.1805      27-150.4441      28-150.4719      29-150.3949      30-150.5596
      31-150.2469      32-150.3777      33-150.2462      34-150.1674      35-150.5598
      36-150.5110      37 -95.5231      38 -95.5253      39 -95.5232      40 -95.5226
      41 -91.0172      42 -91.1086      43 -90.9923      44 -90.9501      45 -99.9672
      46 -99.7533      47 -99.8703      48 -99.8380      49 -70.4211      50 -70.4015
      51 -70.4076      52 -70.3957      53 -70.2849      54 -70.3415
```

| Site | Energy at the core (eV) | Below the element's mean (eV) | Madelung potential of the Bader charges (V) | Of the nominal charges (V) |
| --- | --- | --- | --- | --- |
| Mn1 | -95.523 | 0.00 | -10.21 | -14.82 |
| Mn2 | -95.525 | 0.00 | -10.14 | -14.80 |
| Mn3 | -95.523 | 0.00 | -10.18 | -14.85 |
| Mn4 | -95.523 | 0.00 | -10.35 | -15.00 |
| Zn1 | -70.421 | +0.05 | -9.39 | -15.55 |
| Zn2 | -70.401 | +0.03 | -9.43 | -15.60 |
| Zn3 | -70.408 | +0.03 | -9.31 | -15.47 |
| Zn4 | -70.396 | +0.02 | -9.33 | -15.48 |
| Zn5 | -70.285 | -0.09 | -9.61 | -15.73 |
| Zn6 | -70.341 | -0.03 | -9.62 | -15.75 |
| Cu1 | -99.967 | +0.11 | -8.92 | -16.10 |
| Cu2 | -99.753 | -0.10 | -9.05 | -16.09 |
| Cu3 | -99.870 | +0.01 | -9.00 | -16.15 |
| Cu4 | -99.838 | -0.02 | -9.03 | -16.09 |
| Ni1 | -91.017 | 0.00 | -9.69 | -16.20 |
| Ni2 | -91.109 | +0.09 | -9.55 | -16.13 |
| Ni3 | -90.992 | -0.02 | -9.75 | -16.31 |
| Ni4 | -90.950 | -0.07 | -9.73 | -16.30 |
| Cl1 | -150.403 | 0.00 | +7.65 | +10.64 |
| Cl2 | -150.471 | +0.07 | +6.22 | +10.53 |
| Cl3 | -150.414 | +0.01 | +7.51 | +10.63 |
| Cl4 | -150.412 | +0.01 | +7.01 | +10.59 |
| Cl5 | -150.426 | +0.03 | +6.09 | +10.54 |
| Cl6 | -150.399 | 0.00 | +7.60 | +10.61 |
| Cl7 | -150.395 | -0.01 | +8.16 | +10.58 |
| Cl8 | -150.438 | +0.04 | +6.28 | +10.57 |
| Cl9 | -150.427 | +0.03 | +7.56 | +10.59 |
| Cl10 | -150.421 | +0.02 | +6.91 | +10.60 |
| Cl11 | -150.406 | +0.01 | +6.13 | +10.54 |
| Cl12 | -150.409 | +0.01 | +7.09 | +10.71 |
| Cl13 | -150.394 | -0.01 | +7.59 | +10.56 |
| Cl14 | -150.441 | +0.04 | +6.18 | +10.57 |
| Cl15 | -150.419 | +0.02 | +7.61 | +10.61 |
| Cl16 | -150.415 | +0.01 | +6.97 | +10.64 |
| Cl17 | -150.456 | +0.06 | +6.21 | +10.56 |
| Cl18 | -150.391 | -0.01 | +7.57 | +10.51 |
| Cl19 | -150.208 | -0.19 | +5.43 | +10.42 |
| Cl20 | -150.535 | +0.13 | +6.38 | +10.59 |
| Cl21 | -150.185 | -0.22 | +5.37 | +10.33 |
| Cl22 | -150.605 | +0.20 | +5.43 | +10.67 |
| Cl23 | -150.407 | +0.01 | +6.30 | +10.46 |
| Cl24 | -150.502 | +0.10 | +5.80 | +10.69 |
| Cl25 | -150.304 | -0.10 | +5.48 | +10.35 |
| Cl26 | -150.180 | -0.22 | +6.09 | +10.40 |
| Cl27 | -150.444 | +0.04 | +5.04 | +10.48 |
| Cl28 | -150.472 | +0.07 | +5.72 | +10.59 |
| Cl29 | -150.395 | -0.01 | +6.84 | +10.55 |
| Cl30 | -150.560 | +0.16 | +5.77 | +10.82 |
| Cl31 | -150.247 | -0.15 | +5.43 | +10.43 |
| Cl32 | -150.378 | -0.02 | +6.25 | +10.53 |
| Cl33 | -150.246 | -0.15 | +5.49 | +10.37 |
| Cl34 | -150.167 | -0.23 | +5.46 | +10.41 |
| Cl35 | -150.560 | +0.16 | +6.62 | +10.74 |
| Cl36 | -150.511 | +0.11 | +5.77 | +10.62 |

The Madelung potentials are Ewald sums over point charges at the other nuclei. A higher one binds electrons more tightly, but it leaves out the atom's own charge and the shapes of its neighbours, so it need not follow small shifts. Their energy, E = ½ Σ qV, is -3.27 eV per atom with the Bader charges and -8.75 with the nominal ones.

### Means over the orderings

The weights are scaled to add to one: 0.600, 0.211 and 0.189. The spread is the weighted standard deviation.

| Element | Bader charge (e) | Spread between orderings (e) | Volume (Å³) |
| --- | --- | --- | --- |
| Mn | +1.439 | 0.000 | 10.87 |
| Zn | +1.210 | 0.001 | 10.26 |
| Cu | +1.068 | 0.002 | 10.33 |
| Ni | +1.173 | 0.000 | 9.89 |
| Cl | -0.611 | 0.000 | 26.20 |

| Pair | Distance (Å) | Least density (e/Å³) | Orderings that have it |
| --- | --- | --- | --- |
| Cu–Cl | 2.396 | 0.395 | F1-589 (P1), F1-1054 (P1) and F1-1 (P1) |
| Ni–Cl | 2.404 | 0.355 | F1-589 (P1), F1-1054 (P1) and F1-1 (P1) |
| Zn–Cl | 2.459 | 0.338 | F1-589 (P1), F1-1054 (P1) and F1-1 (P1) |
| Mn–Cl | 2.516 | 0.311 | F1-589 (P1), F1-1054 (P1) and F1-1 (P1) |

## Thermal expansion and heat capacity of polymorph F1

The phonons here are calculated in the learned interatomic potential that was used for the structure search.

A harmonic crystal doesn't expand. A real one does because its frequencies change with strain, so that straining it can lower the phonons' free energy at the cost of some elastic energy. Two routes are taken. The first expands to first order about the static structure, which gives every direction. The second finds the least of the free energy over several volumes, which also gives the bulk modulus against temperature, but it keeps the static shape of the cell at each volume. Neither includes the change of frequency that the phonons' own amplitudes bring.

Polymorph F1 is an ensemble of orderings. The values are for ordering F1-589 (P1, 54 atoms), ordering F1-1054 (P1, 54 atoms) and ordering F1-1 (P1, 54 atoms), which stand for 53%, 19% and 17% of its weight at 300 K, each for itself and for any uncalculated orderings that are assigned to it. Its values are their averages with those weights, scaled to add up to one, at every temperature, and a spread is their weighted standard deviation. Each is a periodic ordering, so disorder within a crystal isn't included.

### Ordering F1-589

The ordering (P1, 54 atoms) was taken from DFT and relaxed again in the learned potential, since phonons need a structure at rest in the forces that are used. Its volume went from 20.887 to 20.968 Å³ per atom, a change of 0.4%, and the furthest that an atom moved within the cell was 0.026 Å. The conventional cell is then a = 6.826, b = 9.121 and c = 18.320 Å, with α = 90.7°, β = 91.5° and γ = 96.7°.

The force constants come from moving each of the 54 atoms of the primitive cell by ±0.02 Å along three axes, in a supercell of 324 atoms whose shortest repeat is 20.2 Å. On a mesh of 10×8×4 wave vectors, which avoids Γ, the frequencies reach 9.83 THz and average 5.34 THz. The lowest is 0.20 THz, so none is imaginary.

The mesh's modes are spread as follows, per atom of the crystal. Each mode is divided among the elements by their shares of its kinetic energy.

| Frequency (THz) | All | Cl | Zn | Ni | Mn | Cu |
| --- | --- | --- | --- | --- | --- | --- |
| 0.00 to 0.33 | 0.0009 | 0.0005 | 0.0002 | 0.0001 | 0.0001 | 0.0001 |
| 0.33 to 0.66 | 0.0080 | 0.0042 | 0.0013 | 0.0008 | 0.0008 | 0.0009 |
| 0.66 to 0.98 | 0.0208 | 0.0109 | 0.0037 | 0.0020 | 0.0020 | 0.0023 |
| 0.98 to 1.31 | 0.0387 | 0.0196 | 0.0077 | 0.0034 | 0.0039 | 0.0041 |
| 1.31 to 1.64 | 0.0716 | 0.0337 | 0.0171 | 0.0052 | 0.0081 | 0.0076 |
| 1.64 to 1.97 | 0.0966 | 0.0354 | 0.0365 | 0.0046 | 0.0102 | 0.0100 |
| 1.97 to 2.29 | 0.1227 | 0.0379 | 0.0339 | 0.0059 | 0.0242 | 0.0208 |
| 2.29 to 2.62 | 0.0767 | 0.0250 | 0.0155 | 0.0077 | 0.0072 | 0.0213 |
| 2.62 to 2.95 | 0.1191 | 0.0397 | 0.0276 | 0.0189 | 0.0126 | 0.0204 |
| 2.95 to 3.28 | 0.0839 | 0.0303 | 0.0193 | 0.0098 | 0.0094 | 0.0151 |
| 3.28 to 3.61 | 0.1038 | 0.0454 | 0.0204 | 0.0110 | 0.0110 | 0.0160 |
| 3.61 to 3.93 | 0.1220 | 0.0745 | 0.0192 | 0.0080 | 0.0127 | 0.0076 |
| 3.93 to 4.26 | 0.1539 | 0.1044 | 0.0206 | 0.0095 | 0.0142 | 0.0052 |
| 4.26 to 4.59 | 0.1400 | 0.1003 | 0.0144 | 0.0105 | 0.0094 | 0.0055 |
| 4.59 to 4.92 | 0.1225 | 0.0930 | 0.0074 | 0.0092 | 0.0052 | 0.0077 |
| 4.92 to 5.24 | 0.1549 | 0.1273 | 0.0073 | 0.0096 | 0.0045 | 0.0062 |
| 5.24 to 5.57 | 0.1464 | 0.1256 | 0.0081 | 0.0063 | 0.0039 | 0.0025 |
| 5.57 to 5.90 | 0.1347 | 0.1138 | 0.0085 | 0.0063 | 0.0039 | 0.0022 |
| 5.90 to 6.23 | 0.1182 | 0.0937 | 0.0105 | 0.0069 | 0.0052 | 0.0018 |
| 6.23 to 6.55 | 0.1244 | 0.0957 | 0.0110 | 0.0092 | 0.0068 | 0.0017 |
| 6.55 to 6.88 | 0.1081 | 0.0832 | 0.0074 | 0.0089 | 0.0072 | 0.0014 |
| 6.88 to 7.21 | 0.0976 | 0.0741 | 0.0058 | 0.0092 | 0.0070 | 0.0015 |
| 7.21 to 7.54 | 0.1829 | 0.1551 | 0.0068 | 0.0107 | 0.0070 | 0.0033 |
| 7.54 to 7.87 | 0.2310 | 0.1978 | 0.0095 | 0.0110 | 0.0086 | 0.0041 |
| 7.87 to 8.19 | 0.1593 | 0.1223 | 0.0073 | 0.0133 | 0.0115 | 0.0048 |
| 8.19 to 8.52 | 0.1082 | 0.0695 | 0.0042 | 0.0127 | 0.0136 | 0.0082 |
| 8.52 to 8.85 | 0.0696 | 0.0409 | 0.0017 | 0.0090 | 0.0082 | 0.0097 |
| 8.85 to 9.18 | 0.0279 | 0.0163 | 0.0005 | 0.0014 | 0.0029 | 0.0067 |
| 9.18 to 9.50 | 0.0130 | 0.0069 | 0.0000 | 0.0003 | 0.0003 | 0.0054 |
| 9.50 to 9.83 | 0.0426 | 0.0229 | 0.0001 | 0.0009 | 0.0008 | 0.0180 |

#### Heat capacity and entropy

With x = hν/kT, a mode adds k·x²eˣ/(eˣ − 1)² to the heat capacity, k[x/(eˣ − 1) − ln(1 − e⁻ˣ)] to the entropy, and hν/2 + kT ln(1 − e⁻ˣ) to the free energy. These are averaged over the mesh, and given per atom. The mean square frequency is 33.42 THz², which corresponds to a Debye temperature of (h/k)·√(5⟨ν²⟩/3) = 358 K.

| T (K) | Free energy (meV) | Energy (meV) | Entropy (k) | Cv (k) | Cv (J/(g K)) |
| --- | --- | --- | --- | --- | --- |
| 0 | 33.11 | 33.11 | 0.0000 | 0.0000 | 0.0000 |
| 30 | 33.00 | 33.37 | 0.1412 | 0.3206 | 0.0605 |
| 40 | 32.83 | 33.74 | 0.2628 | 0.5393 | 0.1019 |
| 50 | 32.54 | 34.30 | 0.4083 | 0.7757 | 0.1465 |
| 75 | 31.22 | 36.60 | 0.8335 | 1.3458 | 0.2542 |
| 100 | 28.94 | 40.01 | 1.2851 | 1.7912 | 0.3383 |
| 125 | 25.69 | 44.23 | 1.7206 | 2.1046 | 0.3975 |
| 150 | 21.54 | 49.01 | 2.1247 | 2.3209 | 0.4383 |
| 200 | 10.82 | 59.63 | 2.8319 | 2.5798 | 0.4873 |
| 250 | −2.69 | 71.07 | 3.4239 | 2.7182 | 0.5134 |
| 300 | −18.56 | 82.97 | 3.9273 | 2.7991 | 0.5287 |
| 350 | −36.44 | 95.15 | 4.3629 | 2.8500 | 0.5383 |
| 400 | −56.08 | 107.51 | 4.7458 | 2.8839 | 0.5447 |
| 450 | −77.28 | 119.98 | 5.0869 | 2.9076 | 0.5492 |
| 500 | −99.87 | 132.55 | 5.3942 | 2.9248 | 0.5524 |
| 600 | −148.72 | 157.86 | 5.9296 | 2.9474 | 0.5567 |
| 700 | −201.83 | 183.32 | 6.3851 | 2.9612 | 0.5593 |
| 800 | −258.60 | 208.88 | 6.7811 | 2.9702 | 0.5610 |
| 900 | −318.57 | 234.51 | 7.1313 | 2.9764 | 0.5622 |
| 1000 | −381.40 | 260.18 | 7.4452 | 2.9809 | 0.5630 |

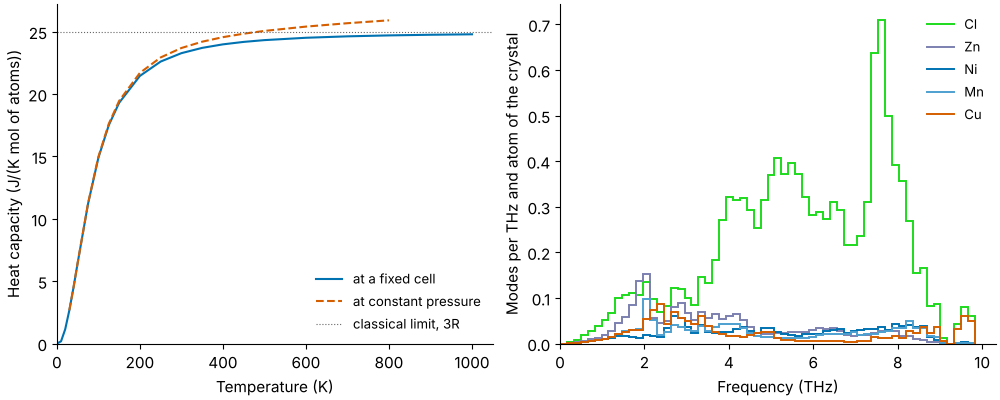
The lattice's heat capacity in ordering F1-589 (left), and the density of the phonons from which it comes, divided among the elements by their shares of each mode's kinetic energy (right). The curve at constant pressure ends before the strain from warming passes 1.7% in the mean or 3% in one direction.

#### Stiffness

The cell was strained by ±0.6% in each of the six Voigt directions, with shears as engineering strains, and its atoms were relaxed each time. x, y and z are the Cartesian axes in which the conventional cell's unit vectors are a = (1.000, 0.004, −0.003), b = (−0.121, 0.993, −0.002), c = (−0.024, −0.013, 1.000). Stresses are in GPa, and positive in tension.

| Strain | xx | yy | zz | yz | xz | xy | Energy (meV/atom) | Largest shift (Å) |
| --- | --- | --- | --- | --- | --- | --- | --- | --- |
| +xx | 0.154 | 0.124 | 0.083 | 0.000 | −0.003 | 0.031 | 0.064 | 0.011 |
| −xx | −0.171 | −0.129 | −0.088 | 0.000 | 0.006 | −0.030 | 0.069 | 0.011 |
| +yy | 0.122 | 0.287 | 0.133 | 0.018 | 0.010 | 0.101 | 0.116 | 0.013 |
| −yy | −0.131 | −0.301 | −0.138 | −0.021 | −0.009 | −0.103 | 0.120 | 0.012 |
| +zz | 0.083 | 0.133 | 0.512 | 0.025 | 0.020 | 0.047 | 0.205 | 0.009 |
| −zz | −0.087 | −0.138 | −0.530 | −0.025 | −0.022 | −0.049 | 0.209 | 0.009 |
| +yz | −0.001 | 0.019 | 0.023 | 0.126 | 0.056 | 0.006 | 0.052 | 0.008 |
| −yz | −0.001 | −0.020 | −0.027 | −0.126 | −0.056 | −0.006 | 0.052 | 0.008 |
| +xz | −0.005 | 0.008 | 0.020 | 0.056 | 0.067 | −0.002 | 0.029 | 0.007 |
| −xz | 0.003 | −0.010 | −0.022 | −0.055 | −0.068 | 0.002 | 0.029 | 0.007 |
| +xy | 0.030 | 0.100 | 0.048 | 0.006 | −0.002 | 0.106 | 0.044 | 0.006 |
| −xy | −0.031 | −0.104 | −0.048 | −0.006 | 0.002 | −0.106 | 0.044 | 0.006 |

Each column of the stiffness is the difference between two such stresses over 0.012. So C₁₁ = (0.154 − (−0.171))/0.012 = 27.1 GPa. Making the matrix symmetric and giving it the relaxed structure's symmetry changes no entry by more than 0.1 GPa.

| C (GPa) | xx | yy | zz | yz | xz | xy |
| --- | --- | --- | --- | --- | --- | --- |
| xx | 27.1 | 21.1 | 14.2 | 0.1 | −0.7 | 5.1 |
| yy | 21.1 | 49.0 | 22.6 | 3.3 | 1.5 | 17.0 |
| zz | 14.2 | 22.6 | 86.8 | 4.2 | 3.5 | 8.0 |
| yz | 0.1 | 3.3 | 4.2 | 21.0 | 9.3 | 1.0 |
| xz | −0.7 | 1.5 | 3.5 | 9.3 | 11.2 | −0.3 |
| xy | 5.1 | 17.0 | 8.0 | 1.0 | −0.3 | 17.7 |

Its least eigenvalue is 5.4 GPa, so it resists every strain. Its inverse is the compliance S, and one over the sum of S's upper left nine entries is the static bulk modulus under even pressure, 21.1 GPa.

#### Grüneisen parameters

The force constants were calculated again in each of the twelve strained cells. A mode with eigenvector e and angular frequency ω then has γᵢ = −⟨e|∂D/∂εᵢ|e⟩/(2ω²) = −∂ln ω/∂εᵢ, where D is the dynamical matrix, and its volume parameter is the mean of γ along x, y and z. The optical modes at Γ are these. Modes within 0.005 THz share their mean. No separate long-range electric term is added to the phonons, so the splitting of longitudinal from transverse optical modes is missing at Γ and rough near it.

| Mode | THz | Mostly | γ xx | γ yy | γ zz | γ volume |
| --- | --- | --- | --- | --- | --- | --- |
| 4 | 0.90 | Cl 51% | 2.48 | 1.47 | 0.00 | 1.32 |
| 5 | 0.92 | Cl 51% | 2.56 | 1.24 | −0.04 | 1.25 |
| 6 | 1.40 | Cl 50% | 0.64 | 0.98 | 2.47 | 1.36 |
| 7 | 1.47 | Cl 49% | 0.37 | 0.86 | 2.27 | 1.17 |
| 8 | 1.66 | Cl 41% | 1.04 | 2.30 | 0.60 | 1.31 |
| 9 | 1.72 | Zn 41% | 1.28 | 2.42 | 0.41 | 1.37 |
| 10 | 1.84 | Zn 62% | 1.04 | 1.81 | 0.44 | 1.10 |
| 11 | 1.87 | Zn 61% | 0.67 | 0.66 | 1.21 | 0.85 |
| 12 | 1.89 | Zn 39% | 0.76 | 0.99 | 0.84 | 0.86 |
| 13 | 1.89 | Zn 44% | 0.76 | 0.99 | 0.84 | 0.86 |
| 14 | 2.00 | Cl 35% | 0.96 | 1.33 | 0.93 | 1.07 |
| 15 | 2.04 | Cl 31% | 0.96 | 1.39 | 0.87 | 1.07 |
| 16 | 2.10 | Zn 33% | 0.62 | 0.92 | 0.46 | 0.67 |
| 17 | 2.15 | Mn 47% | 0.42 | 0.69 | 0.52 | 0.54 |
| 18 | 2.35 | Cu 61% | 0.72 | 1.23 | 1.00 | 0.98 |
| 19 | 2.40 | Cl 39% | 0.61 | 1.04 | 1.43 | 1.03 |
| 20 | 2.43 | Cl 39% | 0.51 | 0.90 | 1.40 | 0.94 |
| 21 | 2.46 | Cl 36% | 0.91 | 1.45 | 1.32 | 1.22 |
| 22 | 2.49 | Cl 36% | 0.55 | 0.94 | 1.37 | 0.95 |
| 23 | 2.54 | Cl 38% | 0.52 | 0.85 | 1.02 | 0.80 |
| 24 | 2.56 | Cl 39% | 0.59 | 1.09 | 0.98 | 0.89 |
| 25 | 2.58 | Cl 41% | 0.70 | 0.87 | 1.50 | 1.02 |
| 26 | 2.64 | Cl 35% | 0.68 | 0.95 | 1.29 | 0.97 |
| 27 | 2.65 | Cl 43% | 0.51 | 0.69 | 1.47 | 0.89 |
| 28 | 2.67 | Cl 32% | 0.67 | 0.92 | 0.84 | 0.81 |
| 29 | 2.73 | Cl 43% | 0.39 | 0.55 | 1.96 | 0.97 |
| 30 | 2.83 | Cl 37% | 0.51 | 0.71 | 1.00 | 0.74 |
| 31 | 2.84 | Cl 28% | 0.63 | 0.69 | 0.50 | 0.60 |
| 32 | 2.96 | Cl 32% | 0.76 | 1.28 | 0.91 | 0.98 |
| 33 | 3.16 | Cu 38% | 0.86 | 1.95 | 1.04 | 1.29 |
| 34 | 3.24 | Cl 38% | 0.34 | 0.90 | 0.92 | 0.72 |
| 35 | 3.32 | Cl 45% | 0.75 | 1.81 | 0.81 | 1.13 |
| 36 | 3.42 | Cl 41% | 0.51 | 0.85 | 1.45 | 0.94 |
| 37 | 3.44 | Cl 48% | 0.93 | 1.55 | 1.42 | 1.30 |
| 38 | 3.47 | Zn 36% | 0.50 | 0.68 | 1.31 | 0.83 |
| 39 | 3.51 | Cl 49% | 0.75 | 1.21 | 1.35 | 1.10 |
| 40 | 3.55 | Cl 56% | 0.82 | 1.55 | 1.09 | 1.15 |
| 41 | 3.65 | Cl 42% | 0.70 | 0.97 | 0.99 | 0.89 |
| 42 | 3.66 | Cl 41% | 0.70 | 1.21 | 0.72 | 0.87 |
| 43 | 3.72 | Cl 69% | 1.24 | 1.66 | 1.36 | 1.42 |
| 44 | 3.81 | Cl 73% | 0.90 | 1.14 | 1.49 | 1.18 |
| 45 | 3.85 | Cl 69% | 0.90 | 1.08 | 1.48 | 1.15 |
| 46 | 3.88 | Cl 68% | 0.91 | 1.19 | 1.62 | 1.24 |
| 47 | 3.91 | Cl 79% | 1.10 | 1.26 | 1.15 | 1.17 |
| 48 | 3.95 | Cl 61% | 0.88 | 1.20 | 1.27 | 1.12 |
| 49 | 3.98 | Cl 68% | 0.82 | 1.15 | 1.47 | 1.14 |
| 50 | 4.03 | Cl 73% | 1.00 | 1.30 | 0.88 | 1.06 |
| 51 | 4.06 | Cl 60% | 0.74 | 0.96 | 1.18 | 0.96 |
| 52 | 4.08 | Cl 64% | 0.75 | 1.22 | 0.92 | 0.96 |
| 53 | 4.11 | Cl 75% | 0.81 | 0.86 | 1.38 | 1.02 |
| 54 | 4.17 | Cl 52% | 0.75 | 1.10 | 0.87 | 0.91 |
| 55 | 4.26 | Cl 65% | 0.76 | 0.93 | 1.35 | 1.01 |
| 56 | 4.26 | Cl 60% | 0.76 | 0.93 | 1.35 | 1.01 |
| 57 | 4.33 | Cl 69% | 0.72 | 0.87 | 1.33 | 0.97 |
| 58 | 4.35 | Cl 67% | 0.72 | 0.76 | 1.05 | 0.84 |
| 59 | 4.39 | Cl 69% | 0.76 | 0.95 | 0.98 | 0.90 |
| 60 | 4.42 | Cl 72% | 0.89 | 1.23 | 0.68 | 0.93 |
| 61 | 4.45 | Cl 77% | 0.95 | 1.06 | 0.88 | 0.96 |
| 62 | 4.46 | Cl 62% | 0.68 | 0.67 | 1.50 | 0.95 |
| 63 | 4.52 | Cl 74% | 0.80 | 0.97 | 1.17 | 0.98 |
| 64 | 4.57 | Cl 76% | 0.79 | 1.35 | 1.16 | 1.10 |
| 65 | 4.60 | Cl 74% | 0.81 | 0.99 | 0.96 | 0.92 |
| 66 | 4.69 | Cl 78% | 0.94 | 1.26 | 1.01 | 1.07 |
| 67 | 4.76 | Cl 82% | 0.79 | 1.05 | 1.28 | 1.04 |
| 68 | 4.80 | Cl 77% | 0.72 | 0.78 | 1.35 | 0.95 |
| 69 | 4.87 | Cl 87% | 0.87 | 1.11 | 1.05 | 1.01 |
| 70 | 4.94 | Cl 77% | 0.74 | 0.85 | 1.20 | 0.93 |
| 71 | 4.98 | Cl 79% | 0.78 | 1.13 | 0.97 | 0.96 |
| 72 | 5.01 | Cl 68% | 0.43 | 0.55 | 1.18 | 0.72 |
| 73 | 5.08 | Cl 78% | 0.91 | 1.11 | 1.04 | 1.02 |
| 74 | 5.16 | Cl 84% | 0.49 | 0.79 | 1.31 | 0.87 |
| 75 | 5.17 | Cl 80% | 0.65 | 0.80 | 1.41 | 0.95 |
| 76 | 5.23 | Cl 80% | 0.72 | 1.12 | 1.32 | 1.05 |
| 77 | 5.23 | Cl 80% | 0.61 | 1.07 | 1.04 | 0.91 |
| 78 | 5.29 | Cl 83% | 0.61 | 0.89 | 1.12 | 0.87 |
| 79 | 5.34 | Cl 89% | 0.61 | 0.70 | 1.44 | 0.91 |
| 80 | 5.36 | Cl 81% | 0.75 | 1.18 | 1.07 | 1.00 |
| 81 | 5.37 | Cl 85% | 0.85 | 1.06 | 1.32 | 1.08 |
| 82 | 5.45 | Cl 82% | 0.66 | 0.96 | 1.23 | 0.95 |
| 83 | 5.47 | Cl 80% | 0.75 | 1.26 | 1.14 | 1.05 |
| 84 | 5.51 | Cl 86% | 0.60 | 0.67 | 1.27 | 0.84 |
| 85 | 5.54 | Cl 86% | 0.73 | 1.17 | 1.18 | 1.03 |
| 86 | 5.57 | Cl 88% | 0.75 | 1.30 | 1.00 | 1.02 |
| 87 | 5.59 | Cl 78% | 0.75 | 1.19 | 0.87 | 0.94 |
| 88 | 5.64 | Cl 92% | 0.62 | 0.74 | 1.85 | 1.07 |
| 89 | 5.72 | Cl 88% | 0.52 | 1.01 | 1.64 | 1.05 |
| 90 | 5.82 | Cl 81% | 0.75 | 0.98 | 1.40 | 1.05 |
| 91 | 5.85 | Cl 83% | 0.55 | 0.98 | 1.52 | 1.01 |
| 92 | 5.87 | Cl 79% | 0.95 | 1.55 | 1.04 | 1.18 |
| 93 | 5.96 | Cl 75% | 0.93 | 1.76 | 0.46 | 1.05 |
| 94 | 5.97 | Cl 78% | 0.62 | 1.03 | 1.24 | 0.96 |
| 95 | 5.99 | Cl 73% | 0.95 | 1.54 | 0.49 | 0.99 |
| 96 | 6.04 | Cl 75% | 0.73 | 1.43 | 1.02 | 1.06 |
| 97 | 6.09 | Cl 78% | 0.86 | 1.45 | 1.04 | 1.12 |
| 98 | 6.17 | Cl 76% | 0.71 | 1.07 | 1.39 | 1.06 |
| 99 | 6.21 | Cl 76% | 0.73 | 0.89 | 1.59 | 1.07 |
| 100 | 6.21 | Cl 78% | 1.08 | 1.83 | 0.78 | 1.23 |
| 101 | 6.25 | Cl 81% | 0.65 | 1.25 | 0.93 | 0.94 |
| 102 | 6.31 | Cl 73% | 0.99 | 1.63 | 0.70 | 1.11 |
| 103 | 6.37 | Cl 85% | 0.78 | 1.41 | 0.69 | 0.96 |
| 104 | 6.39 | Cl 76% | 0.79 | 1.22 | 0.98 | 1.00 |
| 105 | 6.45 | Cl 83% | 0.51 | 0.96 | 1.22 | 0.90 |
| 106 | 6.50 | Cl 80% | 0.67 | 1.04 | 1.31 | 1.01 |
| 107 | 6.52 | Cl 76% | 0.71 | 0.88 | 1.46 | 1.01 |
| 108 | 6.59 | Cl 80% | 0.64 | 1.06 | 1.02 | 0.91 |
| 109 | 6.62 | Cl 83% | 0.73 | 0.85 | 1.27 | 0.95 |
| 110 | 6.64 | Cl 80% | 0.53 | 0.89 | 1.37 | 0.93 |
| 111 | 6.68 | Cl 80% | 0.55 | 0.83 | 1.72 | 1.03 |
| 112 | 6.72 | Cl 85% | 0.72 | 0.99 | 1.09 | 0.93 |
| 113 | 6.85 | Cl 75% | 0.57 | 0.84 | 1.35 | 0.92 |
| 114 | 6.92 | Cl 74% | 0.67 | 1.15 | 1.42 | 1.08 |
| 115 | 6.98 | Cl 71% | 0.56 | 1.12 | 1.95 | 1.21 |
| 116 | 7.15 | Cl 83% | 0.44 | 0.67 | 1.16 | 0.75 |
| 117 | 7.23 | Cl 84% | 0.31 | 0.54 | 1.42 | 0.76 |
| 118 | 7.30 | Cl 88% | 0.45 | 0.65 | 1.32 | 0.81 |
| 119 | 7.34 | Cl 80% | 0.35 | 0.72 | 1.32 | 0.79 |
| 120 | 7.39 | Cl 83% | 0.41 | 0.54 | 1.48 | 0.81 |
| 121 | 7.41 | Cl 87% | 0.61 | 0.82 | 0.89 | 0.78 |
| 122 | 7.43 | Cl 89% | 0.48 | 0.68 | 0.99 | 0.72 |
| 123 | 7.47 | Cl 91% | 0.56 | 0.68 | 1.02 | 0.76 |
| 124 | 7.48 | Cl 88% | 0.56 | 0.60 | 0.76 | 0.64 |
| 125 | 7.51 | Cl 83% | 0.46 | 0.67 | 1.07 | 0.73 |
| 126 | 7.53 | Cl 94% | 0.56 | 0.59 | 0.70 | 0.62 |
| 127 | 7.54 | Cl 80% | 0.45 | 0.68 | 1.18 | 0.77 |
| 128 | 7.54 | Cl 96% | 0.54 | 0.59 | 0.88 | 0.67 |
| 129 | 7.58 | Cl 95% | 0.43 | 0.57 | 1.03 | 0.68 |
| 130 | 7.63 | Cl 78% | 0.38 | 0.73 | 1.16 | 0.76 |
| 131 | 7.65 | Cl 91% | 0.50 | 0.55 | 0.90 | 0.65 |
| 132 | 7.68 | Cl 91% | 0.52 | 0.64 | 0.94 | 0.70 |
| 133 | 7.68 | Cl 86% | 0.39 | 0.63 | 1.16 | 0.73 |
| 134 | 7.70 | Cl 90% | 0.54 | 0.67 | 0.83 | 0.68 |
| 135 | 7.74 | Cl 80% | 0.31 | 0.48 | 1.40 | 0.73 |
| 136 | 7.75 | Cl 81% | 0.40 | 0.65 | 1.12 | 0.72 |
| 137 | 7.77 | Cl 81% | 0.50 | 0.57 | 1.15 | 0.74 |
| 138 | 7.82 | Cl 71% | 0.41 | 0.59 | 1.19 | 0.73 |
| 139 | 7.85 | Cl 81% | 0.40 | 0.61 | 1.03 | 0.68 |
| 140 | 7.88 | Cl 73% | 0.43 | 0.75 | 1.16 | 0.78 |
| 141 | 7.94 | Cl 74% | 0.34 | 0.71 | 1.28 | 0.78 |
| 142 | 7.95 | Cl 79% | 0.41 | 0.73 | 1.14 | 0.76 |
| 143 | 7.97 | Cl 75% | 0.47 | 0.73 | 0.90 | 0.70 |
| 144 | 8.02 | Cl 73% | 0.35 | 0.53 | 1.08 | 0.66 |
| 145 | 8.05 | Cl 69% | 0.25 | 0.31 | 1.59 | 0.72 |
| 146 | 8.08 | Cl 89% | 0.26 | 0.49 | 0.96 | 0.57 |
| 147 | 8.12 | Cl 87% | 0.27 | 0.49 | 0.68 | 0.48 |
| 148 | 8.19 | Cl 80% | 0.29 | 0.46 | 0.84 | 0.53 |
| 149 | 8.22 | Cl 70% | 0.34 | 0.53 | 1.24 | 0.71 |
| 150 | 8.26 | Cl 62% | 0.33 | 0.56 | 1.29 | 0.73 |
| 151 | 8.34 | Cl 64% | 0.17 | 0.30 | 1.54 | 0.67 |
| 152 | 8.35 | Cl 63% | 0.29 | 0.45 | 1.43 | 0.73 |
| 153 | 8.41 | Cl 59% | 0.32 | 0.36 | 1.34 | 0.67 |
| 154 | 8.53 | Cl 57% | 0.24 | 0.74 | 0.84 | 0.61 |
| 155 | 8.58 | Cl 57% | 0.28 | 0.45 | 1.22 | 0.65 |
| 156 | 8.61 | Cl 57% | 0.11 | 0.15 | 1.51 | 0.59 |
| 157 | 8.71 | Cl 57% | 0.25 | 0.25 | 1.33 | 0.61 |
| 158 | 8.83 | Cl 59% | 0.13 | 0.08 | 1.40 | 0.54 |
| 159 | 9.09 | Cl 58% | 0.11 | −0.05 | 1.41 | 0.49 |
| 160 | 9.46 | Cl 52% | 0.19 | 0.67 | −0.20 | 0.22 |
| 161 | 9.54 | Cl 55% | 0.20 | 0.79 | 0.03 | 0.34 |
| 162 | 9.76 | Cl 54% | 0.33 | 0.58 | −0.43 | 0.16 |

Over the whole mesh, with the branches numbered by frequency at each wave vector:

| Branch | Range (THz) | Mean γ | Its standard deviation | Heat capacity at 300 K (k) | Mostly |
| --- | --- | --- | --- | --- | --- |
| 1 | 0.20 to 1.23 | 2.72 | 0.84 | 0.999 | Cl 52% |
| 2 | 0.24 to 1.35 | 2.41 | 0.80 | 0.998 | Cl 52% |
| 3 | 0.38 to 1.45 | 2.45 | 1.01 | 0.997 | Cl 51% |
| 4 | 0.77 to 1.47 | 2.41 | 0.92 | 0.997 | Cl 50% |
| 5 | 1.02 to 1.52 | 2.29 | 0.87 | 0.996 | Cl 49% |
| 6 | 1.26 to 1.59 | 1.98 | 0.73 | 0.995 | Cl 48% |
| 7 | 1.41 to 1.67 | 1.70 | 0.56 | 0.995 | Cl 45% |
| 8 | 1.46 to 1.72 | 1.51 | 0.37 | 0.994 | Cl 44% |
| 9 | 1.60 to 1.80 | 1.29 | 0.25 | 0.994 | Cl 41% |
| 10 | 1.63 to 1.86 | 1.23 | 0.24 | 0.993 | Cl 39% |
| 11 | 1.71 to 1.91 | 1.11 | 0.21 | 0.993 | Zn 43% |
| 12 | 1.81 to 1.95 | 1.04 | 0.17 | 0.992 | Zn 47% |
| 13 | 1.83 to 2.01 | 1.00 | 0.22 | 0.992 | Zn 40% |
| 14 | 1.95 to 2.07 | 0.90 | 0.15 | 0.991 | Zn 39% |
| 15 | 1.98 to 2.11 | 0.88 | 0.17 | 0.991 | Zn 36% |
| 16 | 2.03 to 2.14 | 0.82 | 0.13 | 0.991 | Cl 30% |
| 17 | 2.07 to 2.19 | 0.80 | 0.20 | 0.990 | Mn 30% |
| 18 | 2.09 to 2.30 | 0.90 | 0.21 | 0.990 | Cl 33% |
| 19 | 2.12 to 2.36 | 0.99 | 0.19 | 0.989 | Cl 33% |
| 20 | 2.17 to 2.42 | 1.08 | 0.15 | 0.989 | Cu 37% |
| 21 | 2.25 to 2.48 | 1.07 | 0.16 | 0.988 | Cl 33% |
| 22 | 2.40 to 2.61 | 1.04 | 0.16 | 0.987 | Cu 34% |
| 23 | 2.45 to 2.65 | 0.91 | 0.17 | 0.986 | Cl 35% |
| 24 | 2.49 to 2.71 | 0.88 | 0.14 | 0.985 | Cl 35% |
| 25 | 2.56 to 2.76 | 0.87 | 0.11 | 0.985 | Cl 35% |
| 26 | 2.60 to 2.81 | 0.78 | 0.12 | 0.984 | Cl 33% |
| 27 | 2.65 to 2.88 | 0.75 | 0.10 | 0.984 | Cl 33% |
| 28 | 2.68 to 2.89 | 0.74 | 0.11 | 0.983 | Cl 32% |
| 29 | 2.79 to 2.95 | 0.76 | 0.09 | 0.983 | Cl 32% |
| 30 | 2.84 to 3.00 | 0.84 | 0.13 | 0.982 | Cl 34% |
| 31 | 2.90 to 3.04 | 0.91 | 0.13 | 0.981 | Cl 36% |
| 32 | 2.96 to 3.11 | 0.90 | 0.12 | 0.981 | Cl 35% |
| 33 | 3.03 to 3.20 | 1.00 | 0.12 | 0.980 | Cl 37% |
| 34 | 3.13 to 3.26 | 0.82 | 0.10 | 0.978 | Cl 37% |
| 35 | 3.19 to 3.37 | 0.91 | 0.12 | 0.977 | Cl 40% |
| 36 | 3.27 to 3.42 | 1.00 | 0.13 | 0.977 | Cl 41% |
| 37 | 3.32 to 3.46 | 0.96 | 0.16 | 0.976 | Cl 40% |
| 38 | 3.35 to 3.55 | 1.04 | 0.13 | 0.975 | Cl 43% |
| 39 | 3.39 to 3.64 | 1.14 | 0.15 | 0.974 | Cl 48% |
| 40 | 3.46 to 3.69 | 1.11 | 0.13 | 0.973 | Cl 50% |
| 41 | 3.49 to 3.73 | 1.09 | 0.11 | 0.972 | Cl 51% |
| 42 | 3.58 to 3.75 | 1.08 | 0.12 | 0.972 | Cl 52% |
| 43 | 3.67 to 3.78 | 1.15 | 0.11 | 0.971 | Cl 59% |
| 44 | 3.75 to 3.85 | 1.12 | 0.07 | 0.970 | Cl 62% |
| 45 | 3.78 to 3.88 | 1.14 | 0.11 | 0.969 | Cl 66% |
| 46 | 3.86 to 3.93 | 1.20 | 0.10 | 0.968 | Cl 68% |
| 47 | 3.90 to 3.96 | 1.14 | 0.10 | 0.968 | Cl 68% |
| 48 | 3.91 to 3.99 | 1.16 | 0.09 | 0.967 | Cl 68% |
| 49 | 3.95 to 4.02 | 1.20 | 0.10 | 0.967 | Cl 70% |
| 50 | 3.99 to 4.10 | 1.14 | 0.08 | 0.966 | Cl 69% |
| 51 | 4.03 to 4.14 | 1.09 | 0.09 | 0.965 | Cl 67% |
| 52 | 4.07 to 4.18 | 1.03 | 0.06 | 0.964 | Cl 68% |
| 53 | 4.09 to 4.21 | 0.98 | 0.07 | 0.964 | Cl 68% |
| 54 | 4.13 to 4.25 | 1.00 | 0.06 | 0.963 | Cl 66% |
| 55 | 4.16 to 4.29 | 1.00 | 0.05 | 0.963 | Cl 65% |
| 56 | 4.20 to 4.35 | 1.02 | 0.09 | 0.962 | Cl 71% |
| 57 | 4.26 to 4.37 | 1.00 | 0.07 | 0.961 | Cl 70% |
| 58 | 4.32 to 4.41 | 1.00 | 0.09 | 0.960 | Cl 71% |
| 59 | 4.36 to 4.46 | 0.98 | 0.08 | 0.960 | Cl 72% |
| 60 | 4.39 to 4.53 | 0.96 | 0.11 | 0.959 | Cl 73% |
| 61 | 4.42 to 4.57 | 0.93 | 0.06 | 0.958 | Cl 72% |
| 62 | 4.46 to 4.60 | 0.97 | 0.07 | 0.957 | Cl 73% |
| 63 | 4.51 to 4.65 | 0.94 | 0.07 | 0.956 | Cl 75% |
| 64 | 4.57 to 4.70 | 0.93 | 0.07 | 0.956 | Cl 71% |
| 65 | 4.60 to 4.76 | 0.92 | 0.07 | 0.955 | Cl 77% |
| 66 | 4.69 to 4.80 | 0.95 | 0.08 | 0.953 | Cl 77% |
| 67 | 4.74 to 4.85 | 0.93 | 0.08 | 0.952 | Cl 76% |
| 68 | 4.80 to 4.89 | 0.97 | 0.08 | 0.952 | Cl 77% |
| 69 | 4.85 to 4.91 | 0.93 | 0.06 | 0.951 | Cl 77% |
| 70 | 4.90 to 4.95 | 1.02 | 0.07 | 0.950 | Cl 80% |
| 71 | 4.93 to 5.00 | 0.93 | 0.08 | 0.949 | Cl 78% |
| 72 | 4.97 to 5.03 | 0.95 | 0.09 | 0.948 | Cl 78% |
| 73 | 5.01 to 5.11 | 0.98 | 0.06 | 0.947 | Cl 82% |
| 74 | 5.05 to 5.14 | 1.00 | 0.07 | 0.946 | Cl 84% |
| 75 | 5.10 to 5.20 | 0.98 | 0.07 | 0.946 | Cl 84% |
| 76 | 5.11 to 5.21 | 0.99 | 0.07 | 0.945 | Cl 84% |
| 77 | 5.17 to 5.26 | 1.00 | 0.06 | 0.944 | Cl 85% |
| 78 | 5.20 to 5.31 | 1.01 | 0.06 | 0.943 | Cl 85% |
| 79 | 5.23 to 5.38 | 1.02 | 0.06 | 0.942 | Cl 85% |
| 80 | 5.27 to 5.41 | 1.00 | 0.06 | 0.941 | Cl 86% |
| 81 | 5.31 to 5.45 | 1.00 | 0.05 | 0.941 | Cl 85% |
| 82 | 5.35 to 5.50 | 1.00 | 0.06 | 0.940 | Cl 86% |
| 83 | 5.38 to 5.54 | 0.99 | 0.06 | 0.939 | Cl 86% |
| 84 | 5.41 to 5.60 | 1.02 | 0.05 | 0.938 | Cl 86% |
| 85 | 5.43 to 5.63 | 1.02 | 0.06 | 0.937 | Cl 86% |
| 86 | 5.48 to 5.67 | 1.02 | 0.06 | 0.936 | Cl 86% |
| 87 | 5.52 to 5.70 | 1.01 | 0.04 | 0.935 | Cl 86% |
| 88 | 5.56 to 5.75 | 1.01 | 0.06 | 0.934 | Cl 86% |
| 89 | 5.64 to 5.77 | 1.02 | 0.08 | 0.933 | Cl 85% |
| 90 | 5.67 to 5.83 | 1.01 | 0.06 | 0.932 | Cl 85% |
| 91 | 5.71 to 5.88 | 1.03 | 0.06 | 0.931 | Cl 84% |
| 92 | 5.76 to 5.93 | 0.99 | 0.07 | 0.930 | Cl 83% |
| 93 | 5.80 to 5.97 | 0.98 | 0.08 | 0.929 | Cl 83% |
| 94 | 5.83 to 6.02 | 1.02 | 0.07 | 0.928 | Cl 82% |
| 95 | 5.91 to 6.05 | 1.05 | 0.06 | 0.927 | Cl 81% |
| 96 | 5.99 to 6.08 | 1.09 | 0.08 | 0.926 | Cl 78% |
| 97 | 6.06 to 6.16 | 1.10 | 0.07 | 0.924 | Cl 79% |
| 98 | 6.11 to 6.20 | 1.08 | 0.06 | 0.923 | Cl 79% |
| 99 | 6.15 to 6.28 | 1.08 | 0.05 | 0.922 | Cl 76% |
| 100 | 6.19 to 6.33 | 1.05 | 0.07 | 0.921 | Cl 76% |
| 101 | 6.23 to 6.40 | 1.04 | 0.06 | 0.920 | Cl 76% |
| 102 | 6.28 to 6.45 | 1.02 | 0.05 | 0.918 | Cl 76% |
| 103 | 6.31 to 6.49 | 0.98 | 0.07 | 0.917 | Cl 77% |
| 104 | 6.36 to 6.53 | 0.97 | 0.07 | 0.916 | Cl 78% |
| 105 | 6.38 to 6.59 | 0.96 | 0.06 | 0.915 | Cl 78% |
| 106 | 6.43 to 6.66 | 0.94 | 0.07 | 0.913 | Cl 78% |
| 107 | 6.49 to 6.70 | 0.96 | 0.06 | 0.912 | Cl 76% |
| 108 | 6.52 to 6.76 | 0.96 | 0.05 | 0.911 | Cl 77% |
| 109 | 6.56 to 6.81 | 0.94 | 0.04 | 0.910 | Cl 78% |
| 110 | 6.62 to 6.84 | 0.95 | 0.06 | 0.909 | Cl 77% |
| 111 | 6.66 to 6.90 | 0.95 | 0.06 | 0.907 | Cl 77% |
| 112 | 6.70 to 6.98 | 0.96 | 0.06 | 0.905 | Cl 77% |
| 113 | 6.87 to 7.03 | 0.93 | 0.06 | 0.903 | Cl 76% |
| 114 | 6.90 to 7.09 | 0.97 | 0.09 | 0.902 | Cl 75% |
| 115 | 6.97 to 7.14 | 0.92 | 0.11 | 0.900 | Cl 73% |
| 116 | 7.09 to 7.18 | 0.83 | 0.04 | 0.898 | Cl 78% |
| 117 | 7.15 to 7.22 | 0.82 | 0.03 | 0.897 | Cl 78% |
| 118 | 7.20 to 7.31 | 0.80 | 0.04 | 0.895 | Cl 77% |
| 119 | 7.24 to 7.35 | 0.78 | 0.03 | 0.894 | Cl 79% |
| 120 | 7.29 to 7.39 | 0.77 | 0.03 | 0.893 | Cl 81% |
| 121 | 7.34 to 7.42 | 0.75 | 0.03 | 0.891 | Cl 84% |
| 122 | 7.38 to 7.46 | 0.74 | 0.03 | 0.891 | Cl 85% |
| 123 | 7.41 to 7.48 | 0.72 | 0.03 | 0.890 | Cl 86% |
| 124 | 7.44 to 7.49 | 0.70 | 0.03 | 0.889 | Cl 87% |
| 125 | 7.47 to 7.52 | 0.68 | 0.03 | 0.888 | Cl 89% |
| 126 | 7.49 to 7.54 | 0.67 | 0.03 | 0.888 | Cl 91% |
| 127 | 7.51 to 7.55 | 0.68 | 0.03 | 0.887 | Cl 91% |
| 128 | 7.52 to 7.58 | 0.69 | 0.03 | 0.887 | Cl 89% |
| 129 | 7.55 to 7.59 | 0.69 | 0.03 | 0.886 | Cl 88% |
| 130 | 7.56 to 7.62 | 0.69 | 0.03 | 0.886 | Cl 87% |
| 131 | 7.59 to 7.65 | 0.70 | 0.02 | 0.885 | Cl 87% |
| 132 | 7.61 to 7.69 | 0.69 | 0.03 | 0.884 | Cl 86% |
| 133 | 7.63 to 7.71 | 0.68 | 0.03 | 0.883 | Cl 87% |
| 134 | 7.66 to 7.72 | 0.69 | 0.02 | 0.883 | Cl 87% |
| 135 | 7.68 to 7.75 | 0.69 | 0.02 | 0.882 | Cl 87% |
| 136 | 7.71 to 7.78 | 0.70 | 0.03 | 0.882 | Cl 87% |
| 137 | 7.73 to 7.80 | 0.71 | 0.03 | 0.881 | Cl 85% |
| 138 | 7.75 to 7.83 | 0.70 | 0.04 | 0.880 | Cl 82% |
| 139 | 7.78 to 7.86 | 0.72 | 0.04 | 0.879 | Cl 79% |
| 140 | 7.82 to 7.90 | 0.72 | 0.04 | 0.878 | Cl 76% |
| 141 | 7.87 to 7.94 | 0.70 | 0.05 | 0.877 | Cl 77% |
| 142 | 7.91 to 7.98 | 0.71 | 0.04 | 0.876 | Cl 76% |
| 143 | 7.95 to 8.01 | 0.71 | 0.03 | 0.875 | Cl 75% |
| 144 | 7.99 to 8.04 | 0.68 | 0.04 | 0.874 | Cl 76% |
| 145 | 8.03 to 8.09 | 0.61 | 0.06 | 0.872 | Cl 81% |
| 146 | 8.06 to 8.11 | 0.62 | 0.06 | 0.871 | Cl 80% |
| 147 | 8.08 to 8.17 | 0.62 | 0.05 | 0.870 | Cl 76% |
| 148 | 8.14 to 8.21 | 0.62 | 0.07 | 0.869 | Cl 75% |
| 149 | 8.18 to 8.24 | 0.66 | 0.06 | 0.868 | Cl 72% |
| 150 | 8.22 to 8.31 | 0.70 | 0.05 | 0.866 | Cl 66% |
| 151 | 8.28 to 8.37 | 0.70 | 0.03 | 0.865 | Cl 63% |
| 152 | 8.32 to 8.43 | 0.72 | 0.02 | 0.863 | Cl 61% |
| 153 | 8.36 to 8.50 | 0.72 | 0.02 | 0.862 | Cl 60% |
| 154 | 8.44 to 8.56 | 0.65 | 0.03 | 0.859 | Cl 59% |
| 155 | 8.51 to 8.63 | 0.65 | 0.03 | 0.857 | Cl 58% |
| 156 | 8.57 to 8.71 | 0.63 | 0.01 | 0.855 | Cl 60% |
| 157 | 8.65 to 8.81 | 0.62 | 0.03 | 0.852 | Cl 59% |
| 158 | 8.80 to 8.90 | 0.56 | 0.02 | 0.849 | Cl 59% |
| 159 | 8.94 to 9.14 | 0.49 | 0.02 | 0.844 | Cl 58% |
| 160 | 9.42 to 9.53 | 0.24 | 0.01 | 0.828 | Cl 54% |
| 161 | 9.51 to 9.61 | 0.35 | 0.02 | 0.826 | Cl 54% |
| 162 | 9.73 to 9.83 | 0.17 | 0.02 | 0.819 | Cl 53% |

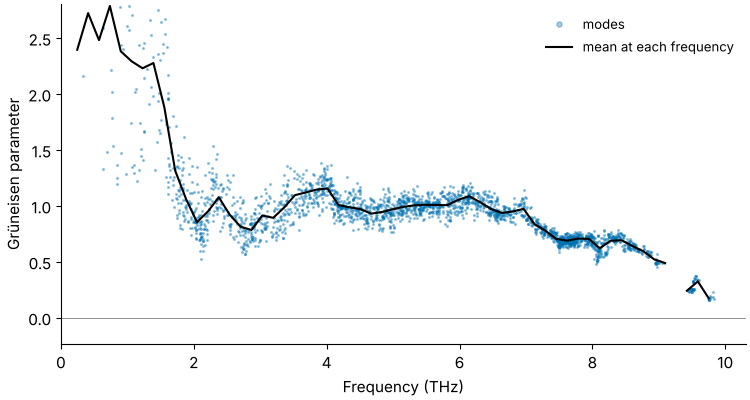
The volume Grüneisen parameters of 2,500 modes of ordering F1-589 picked at random from the mesh, of which 16 lie outside the plot. A positive one softens as the crystal swells. Modes with a negative one hold 0.0% of the heat capacity at 300 K.

#### Expansion to first order

Warming at a fixed cell builds up a thermal pressure, positive in compression, whose slope with temperature is Σ c·γᵢ/V over the modes, where c is a mode's heat capacity. Letting the cell yield turns that into α = S·Σ c·γ/V. At 300 K, Cv = 2.7991 k per atom and V = 20.968 Å³ per atom, so Cv/V = 1.8431 MPa/K.

| Direction | γ, weighted by heat capacity | Thermal pressure's slope (MPa/K) | α (10⁻⁶/K) |
| --- | --- | --- | --- |
| xx | 0.772 | 1.422 | 29.54 |
| yy | 0.989 | 1.823 | 21.21 |
| zz | 1.140 | 2.100 | 15.20 |
| yz | −0.027 | −0.050 | −5.55 |
| xz | −0.030 | −0.055 | −6.23 |
| xy | 0.254 | 0.468 | −9.12 |

The first three add up to a volume coefficient of 65.9×10⁻⁶/K, and the shears are engineering strains. The tensor's principal values are 12.8, 21.4, 31.7×10⁻⁶/K. Zero-point motion alone swells the static cell by 0.72% in volume. The heat capacity at constant pressure adds T·V·α·C·α, which is 0.0496 k per atom at 300 K.

| T (K) | γ = αBV/Cv | α along a (10⁻⁶/K) | along b | along c | α volume | Volume over the static one (%) | Cp (J/(K mol of atoms)) |
| --- | --- | --- | --- | --- | --- | --- | --- |
| 30 | 1.548 | 9.66 | 5.98 | 1.04 | 15.50 | 0.739 | 2.667 |
| 40 | 1.275 | 12.66 | 8.03 | 2.14 | 21.47 | 0.758 | 4.489 |
| 50 | 1.120 | 15.25 | 9.87 | 3.43 | 27.13 | 0.782 | 6.460 |
| 75 | 0.934 | 20.26 | 13.71 | 6.74 | 39.26 | 0.866 | 11.223 |
| 100 | 0.856 | 23.48 | 16.48 | 9.40 | 47.91 | 0.976 | 14.962 |
| 125 | 0.817 | 25.51 | 18.36 | 11.28 | 53.71 | 1.103 | 17.609 |
| 150 | 0.795 | 26.83 | 19.64 | 12.57 | 57.60 | 1.243 | 19.451 |
| 200 | 0.771 | 28.32 | 21.16 | 14.12 | 62.16 | 1.543 | 21.692 |
| 250 | 0.760 | 29.08 | 21.96 | 14.95 | 64.56 | 1.861 | 22.929 |
| 300 | 0.754 | 29.52 | 22.43 | 15.43 | 65.95 | 2.187 | 23.685 |
| 350 | 0.751 | 29.79 | 22.73 | 15.73 | 66.82 | 2.519 | 24.191 |
| 400 | 0.748 | 29.97 | 22.92 | 15.93 | 67.40 | 2.855 | 24.555 |
| 450 | 0.747 | 30.10 | 23.06 | 16.07 | 67.80 | 3.193 | 24.832 |
| 500 | 0.745 | 30.19 | 23.16 | 16.17 | 68.09 | 3.533 | 25.055 |
| 600 | 0.744 | 30.31 | 23.29 | 16.31 | 68.47 | 4.216 | 25.401 |
| 700 | 0.743 | 30.38 | 23.37 | 16.39 | 68.71 | 4.902 | 25.672 |
| 800 | 0.742 | 30.43 | 23.42 | 16.44 | 68.86 | 5.590 | 25.903 |

Under 30 K the mesh is too coarse for the few modes that count. By 900 K the strain from warming has passed 1.7% in the mean or 3% in one direction, and a theory of first order gives no value.

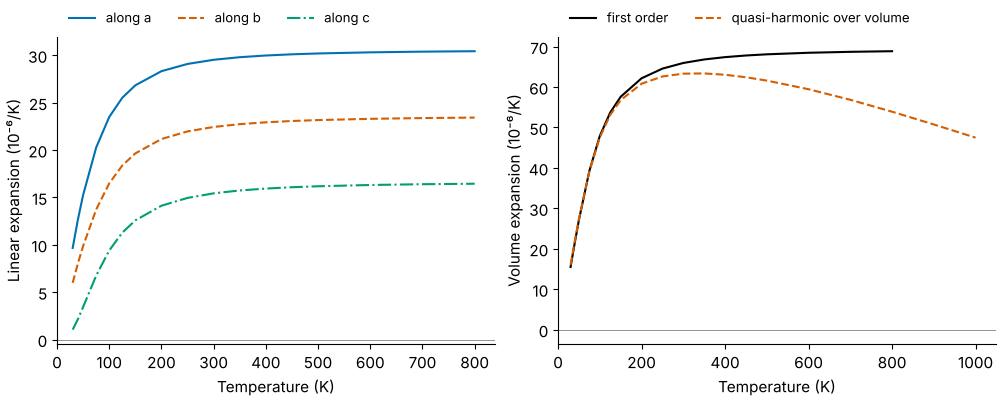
The coefficients of thermal expansion of ordering F1-589, along the conventional cell's axes to first order (left) and of its volume (right). The first-order curves end before the strain from warming passes 1.7% in the mean or 3% in one direction. The quasi-harmonic curve ends where its least free energy leaves the volumes in the fit, or at 1,000 K.

#### The quasi-harmonic approximation over volume

At each of these volumes the cell's shape and the atoms were relaxed in the static potential, and the phonons were calculated again. Energies are in meV per atom, the static one being measured from the static minimum.

| Change (%) | Volume (Å³/atom) | Static energy | Static pressure (GPa) | Lowest mode (THz) | Mean (THz) | Phonons' free energy at 0 K | 300 K | 600 K | 900 K | In the fit |
| --- | --- | --- | --- | --- | --- | --- | --- | --- | --- | --- |
| −3.5 | 20.234 | 1.97 | 0.921 | 0.21 | 5.469 | 33.92 | −16.20 | −144.20 | −311.84 | yes |
| −2.0 | 20.548 | 0.60 | 0.480 | 0.21 | 5.407 | 33.55 | −17.27 | −146.25 | −314.88 | yes |
| −1.0 | 20.758 | 0.14 | 0.225 | 0.20 | 5.371 | 33.32 | −17.93 | −147.52 | −316.78 | yes |
| 0.0 | 20.968 | 0.00 | 0.000 | 0.20 | 5.337 | 33.11 | −18.56 | −148.72 | −318.57 | yes |
| 1.0 | 21.178 | 0.13 | −0.197 | 0.19 | 5.307 | 32.92 | −19.14 | −149.85 | −320.25 | yes |
| 2.0 | 21.387 | 0.51 | −0.367 | 0.18 | 5.279 | 32.75 | −19.69 | −150.90 | −321.82 | yes |
| 3.5 | 21.702 | 1.44 | −0.577 | 0.16 | 5.244 | 32.53 | −20.42 | −152.33 | −323.95 | yes |
| 5.0 | 22.016 | 2.74 | −0.736 | 0.15 | 5.215 | 32.35 | −21.06 | −153.56 | −325.79 | yes |
| 7.0 | 22.436 | 4.87 | −0.883 | 0.11 | 5.186 | 32.17 | −21.76 | −154.94 | −327.84 | yes |
| 9.5 | 22.960 | 7.94 | −0.978 | 0.04 | 5.162 | 32.02 | −22.45 | −156.27 | −329.82 | no |

Modes that are imaginary or under 0.1 THz are left out of the sums, and take their entropy with them. So the fit uses the longest run of volumes round the static one in which a real lowest mode keeps a third of its frequency, the share that is left out changes by under 0.05%, the cell relaxed, and the results lie on smooth curves.

The static energy is fitted by a third-order Birch–Murnaghan curve, which gives the calculated pressures within 0.01 GPa, and the phonons' free energy by a parabola, which misses it at 300 K by at most 0.007 meV per atom. Their sum F is least at the equilibrium volume. There B = V·∂²F/∂V², α = (∂s/∂V)/B with s the entropy, and Cp = Cv + T·V·B·α².

| T (K) | Volume (Å³/atom) | B (GPa) | α volume (10⁻⁶/K) | The same to first order | Cp (J/(K mol of atoms)) |
| --- | --- | --- | --- | --- | --- |
| 0 | 21.1157 | 20.6 | 0.0 | 0.0 | 0.000 |
| 50 | 21.1289 | 20.4 | 27.4 | 27.1 | 6.514 |
| 75 | 21.1465 | 20.3 | 39.2 | 39.3 | 11.287 |
| 100 | 21.1697 | 20.1 | 47.5 | 47.9 | 15.019 |
| 125 | 21.1966 | 19.9 | 53.1 | 53.7 | 17.653 |
| 150 | 21.2258 | 19.8 | 56.8 | 57.6 | 19.477 |
| 200 | 21.2885 | 19.4 | 60.8 | 62.2 | 21.682 |
| 250 | 21.3540 | 19.1 | 62.6 | 64.6 | 22.881 |
| 300 | 21.4217 | 18.8 | 63.3 | 65.9 | 23.598 |
| 350 | 21.4894 | 18.6 | 63.4 | 66.8 | 24.062 |
| 400 | 21.5577 | 18.3 | 63.0 | 67.4 | 24.381 |
| 450 | 21.6254 | 18.1 | 62.4 | 67.8 | 24.610 |
| 500 | 21.6925 | 18.0 | 61.6 | 68.1 | 24.781 |
| 600 | 21.8246 | 17.7 | 59.5 | 68.5 | 25.014 |
| 700 | 21.9518 | 17.5 | 56.8 | 68.7 | 25.156 |
| 800 | 22.0740 | 17.5 | 53.9 | 68.9 | 25.245 |
| 900 | 22.1896 | 17.5 | 50.7 | none | 25.298 |
| 1000 | 22.2985 | 17.7 | 47.5 | none | 25.326 |

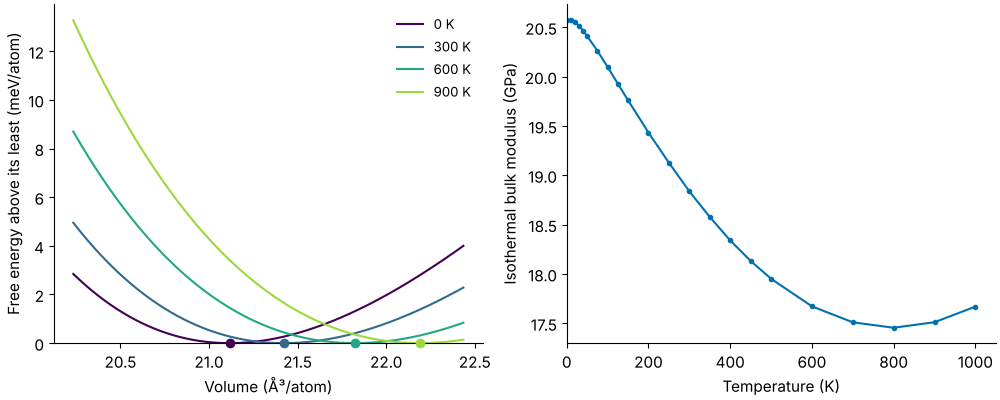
The fitted quasi-harmonic free energy of ordering F1-589 against volume, each curve measured from its own lowest value, with a dot on each minimum that lies inside the range (left). The bulk modulus is the curvature at the minimum (right).

#### Error bars

The first-order calculation was repeated with a supercell of 216 atoms, a mesh of 8×6×2 and strains of ±1.0%. Its lowest mode is 0.24 THz. At 300 K the two runs give the following.

| Run | α along a (10⁻⁶/K) | along b | along c | α volume | γ = αBV/Cv | Static B (GPa) | Cp (J/(K mol of atoms)) | Entropy (J/(K mol of atoms)) |
| --- | --- | --- | --- | --- | --- | --- | --- | --- |
| Main | 29.52 | 22.43 | 15.43 | 65.95 | 0.75 | 21.08 | 23.69 | 32.65 |
| Repeated | 29.53 | 22.72 | 15.49 | 66.27 | 0.76 | 21.11 | 23.69 | 32.67 |

The fit over volume was repeated without an outer volume.

| Fit | B (GPa) | α volume (10⁻⁶/K) |
| --- | --- | --- |
| All volumes | 18.84 | 63.31 |
| Without the smallest | 18.91 | 63.19 |
| Without the largest | 18.82 | 63.57 |

The potential was tested against r²SCAN+rVV10 (with parallel spins, and U = 3.30 eV on Cu, 1.70 eV on Mn and 2.30 eV on Ni, from the calculation of U) in a cell of 54 atoms of ordering F1-589, at rest and with every atom moved at random by about 0.06 Å along each axis, one way and then the opposite way. The part of the forces that changes sign is harmonic, and the part that keeps its sign is anharmonic.

| Part | DFT's rms force (eV/Å) | The potential's over DFT's, by least squares | Rms miss |
| --- | --- | --- | --- |
| Harmonic | 0.4520 | 1.01 | 2% |
| Anharmonic | 0.1133 | 1.03 | 5% |

Scaling each set of constants to match DFT gives a further row. The expansion goes as the cubic constants over the square of the harmonic ones, γ as their plain ratio, B as the harmonic ones, and the entropy as −1.5R times their logarithm.

| Value | Source | Arithmetic | Change |
| --- | --- | --- | --- |
| Volume expansion, first order (10⁻⁶/K) | supercell, mesh and strain | 66.27 − 65.95 | 0.32 |
| Volume expansion, first order (10⁻⁶/K) | the two theories | 63.31 − 65.95 | −2.64 |
| Volume expansion, first order (10⁻⁶/K) | the overall force ratio to DFT | 65.95 × (1.01²/1.03 − 1) | −0.63 |
| Volume expansion, quasi-harmonic over volume (10⁻⁶/K) | the two theories | 65.95 − 63.31 | 2.64 |
| Volume expansion, quasi-harmonic over volume (10⁻⁶/K) | the fit's range | 63.57 − 63.31 | 0.26 |
| Volume expansion, quasi-harmonic over volume (10⁻⁶/K) | the overall force ratio to DFT | 63.31 × (1.01²/1.03 − 1) | −0.61 |
| Grüneisen parameter, αBV/Cv | supercell, mesh and strain | 0.76 − 0.75 | 0.01 |
| Grüneisen parameter, αBV/Cv | the two theories | −2.64 × 0.0114, which is BV/Cv in 10⁶ K | −0.03 |
| Grüneisen parameter, αBV/Cv | the overall force ratio to DFT | 0.75 × (1.01/1.03 − 1) | −0.01 |
| Cp (J/(K mol of atoms)) | supercell, mesh and strain | 23.69 − 23.69 | 0.00 |
| Cp (J/(K mol of atoms)) | the expansion's bar | 2 × 2.73/65.95 × 0.41, which is Cp − Cv | 0.03 |
| Vibrational entropy (J/(K mol of atoms)) | supercell, mesh and strain | 32.67 − 32.65 | 0.02 |
| Vibrational entropy (J/(K mol of atoms)) | the overall force ratio to DFT | 1.5R × ln 1.01 | 0.12 |
| Static bulk modulus (GPa) | supercell, mesh and strain | 21.11 − 21.08 | 0.03 |
| Static bulk modulus (GPa) | the overall force ratio to DFT | 21.08 × (1/1.01 − 1) | −0.21 |
| Bulk modulus, quasi-harmonic over volume (GPa) | the fit's range | 18.91 − 18.84 | 0.07 |
| Bulk modulus, quasi-harmonic over volume (GPa) | the overall force ratio to DFT | 18.84 × (1/1.01 − 1) | −0.19 |

A value's bar is the root of the sum of the squares of its changes, and at least one in the last place that is printed.

### Ordering F1-1054

The ordering (P1, 54 atoms) was taken from DFT and relaxed again in the learned potential, since phonons need a structure at rest in the forces that are used. Its volume went from 20.990 to 21.031 Å³ per atom, a change of 0.2%, and the furthest that an atom moved within the cell was 0.022 Å. The conventional cell is then a = 6.861, b = 9.111 and c = 18.303 Å, with α = 90.8°, β = 91.7° and γ = 96.6°.

The force constants come from moving each of the 54 atoms of the primitive cell by ±0.02 Å along three axes, in a supercell of 324 atoms whose shortest repeat is 20.2 Å. On a mesh of 10×8×4 wave vectors, which avoids Γ, the frequencies reach 9.58 THz and average 5.33 THz. The lowest is 0.19 THz, so none is imaginary.

The mesh's modes are spread as follows, per atom of the crystal. Each mode is divided among the elements by their shares of its kinetic energy.

| Frequency (THz) | All | Cl | Ni | Cu | Zn | Mn |
| --- | --- | --- | --- | --- | --- | --- |
| 0.00 to 0.32 | 0.0008 | 0.0004 | 0.0001 | 0.0001 | 0.0001 | 0.0001 |
| 0.32 to 0.64 | 0.0075 | 0.0040 | 0.0007 | 0.0008 | 0.0013 | 0.0007 |
| 0.64 to 0.96 | 0.0203 | 0.0105 | 0.0019 | 0.0022 | 0.0038 | 0.0018 |
| 0.96 to 1.28 | 0.0389 | 0.0194 | 0.0034 | 0.0038 | 0.0088 | 0.0035 |
| 1.28 to 1.60 | 0.0713 | 0.0319 | 0.0047 | 0.0068 | 0.0211 | 0.0068 |
| 1.60 to 1.92 | 0.1019 | 0.0343 | 0.0044 | 0.0108 | 0.0411 | 0.0112 |
| 1.92 to 2.24 | 0.0958 | 0.0327 | 0.0050 | 0.0127 | 0.0232 | 0.0221 |
| 2.24 to 2.55 | 0.1002 | 0.0297 | 0.0062 | 0.0327 | 0.0205 | 0.0111 |
| 2.55 to 2.87 | 0.0919 | 0.0338 | 0.0114 | 0.0148 | 0.0226 | 0.0093 |
| 2.87 to 3.19 | 0.1008 | 0.0379 | 0.0171 | 0.0138 | 0.0204 | 0.0116 |
| 3.19 to 3.51 | 0.1019 | 0.0453 | 0.0114 | 0.0127 | 0.0219 | 0.0105 |
| 3.51 to 3.83 | 0.1094 | 0.0627 | 0.0083 | 0.0091 | 0.0194 | 0.0100 |
| 3.83 to 4.15 | 0.1274 | 0.0862 | 0.0077 | 0.0068 | 0.0150 | 0.0117 |
| 4.15 to 4.47 | 0.1328 | 0.0968 | 0.0081 | 0.0061 | 0.0114 | 0.0103 |
| 4.47 to 4.79 | 0.1432 | 0.1068 | 0.0131 | 0.0064 | 0.0102 | 0.0068 |
| 4.79 to 5.11 | 0.1365 | 0.1079 | 0.0092 | 0.0063 | 0.0094 | 0.0036 |
| 5.11 to 5.43 | 0.1461 | 0.1218 | 0.0079 | 0.0052 | 0.0076 | 0.0036 |
| 5.43 to 5.75 | 0.1361 | 0.1175 | 0.0063 | 0.0022 | 0.0064 | 0.0037 |
| 5.75 to 6.07 | 0.1125 | 0.0935 | 0.0055 | 0.0017 | 0.0070 | 0.0047 |
| 6.07 to 6.39 | 0.1091 | 0.0856 | 0.0078 | 0.0019 | 0.0084 | 0.0055 |
| 6.39 to 6.71 | 0.1024 | 0.0784 | 0.0084 | 0.0019 | 0.0062 | 0.0076 |
| 6.71 to 7.03 | 0.1214 | 0.0920 | 0.0104 | 0.0017 | 0.0066 | 0.0106 |
| 7.03 to 7.35 | 0.1296 | 0.1032 | 0.0108 | 0.0016 | 0.0066 | 0.0075 |
| 7.35 to 7.66 | 0.1955 | 0.1662 | 0.0109 | 0.0028 | 0.0076 | 0.0081 |
| 7.66 to 7.98 | 0.1639 | 0.1345 | 0.0106 | 0.0033 | 0.0064 | 0.0090 |
| 7.98 to 8.30 | 0.1709 | 0.1295 | 0.0146 | 0.0065 | 0.0074 | 0.0129 |
| 8.30 to 8.62 | 0.0917 | 0.0574 | 0.0115 | 0.0062 | 0.0075 | 0.0091 |
| 8.62 to 8.94 | 0.0627 | 0.0364 | 0.0030 | 0.0125 | 0.0036 | 0.0072 |
| 8.94 to 9.26 | 0.0466 | 0.0266 | 0.0011 | 0.0165 | 0.0014 | 0.0011 |
| 9.26 to 9.58 | 0.0309 | 0.0170 | 0.0006 | 0.0122 | 0.0006 | 0.0004 |

#### Heat capacity and entropy

With x = hν/kT, a mode adds k·x²eˣ/(eˣ − 1)² to the heat capacity, k[x/(eˣ − 1) − ln(1 − e⁻ˣ)] to the entropy, and hν/2 + kT ln(1 − e⁻ˣ) to the free energy. These are averaged over the mesh, and given per atom. The mean square frequency is 33.43 THz², which corresponds to a Debye temperature of (h/k)·√(5⟨ν²⟩/3) = 358 K.

| T (K) | Free energy (meV) | Energy (meV) | Entropy (k) | Cv (k) | Cv (J/(g K)) |
| --- | --- | --- | --- | --- | --- |
| 0 | 33.07 | 33.07 | 0.0000 | 0.0000 | 0.0000 |
| 30 | 32.96 | 33.34 | 0.1459 | 0.3272 | 0.0618 |
| 40 | 32.79 | 33.71 | 0.2694 | 0.5461 | 0.1031 |
| 50 | 32.49 | 34.29 | 0.4164 | 0.7818 | 0.1477 |
| 75 | 31.15 | 36.60 | 0.8435 | 1.3490 | 0.2548 |
| 100 | 28.84 | 40.01 | 1.2957 | 1.7927 | 0.3386 |
| 125 | 25.57 | 44.23 | 1.7315 | 2.1053 | 0.3976 |
| 150 | 21.40 | 49.01 | 2.1356 | 2.3212 | 0.4384 |
| 200 | 10.63 | 59.63 | 2.8430 | 2.5799 | 0.4873 |
| 250 | −2.93 | 71.07 | 3.4350 | 2.7182 | 0.5134 |
| 300 | −18.84 | 82.97 | 3.9383 | 2.7991 | 0.5287 |
| 350 | −36.77 | 95.15 | 4.3739 | 2.8500 | 0.5383 |
| 400 | −56.46 | 107.51 | 4.7568 | 2.8839 | 0.5447 |
| 450 | −77.70 | 119.99 | 5.0979 | 2.9076 | 0.5492 |
| 500 | −100.34 | 132.55 | 5.4052 | 2.9247 | 0.5524 |
| 600 | −149.29 | 157.86 | 5.9406 | 2.9474 | 0.5567 |
| 700 | −202.50 | 183.32 | 6.3961 | 2.9612 | 0.5593 |
| 800 | −259.36 | 208.88 | 6.7921 | 2.9702 | 0.5610 |
| 900 | −319.42 | 234.51 | 7.1423 | 2.9764 | 0.5622 |
| 1000 | −382.35 | 260.18 | 7.4562 | 2.9809 | 0.5630 |

#### Stiffness

The cell was strained by ±0.6% in each of the six Voigt directions, with shears as engineering strains, and its atoms were relaxed each time. x, y and z are the Cartesian axes in which the conventional cell's unit vectors are a = (1.000, 0.002, 0.001), b = (−0.117, 0.993, −0.002), c = (−0.031, −0.016, 0.999). Stresses are in GPa, and positive in tension.

| Strain | xx | yy | zz | yz | xz | xy | Energy (meV/atom) | Largest shift (Å) |
| --- | --- | --- | --- | --- | --- | --- | --- | --- |
| +xx | 0.148 | 0.120 | 0.079 | 0.004 | 0.001 | 0.030 | 0.062 | 0.011 |
| −xx | −0.163 | −0.125 | −0.084 | −0.003 | 0.001 | −0.029 | 0.066 | 0.011 |
| +yy | 0.119 | 0.281 | 0.129 | 0.027 | 0.014 | 0.100 | 0.114 | 0.014 |
| −yy | −0.127 | −0.295 | −0.133 | −0.029 | −0.012 | −0.102 | 0.118 | 0.013 |
| +zz | 0.079 | 0.128 | 0.506 | 0.035 | 0.024 | 0.045 | 0.203 | 0.010 |
| −zz | −0.083 | −0.134 | −0.524 | −0.036 | −0.026 | −0.047 | 0.205 | 0.010 |
| +yz | 0.003 | 0.027 | 0.034 | 0.125 | 0.057 | 0.010 | 0.052 | 0.007 |
| −yz | −0.004 | −0.029 | −0.038 | −0.125 | −0.057 | −0.010 | 0.052 | 0.008 |
| +xz | −0.001 | 0.012 | 0.024 | 0.058 | 0.066 | 0.001 | 0.029 | 0.008 |
| −xz | 0.000 | −0.014 | −0.026 | −0.056 | −0.067 | 0.000 | 0.029 | 0.007 |
| +xy | 0.029 | 0.099 | 0.046 | 0.010 | 0.000 | 0.105 | 0.044 | 0.007 |
| −xy | −0.030 | −0.103 | −0.046 | −0.010 | 0.000 | −0.106 | 0.044 | 0.007 |

Each column of the stiffness is the difference between two such stresses over 0.012. So C₁₁ = (0.148 − (−0.163))/0.012 = 26.0 GPa. Making the matrix symmetric and giving it the relaxed structure's symmetry changes no entry by more than 0.1 GPa.

| C (GPa) | xx | yy | zz | yz | xz | xy |
| --- | --- | --- | --- | --- | --- | --- |
| xx | 26.0 | 20.5 | 13.6 | 0.6 | −0.1 | 4.9 |
| yy | 20.5 | 48.0 | 21.8 | 4.7 | 2.1 | 16.8 |
| zz | 13.6 | 21.8 | 85.8 | 5.9 | 4.1 | 7.7 |
| yz | 0.6 | 4.7 | 5.9 | 20.9 | 9.5 | 1.7 |
| xz | −0.1 | 2.1 | 4.1 | 9.5 | 11.1 | 0.0 |
| xy | 4.9 | 16.8 | 7.7 | 1.7 | 0.0 | 17.5 |

Its least eigenvalue is 5.2 GPa, so it resists every strain. Its inverse is the compliance S, and one over the sum of S's upper left nine entries is the static bulk modulus under even pressure, 20.3 GPa.

#### Grüneisen parameters

The force constants were calculated again in each of the twelve strained cells. A mode with eigenvector e and angular frequency ω then has γᵢ = −⟨e|∂D/∂εᵢ|e⟩/(2ω²) = −∂ln ω/∂εᵢ, where D is the dynamical matrix, and its volume parameter is the mean of γ along x, y and z. The optical modes at Γ are these. Modes within 0.005 THz share their mean. No separate long-range electric term is added to the phonons, so the splitting of longitudinal from transverse optical modes is missing at Γ and rough near it.

| Mode | THz | Mostly | γ xx | γ yy | γ zz | γ volume |
| --- | --- | --- | --- | --- | --- | --- |
| 4 | 0.89 | Cl 51% | 2.41 | 1.41 | −0.04 | 1.26 |
| 5 | 0.90 | Cl 51% | 2.54 | 1.58 | 0.34 | 1.48 |
| 6 | 1.39 | Cl 48% | 1.00 | 1.49 | 2.90 | 1.80 |
| 7 | 1.45 | Cl 47% | 0.50 | 1.02 | 2.24 | 1.25 |
| 8 | 1.62 | Zn 57% | 1.77 | 2.76 | 0.56 | 1.70 |
| 9 | 1.63 | Zn 40% | 1.44 | 2.53 | 0.98 | 1.65 |
| 10 | 1.69 | Zn 56% | 1.92 | 2.61 | 1.11 | 1.88 |
| 11 | 1.76 | Zn 74% | 1.21 | 1.70 | 1.61 | 1.51 |
| 12 | 1.83 | Zn 35% | 0.68 | 0.93 | 0.91 | 0.84 |
| 13 | 1.87 | Cl 34% | 0.94 | 1.78 | 0.45 | 1.06 |
| 14 | 1.99 | Cl 36% | 0.85 | 1.09 | 0.89 | 0.94 |
| 15 | 2.04 | Mn 36% | 0.59 | 0.91 | 0.50 | 0.66 |
| 16 | 2.17 | Mn 32% | 0.71 | 1.26 | 0.56 | 0.84 |
| 17 | 2.26 | Cu 36% | 1.01 | 1.37 | 0.47 | 0.95 |
| 18 | 2.31 | Cu 40% | 1.07 | 1.58 | 0.53 | 1.06 |
| 19 | 2.34 | Cu 41% | 0.68 | 1.11 | 0.86 | 0.88 |
| 20 | 2.37 | Zn 33% | 0.85 | 1.16 | 1.74 | 1.25 |
| 21 | 2.41 | Cl 39% | 1.00 | 1.31 | 1.54 | 1.28 |
| 22 | 2.45 | Cl 38% | 0.54 | 0.87 | 1.46 | 0.95 |
| 23 | 2.49 | Cl 39% | 0.79 | 1.00 | 1.31 | 1.03 |
| 24 | 2.52 | Cl 41% | 0.82 | 1.31 | 1.34 | 1.16 |
| 25 | 2.58 | Cl 45% | 0.54 | 0.89 | 1.81 | 1.08 |
| 26 | 2.62 | Cl 42% | 0.60 | 0.94 | 1.14 | 0.89 |
| 27 | 2.67 | Cl 42% | 0.59 | 0.75 | 1.48 | 0.94 |
| 28 | 2.70 | Cl 42% | 0.77 | 1.06 | 1.35 | 1.06 |
| 29 | 2.75 | Cl 40% | 0.64 | 0.89 | 1.10 | 0.88 |
| 30 | 2.77 | Cl 40% | 0.47 | 0.46 | 1.19 | 0.71 |
| 31 | 2.93 | Cl 39% | 0.81 | 1.09 | 0.92 | 0.94 |
| 32 | 3.03 | Cl 38% | 1.07 | 1.82 | 1.57 | 1.49 |
| 33 | 3.07 | Cl 30% | 0.81 | 1.43 | 0.87 | 1.04 |
| 34 | 3.16 | Cl 37% | 0.97 | 1.45 | 0.70 | 1.04 |
| 35 | 3.24 | Cl 41% | 0.71 | 1.24 | 1.38 | 1.11 |
| 36 | 3.29 | Cl 46% | 1.00 | 1.71 | 1.63 | 1.45 |
| 37 | 3.34 | Cl 52% | 0.98 | 1.44 | 1.17 | 1.20 |
| 38 | 3.48 | Cl 59% | 0.98 | 1.69 | 1.23 | 1.30 |
| 39 | 3.50 | Zn 37% | 0.74 | 1.30 | 1.03 | 1.02 |
| 40 | 3.50 | Cl 43% | 0.74 | 1.30 | 1.03 | 1.02 |
| 41 | 3.57 | Cl 45% | 0.72 | 1.24 | 1.24 | 1.07 |
| 42 | 3.61 | Cl 58% | 0.68 | 1.12 | 1.15 | 0.99 |
| 43 | 3.66 | Cl 55% | 1.11 | 1.58 | 1.33 | 1.34 |
| 44 | 3.72 | Cl 63% | 1.07 | 1.45 | 1.24 | 1.25 |
| 45 | 3.76 | Cl 55% | 0.85 | 1.28 | 0.96 | 1.03 |
| 46 | 3.83 | Cl 68% | 1.26 | 1.29 | 1.31 | 1.29 |
| 47 | 3.88 | Cl 72% | 1.23 | 1.50 | 1.29 | 1.34 |
| 48 | 3.92 | Cl 66% | 0.84 | 1.17 | 1.48 | 1.17 |
| 49 | 3.96 | Cl 62% | 0.71 | 1.07 | 1.06 | 0.95 |
| 50 | 4.02 | Cl 77% | 0.87 | 0.96 | 1.45 | 1.09 |
| 51 | 4.03 | Cl 72% | 1.11 | 1.21 | 1.02 | 1.11 |
| 52 | 4.12 | Cl 67% | 0.73 | 1.16 | 1.30 | 1.06 |
| 53 | 4.15 | Cl 70% | 0.74 | 0.97 | 1.16 | 0.96 |
| 54 | 4.17 | Cl 81% | 1.30 | 0.84 | 0.53 | 0.89 |
| 55 | 4.22 | Cl 76% | 0.66 | 0.99 | 1.41 | 1.02 |
| 56 | 4.24 | Cl 68% | 0.69 | 0.92 | 1.38 | 1.00 |
| 57 | 4.31 | Cl 64% | 0.87 | 0.90 | 1.16 | 0.98 |
| 58 | 4.33 | Cl 64% | 0.56 | 0.69 | 0.93 | 0.73 |
| 59 | 4.35 | Cl 69% | 0.79 | 0.95 | 1.57 | 1.10 |
| 60 | 4.44 | Cl 64% | 0.71 | 0.81 | 1.09 | 0.87 |
| 61 | 4.50 | Cl 79% | 1.19 | 1.09 | 1.06 | 1.11 |
| 62 | 4.55 | Cl 77% | 0.49 | 0.64 | 0.95 | 0.70 |
| 63 | 4.56 | Cl 72% | 0.72 | 1.03 | 1.01 | 0.92 |
| 64 | 4.57 | Cl 79% | 0.72 | 1.03 | 1.01 | 0.92 |
| 65 | 4.64 | Cl 81% | 1.04 | 1.13 | 1.23 | 1.13 |
| 66 | 4.70 | Cl 73% | 0.86 | 0.98 | 0.75 | 0.86 |
| 67 | 4.72 | Cl 71% | 0.81 | 0.97 | 1.15 | 0.98 |
| 68 | 4.78 | Cl 75% | 0.72 | 1.16 | 0.82 | 0.90 |
| 69 | 4.82 | Cl 62% | 0.61 | 0.62 | 1.14 | 0.79 |
| 70 | 4.88 | Cl 87% | 0.86 | 1.26 | 0.55 | 0.89 |
| 71 | 4.90 | Cl 81% | 0.77 | 1.10 | 1.30 | 1.06 |
| 72 | 4.95 | Cl 79% | 0.66 | 0.82 | 1.55 | 1.01 |
| 73 | 4.96 | Cl 79% | 0.71 | 1.21 | 0.67 | 0.87 |
| 74 | 5.12 | Cl 81% | 0.48 | 0.64 | 1.44 | 0.85 |
| 75 | 5.14 | Cl 74% | 0.49 | 0.79 | 1.12 | 0.80 |
| 76 | 5.18 | Cl 79% | 0.58 | 0.86 | 1.35 | 0.93 |
| 77 | 5.20 | Cl 78% | 0.71 | 1.11 | 0.75 | 0.86 |
| 78 | 5.23 | Cl 83% | 0.78 | 0.99 | 1.29 | 1.02 |
| 79 | 5.29 | Cl 85% | 0.72 | 0.64 | 0.94 | 0.77 |
| 80 | 5.32 | Cl 83% | 0.63 | 0.75 | 1.10 | 0.83 |
| 81 | 5.34 | Cl 80% | 0.58 | 0.83 | 1.07 | 0.82 |
| 82 | 5.36 | Cl 86% | 0.55 | 0.84 | 1.39 | 0.93 |
| 83 | 5.42 | Cl 88% | 0.53 | 0.91 | 1.72 | 1.05 |
| 84 | 5.49 | Cl 81% | 0.52 | 1.06 | 1.03 | 0.87 |
| 85 | 5.53 | Cl 85% | 0.64 | 0.89 | 1.35 | 0.96 |
| 86 | 5.55 | Cl 88% | 0.62 | 0.99 | 1.37 | 1.00 |
| 87 | 5.61 | Cl 89% | 0.58 | 0.75 | 1.54 | 0.96 |
| 88 | 5.66 | Cl 88% | 0.62 | 0.89 | 1.43 | 0.98 |
| 89 | 5.71 | Cl 84% | 0.68 | 0.85 | 1.50 | 1.01 |
| 90 | 5.75 | Cl 85% | 0.73 | 0.96 | 0.88 | 0.86 |
| 91 | 5.80 | Cl 86% | 0.48 | 0.92 | 1.59 | 0.99 |
| 92 | 5.84 | Cl 90% | 0.37 | 0.62 | 1.27 | 0.75 |
| 93 | 5.93 | Cl 78% | 0.66 | 0.89 | 1.27 | 0.94 |
| 94 | 6.00 | Cl 73% | 0.78 | 1.29 | 0.94 | 1.00 |
| 95 | 6.04 | Cl 73% | 0.81 | 1.41 | 1.09 | 1.10 |
| 96 | 6.08 | Cl 81% | 0.66 | 1.08 | 1.32 | 1.02 |
| 97 | 6.13 | Cl 72% | 0.71 | 1.19 | 1.03 | 0.98 |
| 98 | 6.21 | Cl 80% | 0.80 | 1.20 | 1.18 | 1.06 |
| 99 | 6.23 | Cl 79% | 0.79 | 1.17 | 0.93 | 0.96 |
| 100 | 6.28 | Cl 75% | 0.57 | 1.00 | 1.14 | 0.90 |
| 101 | 6.32 | Cl 72% | 0.73 | 1.16 | 0.95 | 0.95 |
| 102 | 6.40 | Cl 84% | 0.75 | 0.98 | 0.90 | 0.88 |
| 103 | 6.41 | Cl 80% | 0.53 | 0.91 | 1.12 | 0.85 |
| 104 | 6.44 | Cl 76% | 0.59 | 1.12 | 0.84 | 0.85 |
| 105 | 6.49 | Cl 75% | 0.78 | 1.45 | 0.97 | 1.06 |
| 106 | 6.55 | Cl 82% | 0.58 | 1.13 | 1.28 | 1.00 |
| 107 | 6.57 | Cl 83% | 0.72 | 1.09 | 0.89 | 0.90 |
| 108 | 6.62 | Cl 76% | 0.85 | 1.42 | 1.13 | 1.13 |
| 109 | 6.70 | Cl 77% | 0.54 | 0.86 | 1.28 | 0.90 |
| 110 | 6.72 | Cl 82% | 0.72 | 1.13 | 0.80 | 0.88 |
| 111 | 6.78 | Cl 81% | 0.64 | 0.89 | 1.54 | 1.02 |
| 112 | 6.85 | Cl 74% | 0.72 | 1.19 | 1.45 | 1.12 |
| 113 | 6.88 | Cl 75% | 0.62 | 1.23 | 1.27 | 1.04 |
| 114 | 6.93 | Cl 74% | 0.49 | 0.76 | 1.44 | 0.90 |
| 115 | 6.99 | Cl 78% | 0.46 | 0.68 | 1.74 | 0.96 |
| 116 | 7.16 | Cl 84% | 0.51 | 0.80 | 1.19 | 0.83 |
| 117 | 7.22 | Cl 89% | 0.49 | 0.60 | 1.08 | 0.73 |
| 118 | 7.25 | Cl 80% | 0.42 | 0.76 | 1.50 | 0.89 |
| 119 | 7.30 | Cl 87% | 0.47 | 0.60 | 1.14 | 0.74 |
| 120 | 7.34 | Cl 83% | 0.43 | 0.53 | 1.32 | 0.76 |
| 121 | 7.36 | Cl 83% | 0.41 | 0.66 | 1.22 | 0.76 |
| 122 | 7.39 | Cl 79% | 0.50 | 0.56 | 1.45 | 0.83 |
| 123 | 7.41 | Cl 82% | 0.46 | 0.68 | 1.48 | 0.87 |
| 124 | 7.44 | Cl 73% | 0.30 | 0.59 | 1.58 | 0.82 |
| 125 | 7.49 | Cl 86% | 0.44 | 0.65 | 1.03 | 0.70 |
| 126 | 7.51 | Cl 90% | 0.43 | 0.66 | 1.03 | 0.71 |
| 127 | 7.52 | Cl 91% | 0.41 | 0.59 | 0.94 | 0.65 |
| 128 | 7.57 | Cl 80% | 0.44 | 0.77 | 0.94 | 0.72 |
| 129 | 7.59 | Cl 94% | 0.44 | 0.66 | 0.92 | 0.68 |
| 130 | 7.61 | Cl 88% | 0.43 | 0.69 | 0.77 | 0.63 |
| 131 | 7.65 | Cl 87% | 0.42 | 0.71 | 0.82 | 0.65 |
| 132 | 7.68 | Cl 93% | 0.43 | 0.54 | 0.96 | 0.64 |
| 133 | 7.73 | Cl 85% | 0.38 | 0.69 | 0.94 | 0.67 |
| 134 | 7.76 | Cl 78% | 0.40 | 0.79 | 0.83 | 0.67 |
| 135 | 7.78 | Cl 89% | 0.40 | 0.68 | 0.75 | 0.61 |
| 136 | 7.80 | Cl 79% | 0.39 | 0.65 | 0.94 | 0.66 |
| 137 | 7.84 | Cl 73% | 0.38 | 0.80 | 1.24 | 0.81 |
| 138 | 7.90 | Cl 79% | 0.43 | 0.63 | 0.97 | 0.68 |
| 139 | 7.93 | Cl 71% | 0.31 | 0.74 | 0.93 | 0.66 |
| 140 | 7.97 | Cl 88% | 0.31 | 0.44 | 0.88 | 0.55 |
| 141 | 8.00 | Cl 91% | 0.21 | 0.47 | 0.91 | 0.53 |
| 142 | 8.03 | Cl 87% | 0.20 | 0.56 | 1.01 | 0.59 |
| 143 | 8.07 | Cl 72% | 0.27 | 0.52 | 1.19 | 0.66 |
| 144 | 8.08 | Cl 83% | 0.29 | 0.56 | 0.91 | 0.59 |
| 145 | 8.09 | Cl 72% | 0.30 | 0.68 | 0.79 | 0.59 |
| 146 | 8.14 | Cl 69% | 0.47 | 0.86 | 0.70 | 0.68 |
| 147 | 8.16 | Cl 77% | 0.29 | 0.60 | 0.91 | 0.60 |
| 148 | 8.19 | Cl 73% | 0.32 | 0.63 | 0.97 | 0.64 |
| 149 | 8.27 | Cl 67% | 0.12 | 0.52 | 1.11 | 0.58 |
| 150 | 8.28 | Cl 66% | 0.18 | 0.69 | 0.95 | 0.61 |
| 151 | 8.39 | Cl 59% | 0.35 | 0.69 | 0.96 | 0.67 |
| 152 | 8.41 | Cl 60% | 0.28 | 0.70 | 0.79 | 0.59 |
| 153 | 8.53 | Cl 59% | 0.22 | 0.68 | 0.88 | 0.60 |
| 154 | 8.53 | Cl 68% | 0.24 | 0.49 | 1.00 | 0.58 |
| 155 | 8.60 | Cl 57% | 0.30 | 0.43 | 1.12 | 0.62 |
| 156 | 8.74 | Cl 56% | 0.06 | 0.29 | 0.97 | 0.44 |
| 157 | 8.79 | Cl 57% | 0.08 | 0.28 | 0.94 | 0.43 |
| 158 | 8.91 | Cl 58% | 0.01 | −0.19 | 1.62 | 0.48 |
| 159 | 9.09 | Cl 57% | 0.23 | 0.72 | 0.27 | 0.41 |
| 160 | 9.15 | Cl 56% | 0.16 | 0.42 | 0.54 | 0.37 |
| 161 | 9.28 | Cl 56% | 0.02 | −0.50 | 1.53 | 0.35 |
| 162 | 9.47 | Cl 56% | 0.20 | 0.26 | 0.66 | 0.37 |

Over the whole mesh, with the branches numbered by frequency at each wave vector:

| Branch | Range (THz) | Mean γ | Its standard deviation | Heat capacity at 300 K (k) | Mostly |
| --- | --- | --- | --- | --- | --- |
| 1 | 0.19 to 1.18 | 2.74 | 0.83 | 0.999 | Cl 52% |
| 2 | 0.23 to 1.29 | 2.51 | 0.77 | 0.998 | Cl 51% |
| 3 | 0.38 to 1.40 | 2.46 | 0.96 | 0.997 | Cl 50% |
| 4 | 0.77 to 1.45 | 2.42 | 0.84 | 0.997 | Cl 49% |
| 5 | 1.02 to 1.49 | 2.31 | 0.71 | 0.996 | Cl 48% |
| 6 | 1.25 to 1.57 | 2.15 | 0.65 | 0.996 | Cl 46% |
| 7 | 1.39 to 1.60 | 1.96 | 0.49 | 0.995 | Cl 42% |
| 8 | 1.44 to 1.67 | 1.76 | 0.34 | 0.995 | Cl 39% |
| 9 | 1.59 to 1.72 | 1.62 | 0.22 | 0.994 | Zn 42% |
| 10 | 1.61 to 1.78 | 1.55 | 0.20 | 0.994 | Zn 45% |
| 11 | 1.68 to 1.86 | 1.47 | 0.19 | 0.993 | Zn 41% |
| 12 | 1.78 to 1.90 | 1.37 | 0.19 | 0.993 | Zn 39% |
| 13 | 1.82 to 1.96 | 1.23 | 0.18 | 0.992 | Zn 33% |
| 14 | 1.86 to 2.02 | 1.13 | 0.24 | 0.992 | Cl 35% |
| 15 | 1.94 to 2.09 | 1.03 | 0.18 | 0.991 | Cl 34% |
| 16 | 2.00 to 2.19 | 0.96 | 0.22 | 0.991 | Cl 33% |
| 17 | 2.06 to 2.25 | 0.91 | 0.23 | 0.990 | Cl 33% |
| 18 | 2.11 to 2.28 | 0.98 | 0.26 | 0.990 | Cl 33% |
| 19 | 2.13 to 2.33 | 1.03 | 0.20 | 0.989 | Cl 32% |
| 20 | 2.25 to 2.36 | 1.00 | 0.15 | 0.989 | Cu 36% |
| 21 | 2.30 to 2.41 | 0.96 | 0.14 | 0.988 | Cu 40% |
| 22 | 2.32 to 2.49 | 1.01 | 0.15 | 0.988 | Cu 33% |
| 23 | 2.40 to 2.59 | 1.03 | 0.21 | 0.987 | Cl 31% |
| 24 | 2.45 to 2.67 | 1.18 | 0.26 | 0.986 | Cl 37% |
| 25 | 2.53 to 2.74 | 1.08 | 0.12 | 0.985 | Cl 37% |
| 26 | 2.59 to 2.79 | 0.97 | 0.16 | 0.985 | Cl 37% |
| 27 | 2.64 to 2.85 | 0.97 | 0.15 | 0.984 | Cl 37% |
| 28 | 2.71 to 2.87 | 1.00 | 0.14 | 0.983 | Cl 36% |
| 29 | 2.77 to 2.95 | 0.94 | 0.15 | 0.983 | Cl 37% |
| 30 | 2.86 to 2.98 | 1.01 | 0.12 | 0.982 | Cl 37% |
| 31 | 2.92 to 3.04 | 1.01 | 0.10 | 0.981 | Cl 37% |
| 32 | 2.97 to 3.11 | 1.02 | 0.22 | 0.981 | Cl 38% |
| 33 | 3.06 to 3.17 | 0.90 | 0.15 | 0.980 | Cl 38% |
| 34 | 3.13 to 3.22 | 0.89 | 0.08 | 0.979 | Cl 38% |
| 35 | 3.17 to 3.27 | 1.00 | 0.12 | 0.978 | Cl 41% |
| 36 | 3.22 to 3.34 | 0.99 | 0.13 | 0.977 | Cl 41% |
| 37 | 3.27 to 3.40 | 1.07 | 0.17 | 0.977 | Cl 45% |
| 38 | 3.33 to 3.47 | 1.09 | 0.18 | 0.976 | Cl 47% |
| 39 | 3.38 to 3.54 | 1.18 | 0.14 | 0.975 | Cl 48% |
| 40 | 3.42 to 3.58 | 1.15 | 0.14 | 0.974 | Cl 48% |
| 41 | 3.48 to 3.63 | 1.22 | 0.20 | 0.973 | Cl 55% |
| 42 | 3.56 to 3.71 | 1.17 | 0.14 | 0.972 | Cl 54% |
| 43 | 3.59 to 3.75 | 1.24 | 0.14 | 0.972 | Cl 59% |
| 44 | 3.63 to 3.80 | 1.24 | 0.16 | 0.971 | Cl 60% |
| 45 | 3.74 to 3.86 | 1.17 | 0.15 | 0.970 | Cl 61% |
| 46 | 3.77 to 3.91 | 1.24 | 0.13 | 0.969 | Cl 66% |
| 47 | 3.83 to 3.93 | 1.24 | 0.15 | 0.968 | Cl 68% |
| 48 | 3.90 to 3.97 | 1.20 | 0.16 | 0.968 | Cl 65% |
| 49 | 3.93 to 4.03 | 1.12 | 0.14 | 0.967 | Cl 64% |
| 50 | 3.98 to 4.06 | 1.16 | 0.09 | 0.966 | Cl 70% |
| 51 | 4.02 to 4.13 | 1.10 | 0.11 | 0.965 | Cl 69% |
| 52 | 4.07 to 4.16 | 1.07 | 0.10 | 0.965 | Cl 72% |
| 53 | 4.11 to 4.19 | 1.04 | 0.11 | 0.964 | Cl 69% |
| 54 | 4.14 to 4.27 | 1.01 | 0.12 | 0.963 | Cl 71% |
| 55 | 4.19 to 4.30 | 0.99 | 0.08 | 0.963 | Cl 72% |
| 56 | 4.23 to 4.33 | 1.00 | 0.10 | 0.962 | Cl 71% |
| 57 | 4.28 to 4.40 | 0.98 | 0.10 | 0.961 | Cl 75% |
| 58 | 4.32 to 4.44 | 0.97 | 0.09 | 0.960 | Cl 75% |
| 59 | 4.35 to 4.49 | 1.00 | 0.07 | 0.959 | Cl 76% |
| 60 | 4.44 to 4.52 | 0.98 | 0.11 | 0.958 | Cl 74% |
| 61 | 4.47 to 4.55 | 0.95 | 0.10 | 0.958 | Cl 75% |
| 62 | 4.50 to 4.59 | 0.93 | 0.09 | 0.957 | Cl 76% |
| 63 | 4.54 to 4.62 | 0.95 | 0.07 | 0.956 | Cl 76% |
| 64 | 4.57 to 4.68 | 0.92 | 0.06 | 0.956 | Cl 77% |
| 65 | 4.62 to 4.72 | 0.90 | 0.08 | 0.955 | Cl 75% |
| 66 | 4.68 to 4.76 | 0.87 | 0.07 | 0.954 | Cl 71% |
| 67 | 4.72 to 4.82 | 0.89 | 0.08 | 0.953 | Cl 73% |
| 68 | 4.76 to 4.85 | 0.91 | 0.08 | 0.952 | Cl 75% |
| 69 | 4.79 to 4.90 | 0.84 | 0.08 | 0.951 | Cl 74% |
| 70 | 4.84 to 4.94 | 0.87 | 0.07 | 0.951 | Cl 78% |
| 71 | 4.87 to 4.97 | 0.91 | 0.06 | 0.950 | Cl 81% |
| 72 | 4.92 to 5.00 | 0.95 | 0.06 | 0.949 | Cl 80% |
| 73 | 4.96 to 5.04 | 0.96 | 0.06 | 0.948 | Cl 81% |
| 74 | 5.00 to 5.10 | 0.92 | 0.05 | 0.947 | Cl 83% |
| 75 | 5.07 to 5.16 | 0.86 | 0.10 | 0.946 | Cl 79% |
| 76 | 5.10 to 5.17 | 0.89 | 0.08 | 0.945 | Cl 81% |
| 77 | 5.15 to 5.22 | 0.89 | 0.07 | 0.945 | Cl 82% |
| 78 | 5.19 to 5.26 | 0.90 | 0.06 | 0.944 | Cl 83% |
| 79 | 5.22 to 5.28 | 0.92 | 0.07 | 0.943 | Cl 83% |
| 80 | 5.26 to 5.34 | 0.94 | 0.05 | 0.942 | Cl 84% |
| 81 | 5.30 to 5.39 | 0.94 | 0.06 | 0.941 | Cl 85% |
| 82 | 5.34 to 5.46 | 0.96 | 0.07 | 0.940 | Cl 85% |
| 83 | 5.38 to 5.50 | 0.97 | 0.06 | 0.939 | Cl 85% |
| 84 | 5.42 to 5.55 | 0.99 | 0.06 | 0.938 | Cl 87% |
| 85 | 5.45 to 5.61 | 0.99 | 0.05 | 0.937 | Cl 86% |
| 86 | 5.47 to 5.66 | 0.97 | 0.05 | 0.936 | Cl 87% |
| 87 | 5.52 to 5.73 | 0.95 | 0.05 | 0.936 | Cl 87% |
| 88 | 5.57 to 5.76 | 0.96 | 0.05 | 0.935 | Cl 87% |
| 89 | 5.59 to 5.79 | 0.92 | 0.04 | 0.934 | Cl 86% |
| 90 | 5.65 to 5.85 | 0.94 | 0.05 | 0.933 | Cl 86% |
| 91 | 5.68 to 5.89 | 0.93 | 0.06 | 0.932 | Cl 85% |
| 92 | 5.71 to 5.93 | 0.94 | 0.06 | 0.930 | Cl 84% |
| 93 | 5.78 to 5.99 | 0.94 | 0.06 | 0.929 | Cl 83% |
| 94 | 5.86 to 6.02 | 0.92 | 0.06 | 0.928 | Cl 83% |
| 95 | 5.91 to 6.08 | 0.96 | 0.07 | 0.927 | Cl 81% |
| 96 | 5.97 to 6.12 | 0.97 | 0.06 | 0.926 | Cl 81% |
| 97 | 6.04 to 6.16 | 0.96 | 0.07 | 0.924 | Cl 80% |
| 98 | 6.10 to 6.22 | 0.98 | 0.06 | 0.923 | Cl 79% |
| 99 | 6.15 to 6.26 | 0.97 | 0.05 | 0.922 | Cl 79% |
| 100 | 6.20 to 6.29 | 0.99 | 0.07 | 0.921 | Cl 78% |
| 101 | 6.26 to 6.36 | 0.98 | 0.08 | 0.919 | Cl 77% |
| 102 | 6.31 to 6.43 | 0.97 | 0.06 | 0.918 | Cl 76% |
| 103 | 6.37 to 6.53 | 1.00 | 0.06 | 0.916 | Cl 77% |
| 104 | 6.39 to 6.59 | 0.96 | 0.06 | 0.915 | Cl 77% |
| 105 | 6.45 to 6.65 | 0.98 | 0.06 | 0.913 | Cl 75% |
| 106 | 6.48 to 6.72 | 0.95 | 0.04 | 0.912 | Cl 76% |
| 107 | 6.53 to 6.78 | 0.92 | 0.05 | 0.910 | Cl 76% |
| 108 | 6.56 to 6.84 | 0.94 | 0.08 | 0.909 | Cl 75% |
| 109 | 6.64 to 6.88 | 0.91 | 0.05 | 0.908 | Cl 78% |
| 110 | 6.71 to 6.90 | 0.92 | 0.05 | 0.906 | Cl 77% |
| 111 | 6.76 to 6.95 | 0.93 | 0.06 | 0.905 | Cl 77% |
| 112 | 6.83 to 7.00 | 0.93 | 0.07 | 0.904 | Cl 75% |
| 113 | 6.88 to 7.05 | 0.92 | 0.06 | 0.903 | Cl 74% |
| 114 | 6.93 to 7.08 | 0.89 | 0.04 | 0.902 | Cl 75% |
| 115 | 6.97 to 7.13 | 0.89 | 0.05 | 0.900 | Cl 75% |
| 116 | 7.08 to 7.19 | 0.85 | 0.04 | 0.898 | Cl 78% |
| 117 | 7.17 to 7.23 | 0.75 | 0.03 | 0.896 | Cl 83% |
| 118 | 7.20 to 7.27 | 0.79 | 0.05 | 0.895 | Cl 80% |
| 119 | 7.23 to 7.31 | 0.78 | 0.04 | 0.895 | Cl 82% |
| 120 | 7.26 to 7.34 | 0.78 | 0.03 | 0.894 | Cl 81% |
| 121 | 7.29 to 7.38 | 0.79 | 0.04 | 0.893 | Cl 80% |
| 122 | 7.31 to 7.41 | 0.78 | 0.04 | 0.892 | Cl 80% |
| 123 | 7.33 to 7.43 | 0.78 | 0.04 | 0.891 | Cl 80% |
| 124 | 7.38 to 7.48 | 0.74 | 0.04 | 0.890 | Cl 82% |
| 125 | 7.44 to 7.50 | 0.73 | 0.05 | 0.889 | Cl 85% |
| 126 | 7.48 to 7.53 | 0.69 | 0.04 | 0.888 | Cl 88% |
| 127 | 7.50 to 7.55 | 0.67 | 0.03 | 0.887 | Cl 88% |
| 128 | 7.54 to 7.59 | 0.67 | 0.04 | 0.887 | Cl 88% |
| 129 | 7.55 to 7.63 | 0.66 | 0.04 | 0.886 | Cl 86% |
| 130 | 7.59 to 7.64 | 0.67 | 0.03 | 0.885 | Cl 86% |
| 131 | 7.62 to 7.67 | 0.65 | 0.03 | 0.884 | Cl 87% |
| 132 | 7.64 to 7.70 | 0.62 | 0.04 | 0.884 | Cl 90% |
| 133 | 7.67 to 7.73 | 0.65 | 0.03 | 0.883 | Cl 82% |
| 134 | 7.71 to 7.76 | 0.65 | 0.04 | 0.882 | Cl 84% |
| 135 | 7.73 to 7.79 | 0.62 | 0.03 | 0.881 | Cl 86% |
| 136 | 7.75 to 7.85 | 0.65 | 0.04 | 0.880 | Cl 83% |
| 137 | 7.79 to 7.88 | 0.70 | 0.04 | 0.879 | Cl 76% |
| 138 | 7.83 to 7.91 | 0.67 | 0.05 | 0.877 | Cl 78% |
| 139 | 7.89 to 7.94 | 0.64 | 0.05 | 0.876 | Cl 79% |
| 140 | 7.93 to 7.99 | 0.59 | 0.04 | 0.875 | Cl 83% |
| 141 | 7.97 to 8.01 | 0.57 | 0.04 | 0.874 | Cl 84% |
| 142 | 8.00 to 8.04 | 0.59 | 0.05 | 0.874 | Cl 82% |
| 143 | 8.02 to 8.06 | 0.61 | 0.05 | 0.873 | Cl 81% |
| 144 | 8.04 to 8.09 | 0.62 | 0.04 | 0.872 | Cl 80% |
| 145 | 8.07 to 8.15 | 0.63 | 0.05 | 0.871 | Cl 74% |
| 146 | 8.10 to 8.18 | 0.63 | 0.06 | 0.870 | Cl 75% |
| 147 | 8.15 to 8.21 | 0.62 | 0.05 | 0.869 | Cl 74% |
| 148 | 8.16 to 8.26 | 0.63 | 0.04 | 0.868 | Cl 71% |
| 149 | 8.19 to 8.32 | 0.65 | 0.05 | 0.867 | Cl 68% |
| 150 | 8.23 to 8.36 | 0.64 | 0.04 | 0.865 | Cl 66% |
| 151 | 8.30 to 8.40 | 0.64 | 0.04 | 0.864 | Cl 66% |
| 152 | 8.33 to 8.46 | 0.63 | 0.04 | 0.862 | Cl 63% |
| 153 | 8.41 to 8.52 | 0.63 | 0.02 | 0.860 | Cl 62% |
| 154 | 8.44 to 8.63 | 0.62 | 0.05 | 0.858 | Cl 59% |
| 155 | 8.56 to 8.71 | 0.53 | 0.04 | 0.855 | Cl 61% |
| 156 | 8.71 to 8.80 | 0.48 | 0.06 | 0.852 | Cl 57% |
| 157 | 8.74 to 8.87 | 0.42 | 0.05 | 0.850 | Cl 57% |
| 158 | 8.88 to 8.97 | 0.48 | 0.01 | 0.846 | Cl 58% |
| 159 | 9.05 to 9.10 | 0.44 | 0.02 | 0.841 | Cl 58% |
| 160 | 9.08 to 9.26 | 0.41 | 0.02 | 0.838 | Cl 56% |
| 161 | 9.22 to 9.32 | 0.36 | 0.02 | 0.835 | Cl 55% |
| 162 | 9.44 to 9.58 | 0.37 | 0.02 | 0.828 | Cl 55% |

#### Expansion to first order

Warming at a fixed cell builds up a thermal pressure, positive in compression, whose slope with temperature is Σ c·γᵢ/V over the modes, where c is a mode's heat capacity. Letting the cell yield turns that into α = S·Σ c·γ/V. At 300 K, Cv = 2.7991 k per atom and V = 21.031 Å³ per atom, so Cv/V = 1.8375 MPa/K.

| Direction | γ, weighted by heat capacity | Thermal pressure's slope (MPa/K) | α (10⁻⁶/K) |
| --- | --- | --- | --- |
| xx | 0.788 | 1.447 | 31.66 |
| yy | 1.012 | 1.860 | 22.15 |
| zz | 1.136 | 2.087 | 15.60 |
| yz | −0.072 | −0.131 | −10.93 |
| xz | −0.064 | −0.118 | −11.17 |
| xy | 0.277 | 0.509 | −6.88 |

The first three add up to a volume coefficient of 69.4×10⁻⁶/K, and the shears are engineering strains. The tensor's principal values are 10.5, 25.2, 33.7×10⁻⁶/K. Zero-point motion alone swells the static cell by 0.72% in volume. The heat capacity at constant pressure adds T·V·α·C·α, which is 0.0543 k per atom at 300 K.

| T (K) | γ = αBV/Cv | α along a (10⁻⁶/K) | along b | along c | α volume | Volume over the static one (%) | Cp (J/(K mol of atoms)) |
| --- | --- | --- | --- | --- | --- | --- | --- |
| 30 | 1.644 | 10.86 | 6.36 | 1.37 | 17.42 | 0.744 | 2.723 |
| 40 | 1.362 | 14.36 | 8.44 | 2.62 | 24.09 | 0.765 | 4.547 |
| 50 | 1.194 | 17.33 | 10.27 | 4.03 | 30.22 | 0.792 | 6.514 |
| 75 | 0.981 | 22.75 | 14.09 | 7.48 | 42.85 | 0.885 | 11.258 |
| 100 | 0.889 | 26.00 | 16.90 | 10.15 | 51.59 | 1.003 | 14.987 |
| 125 | 0.842 | 27.96 | 18.84 | 12.03 | 57.37 | 1.140 | 17.631 |
| 150 | 0.815 | 29.20 | 20.17 | 13.31 | 61.22 | 1.289 | 19.473 |
| 200 | 0.787 | 30.56 | 21.76 | 14.85 | 65.71 | 1.607 | 21.719 |
| 250 | 0.773 | 31.25 | 22.61 | 15.66 | 68.06 | 1.942 | 22.961 |
| 300 | 0.766 | 31.64 | 23.10 | 16.14 | 69.42 | 2.286 | 23.724 |
| 350 | 0.761 | 31.88 | 23.41 | 16.44 | 70.27 | 2.636 | 24.236 |
| 400 | 0.759 | 32.04 | 23.62 | 16.64 | 70.84 | 2.989 | 24.606 |
| 450 | 0.757 | 32.15 | 23.76 | 16.78 | 71.23 | 3.344 | 24.890 |
| 500 | 0.755 | 32.23 | 23.86 | 16.88 | 71.51 | 3.701 | 25.119 |
| 600 | 0.753 | 32.33 | 24.00 | 17.01 | 71.89 | 4.418 | 25.478 |
| 700 | 0.752 | 32.40 | 24.09 | 17.09 | 72.11 | 5.138 | 25.762 |

Under 30 K the mesh is too coarse for the few modes that count. By 800 K the strain from warming has passed 1.7% in the mean or 3% in one direction, and a theory of first order gives no value.

#### The quasi-harmonic approximation over volume

At each of these volumes the cell's shape and the atoms were relaxed in the static potential, and the phonons were calculated again. Energies are in meV per atom, the static one being measured from the static minimum.

| Change (%) | Volume (Å³/atom) | Static energy | Static pressure (GPa) | Lowest mode (THz) | Mean (THz) | Phonons' free energy at 0 K | 300 K | 600 K | 900 K | In the fit |
| --- | --- | --- | --- | --- | --- | --- | --- | --- | --- | --- |
| −3.5 | 20.295 | 1.90 | 0.887 | 0.21 | 5.458 | 33.86 | −16.49 | −144.77 | −312.68 | yes |
| −2.0 | 20.611 | 0.58 | 0.462 | 0.21 | 5.399 | 33.50 | −17.55 | −146.80 | −315.71 | yes |
| −1.0 | 20.821 | 0.14 | 0.217 | 0.20 | 5.364 | 33.27 | −18.22 | −148.08 | −317.63 | yes |
| 0.0 | 21.031 | 0.00 | 0.000 | 0.19 | 5.331 | 33.07 | −18.84 | −149.29 | −319.42 | yes |
| 1.0 | 21.242 | 0.13 | −0.190 | 0.19 | 5.302 | 32.89 | −19.43 | −150.43 | −321.12 | yes |
| 2.0 | 21.452 | 0.49 | −0.354 | 0.18 | 5.275 | 32.72 | −19.98 | −151.50 | −322.71 | yes |
| 3.5 | 21.767 | 1.39 | −0.557 | 0.16 | 5.240 | 32.51 | −20.73 | −152.95 | −324.88 | yes |
| 5.0 | 22.083 | 2.65 | −0.713 | 0.15 | 5.212 | 32.33 | −21.39 | −154.23 | −326.78 | yes |
| 7.0 | 22.504 | 4.73 | −0.857 | 0.11 | 5.183 | 32.15 | −22.12 | −155.67 | −328.93 | yes |
| 9.5 | 23.029 | 7.72 | −0.953 | 0.05 | 5.159 | 32.00 | −22.84 | −157.07 | −331.02 | no |

Modes that are imaginary or under 0.1 THz are left out of the sums, and take their entropy with them. So the fit uses the longest run of volumes round the static one in which a real lowest mode keeps a third of its frequency, the share that is left out changes by under 0.05%, the cell relaxed, and the results lie on smooth curves.

The static energy is fitted by a third-order Birch–Murnaghan curve, which gives the calculated pressures within 0.01 GPa, and the phonons' free energy by a parabola, which misses it at 300 K by at most 0.007 meV per atom. Their sum F is least at the equilibrium volume. There B = V·∂²F/∂V², α = (∂s/∂V)/B with s the entropy, and Cp = Cv + T·V·B·α².

| T (K) | Volume (Å³/atom) | B (GPa) | α volume (10⁻⁶/K) | The same to first order | Cp (J/(K mol of atoms)) |
| --- | --- | --- | --- | --- | --- |
| 0 | 21.1808 | 19.8 | 0.0 | 0.0 | 0.000 |
| 50 | 21.1957 | 19.6 | 30.2 | 30.2 | 6.569 |
| 75 | 21.2150 | 19.5 | 42.6 | 42.9 | 11.319 |
| 100 | 21.2399 | 19.3 | 51.1 | 51.6 | 15.038 |
| 125 | 21.2686 | 19.1 | 56.7 | 57.4 | 17.666 |
| 150 | 21.3001 | 18.9 | 60.4 | 61.2 | 19.490 |
| 200 | 21.3669 | 18.6 | 64.5 | 65.7 | 21.697 |
| 250 | 21.4370 | 18.3 | 66.4 | 68.1 | 22.899 |
| 300 | 21.5087 | 17.9 | 67.2 | 69.4 | 23.620 |
| 350 | 21.5816 | 17.7 | 67.4 | 70.3 | 24.088 |
| 400 | 21.6539 | 17.4 | 67.1 | 70.8 | 24.411 |
| 450 | 21.7268 | 17.2 | 66.6 | 71.2 | 24.644 |
| 500 | 21.7986 | 16.9 | 65.8 | 71.5 | 24.818 |
| 600 | 21.9405 | 16.6 | 63.8 | 71.9 | 25.056 |
| 700 | 22.0785 | 16.4 | 61.2 | 72.1 | 25.204 |
| 800 | 22.2104 | 16.3 | 58.2 | none | 25.295 |
| 900 | 22.3363 | 16.3 | 54.9 | none | 25.349 |
| 1000 | 22.4556 | 16.4 | 51.4 | none | 25.377 |

#### Error bars

The first-order calculation was repeated with a supercell of 216 atoms, a mesh of 8×6×2 and strains of ±1.0%. Its lowest mode is 0.24 THz. At 300 K the two runs give the following.

| Run | α along a (10⁻⁶/K) | along b | along c | α volume | γ = αBV/Cv | Static B (GPa) | Cp (J/(K mol of atoms)) | Entropy (J/(K mol of atoms)) |
| --- | --- | --- | --- | --- | --- | --- | --- | --- |
| Main | 31.64 | 23.10 | 16.14 | 69.42 | 0.77 | 20.27 | 23.72 | 32.74 |
| Repeated | 31.93 | 22.72 | 15.99 | 69.24 | 0.77 | 20.31 | 23.72 | 32.75 |

The fit over volume was repeated without an outer volume.

| Fit | B (GPa) | α volume (10⁻⁶/K) |
| --- | --- | --- |
| All volumes | 17.95 | 67.21 |
| Without the smallest | 18.02 | 67.07 |
| Without the largest | 17.94 | 67.48 |

The potential was tested against r²SCAN+rVV10 (with 11 of the cell's spins up and 1 down, and U = 3.30 eV on Cu, 1.70 eV on Mn and 2.30 eV on Ni, from the calculation of U) in a cell of 54 atoms of ordering F1-1054, at rest and with every atom moved at random by about 0.06 Å along each axis, one way and then the opposite way. The part of the forces that changes sign is harmonic, and the part that keeps its sign is anharmonic.

| Part | DFT's rms force (eV/Å) | The potential's over DFT's, by least squares | Rms miss |
| --- | --- | --- | --- |
| Harmonic | 0.4267 | 1.00 | 3% |
| Anharmonic | 0.0977 | 1.03 | 7% |

Scaling each set of constants to match DFT gives a further row. The expansion goes as the cubic constants over the square of the harmonic ones, γ as their plain ratio, B as the harmonic ones, and the entropy as −1.5R times their logarithm.

| Value | Source | Arithmetic | Change |
| --- | --- | --- | --- |
| Volume expansion, first order (10⁻⁶/K) | supercell, mesh and strain | 69.24 − 69.42 | −0.18 |
| Volume expansion, first order (10⁻⁶/K) | the two theories | 67.21 − 69.42 | −2.21 |
| Volume expansion, first order (10⁻⁶/K) | the overall force ratio to DFT | 69.42 × (1.00²/1.03 − 1) | −2.02 |
| Volume expansion, quasi-harmonic over volume (10⁻⁶/K) | the two theories | 69.42 − 67.21 | 2.21 |
| Volume expansion, quasi-harmonic over volume (10⁻⁶/K) | the fit's range | 67.48 − 67.21 | 0.27 |
| Volume expansion, quasi-harmonic over volume (10⁻⁶/K) | the overall force ratio to DFT | 67.21 × (1.00²/1.03 − 1) | −1.96 |
| Grüneisen parameter, αBV/Cv | supercell, mesh and strain | 0.77 − 0.77 | 0.00 |
| Grüneisen parameter, αBV/Cv | the two theories | −2.21 × 0.0110, which is BV/Cv in 10⁶ K | −0.02 |
| Grüneisen parameter, αBV/Cv | the overall force ratio to DFT | 0.77 × (1.00/1.03 − 1) | −0.02 |
| Cp (J/(K mol of atoms)) | supercell, mesh and strain | 23.72 − 23.72 | 0.00 |
| Cp (J/(K mol of atoms)) | the expansion's bar | 2 × 3.00/69.42 × 0.45, which is Cp − Cv | 0.04 |
| Vibrational entropy (J/(K mol of atoms)) | supercell, mesh and strain | 32.75 − 32.74 | 0.01 |
| Vibrational entropy (J/(K mol of atoms)) | the overall force ratio to DFT | 1.5R × ln 1.00 | 0.00 |
| Static bulk modulus (GPa) | supercell, mesh and strain | 20.31 − 20.27 | 0.04 |
| Static bulk modulus (GPa) | the overall force ratio to DFT | 20.27 × (1/1.00 − 1) | 0.00 |
| Bulk modulus, quasi-harmonic over volume (GPa) | the fit's range | 18.02 − 17.95 | 0.07 |
| Bulk modulus, quasi-harmonic over volume (GPa) | the overall force ratio to DFT | 17.95 × (1/1.00 − 1) | 0.00 |

A value's bar is the root of the sum of the squares of its changes, and at least one in the last place that is printed.

### Ordering F1-1

The ordering (P1, 54 atoms) was taken from DFT and relaxed again in the learned potential, since phonons need a structure at rest in the forces that are used. Its volume went from 20.902 to 20.990 Å³ per atom, a change of 0.4%, and the furthest that an atom moved within the cell was 0.021 Å. The conventional cell is then a = 6.824, b = 9.124 and c = 18.338 Å, with α = 90.7°, β = 91.7° and γ = 96.6°.

The force constants come from moving each of the 54 atoms of the primitive cell by ±0.02 Å along three axes, in a supercell of 324 atoms whose shortest repeat is 20.2 Å. On a mesh of 10×8×4 wave vectors, which avoids Γ, the frequencies reach 9.70 THz and average 5.34 THz. The lowest is 0.19 THz, so none is imaginary.

The mesh's modes are spread as follows, per atom of the crystal. Each mode is divided among the elements by their shares of its kinetic energy.

| Frequency (THz) | All | Cl | Mn | Ni | Cu | Zn |
| --- | --- | --- | --- | --- | --- | --- |
| 0.00 to 0.32 | 0.0009 | 0.0005 | 0.0001 | 0.0001 | 0.0001 | 0.0002 |
| 0.32 to 0.65 | 0.0078 | 0.0041 | 0.0007 | 0.0008 | 0.0009 | 0.0013 |
| 0.65 to 0.97 | 0.0205 | 0.0107 | 0.0019 | 0.0020 | 0.0023 | 0.0037 |
| 0.97 to 1.29 | 0.0375 | 0.0189 | 0.0037 | 0.0033 | 0.0041 | 0.0075 |
| 1.29 to 1.62 | 0.0711 | 0.0329 | 0.0082 | 0.0049 | 0.0072 | 0.0178 |
| 1.62 to 1.94 | 0.0943 | 0.0349 | 0.0115 | 0.0044 | 0.0102 | 0.0333 |
| 1.94 to 2.26 | 0.1146 | 0.0352 | 0.0242 | 0.0047 | 0.0182 | 0.0324 |
| 2.26 to 2.59 | 0.0963 | 0.0310 | 0.0092 | 0.0103 | 0.0253 | 0.0207 |
| 2.59 to 2.91 | 0.0962 | 0.0333 | 0.0103 | 0.0132 | 0.0148 | 0.0246 |
| 2.91 to 3.24 | 0.0973 | 0.0348 | 0.0098 | 0.0140 | 0.0169 | 0.0218 |
| 3.24 to 3.56 | 0.1014 | 0.0437 | 0.0098 | 0.0104 | 0.0161 | 0.0214 |
| 3.56 to 3.88 | 0.1069 | 0.0636 | 0.0096 | 0.0077 | 0.0077 | 0.0184 |
| 3.88 to 4.21 | 0.1612 | 0.1102 | 0.0135 | 0.0107 | 0.0058 | 0.0210 |
| 4.21 to 4.53 | 0.1292 | 0.0921 | 0.0089 | 0.0091 | 0.0049 | 0.0141 |
| 4.53 to 4.85 | 0.1319 | 0.1029 | 0.0056 | 0.0088 | 0.0066 | 0.0080 |
| 4.85 to 5.18 | 0.1414 | 0.1139 | 0.0034 | 0.0090 | 0.0082 | 0.0069 |
| 5.18 to 5.50 | 0.1407 | 0.1203 | 0.0037 | 0.0072 | 0.0031 | 0.0065 |
| 5.50 to 5.82 | 0.1395 | 0.1178 | 0.0044 | 0.0076 | 0.0020 | 0.0075 |
| 5.82 to 6.15 | 0.1157 | 0.0931 | 0.0050 | 0.0077 | 0.0016 | 0.0083 |
| 6.15 to 6.47 | 0.1172 | 0.0917 | 0.0070 | 0.0081 | 0.0018 | 0.0087 |
| 6.47 to 6.79 | 0.1115 | 0.0857 | 0.0096 | 0.0077 | 0.0013 | 0.0071 |
| 6.79 to 7.12 | 0.1179 | 0.0898 | 0.0106 | 0.0094 | 0.0015 | 0.0067 |
| 7.12 to 7.44 | 0.1410 | 0.1171 | 0.0069 | 0.0093 | 0.0013 | 0.0065 |
| 7.44 to 7.76 | 0.2089 | 0.1783 | 0.0089 | 0.0113 | 0.0031 | 0.0074 |
| 7.76 to 8.09 | 0.1425 | 0.1089 | 0.0120 | 0.0110 | 0.0035 | 0.0070 |
| 8.09 to 8.41 | 0.1574 | 0.1167 | 0.0152 | 0.0115 | 0.0056 | 0.0084 |
| 8.41 to 8.73 | 0.0856 | 0.0539 | 0.0063 | 0.0127 | 0.0087 | 0.0040 |
| 8.73 to 9.06 | 0.0559 | 0.0327 | 0.0020 | 0.0039 | 0.0159 | 0.0014 |
| 9.06 to 9.38 | 0.0038 | 0.0021 | 0.0001 | 0.0002 | 0.0012 | 0.0001 |
| 9.38 to 9.71 | 0.0537 | 0.0292 | 0.0001 | 0.0015 | 0.0223 | 0.0006 |

#### Heat capacity and entropy

With x = hν/kT, a mode adds k·x²eˣ/(eˣ − 1)² to the heat capacity, k[x/(eˣ − 1) − ln(1 − e⁻ˣ)] to the entropy, and hν/2 + kT ln(1 − e⁻ˣ) to the free energy. These are averaged over the mesh, and given per atom. The mean square frequency is 33.48 THz², which corresponds to a Debye temperature of (h/k)·√(5⟨ν²⟩/3) = 358 K.

| T (K) | Free energy (meV) | Energy (meV) | Entropy (k) | Cv (k) | Cv (J/(g K)) |
| --- | --- | --- | --- | --- | --- |
| 0 | 33.11 | 33.11 | 0.0000 | 0.0000 | 0.0000 |
| 30 | 33.00 | 33.37 | 0.1426 | 0.3230 | 0.0610 |
| 40 | 32.83 | 33.74 | 0.2650 | 0.5422 | 0.1024 |
| 50 | 32.54 | 34.31 | 0.4112 | 0.7784 | 0.1470 |
| 75 | 31.21 | 36.62 | 0.8372 | 1.3471 | 0.2544 |
| 100 | 28.92 | 40.02 | 1.2890 | 1.7914 | 0.3384 |
| 125 | 25.67 | 44.24 | 1.7245 | 2.1044 | 0.3975 |
| 150 | 21.51 | 49.02 | 2.1285 | 2.3204 | 0.4383 |
| 200 | 10.77 | 59.64 | 2.8356 | 2.5794 | 0.4872 |
| 250 | −2.76 | 71.08 | 3.4275 | 2.7178 | 0.5133 |
| 300 | −18.64 | 82.98 | 3.9308 | 2.7988 | 0.5286 |
| 350 | −36.54 | 95.16 | 4.3664 | 2.8497 | 0.5382 |
| 400 | −56.19 | 107.51 | 4.7493 | 2.8837 | 0.5447 |
| 450 | −77.40 | 119.99 | 5.0904 | 2.9074 | 0.5491 |
| 500 | −100.01 | 132.56 | 5.3976 | 2.9246 | 0.5524 |
| 600 | −148.90 | 157.87 | 5.9330 | 2.9473 | 0.5567 |
| 700 | −202.03 | 183.33 | 6.3885 | 2.9611 | 0.5593 |
| 800 | −258.83 | 208.89 | 6.7845 | 2.9701 | 0.5610 |
| 900 | −318.83 | 234.51 | 7.1347 | 2.9764 | 0.5621 |
| 1000 | −381.69 | 260.18 | 7.4486 | 2.9808 | 0.5630 |

#### Stiffness

The cell was strained by ±0.6% in each of the six Voigt directions, with shears as engineering strains, and its atoms were relaxed each time. x, y and z are the Cartesian axes in which the conventional cell's unit vectors are a = (1.000, 0.000, 0.000), b = (−0.116, 0.993, 0.000), c = (−0.030, −0.016, 0.999). Stresses are in GPa, and positive in tension.

| Strain | xx | yy | zz | yz | xz | xy | Energy (meV/atom) | Largest shift (Å) |
| --- | --- | --- | --- | --- | --- | --- | --- | --- |
| +xx | 0.153 | 0.121 | 0.081 | 0.001 | −0.002 | 0.030 | 0.064 | 0.011 |
| −xx | −0.169 | −0.125 | −0.086 | −0.002 | 0.005 | −0.029 | 0.068 | 0.011 |
| +yy | 0.119 | 0.280 | 0.131 | 0.022 | 0.012 | 0.099 | 0.114 | 0.013 |
| −yy | −0.127 | −0.294 | −0.135 | −0.024 | −0.011 | −0.100 | 0.117 | 0.012 |
| +zz | 0.082 | 0.131 | 0.513 | 0.028 | 0.020 | 0.045 | 0.206 | 0.010 |
| −zz | −0.086 | −0.136 | −0.531 | −0.029 | −0.022 | −0.046 | 0.210 | 0.010 |
| +yz | 0.001 | 0.022 | 0.026 | 0.127 | 0.055 | 0.008 | 0.053 | 0.008 |
| −yz | −0.002 | −0.024 | −0.030 | −0.127 | −0.056 | −0.008 | 0.053 | 0.008 |
| +xz | −0.004 | 0.011 | 0.020 | 0.056 | 0.067 | −0.001 | 0.029 | 0.007 |
| −xz | 0.003 | −0.013 | −0.022 | −0.055 | −0.068 | 0.002 | 0.029 | 0.007 |
| +xy | 0.029 | 0.097 | 0.045 | 0.008 | −0.001 | 0.104 | 0.044 | 0.007 |
| −xy | −0.030 | −0.101 | −0.046 | −0.008 | 0.001 | −0.104 | 0.044 | 0.006 |

Each column of the stiffness is the difference between two such stresses over 0.012. So C₁₁ = (0.153 − (−0.169))/0.012 = 26.8 GPa. Making the matrix symmetric and giving it the relaxed structure's symmetry changes no entry by more than 0.1 GPa.

| C (GPa) | xx | yy | zz | yz | xz | xy |
| --- | --- | --- | --- | --- | --- | --- |
| xx | 26.8 | 20.5 | 14.0 | 0.2 | −0.6 | 5.0 |
| yy | 20.5 | 47.8 | 22.2 | 3.9 | 1.9 | 16.5 |
| zz | 14.0 | 22.2 | 87.0 | 4.7 | 3.5 | 7.6 |
| yz | 0.2 | 3.9 | 4.7 | 21.2 | 9.3 | 1.3 |
| xz | −0.6 | 1.9 | 3.5 | 9.3 | 11.2 | −0.2 |
| xy | 5.0 | 16.5 | 7.6 | 1.3 | −0.2 | 17.4 |

Its least eigenvalue is 5.5 GPa, so it resists every strain. Its inverse is the compliance S, and one over the sum of S's upper left nine entries is the static bulk modulus under even pressure, 20.8 GPa.

#### Grüneisen parameters

The force constants were calculated again in each of the twelve strained cells. A mode with eigenvector e and angular frequency ω then has γᵢ = −⟨e|∂D/∂εᵢ|e⟩/(2ω²) = −∂ln ω/∂εᵢ, where D is the dynamical matrix, and its volume parameter is the mean of γ along x, y and z. The optical modes at Γ are these. Modes within 0.005 THz share their mean. No separate long-range electric term is added to the phonons, so the splitting of longitudinal from transverse optical modes is missing at Γ and rough near it.

| Mode | THz | Mostly | γ xx | γ yy | γ zz | γ volume |
| --- | --- | --- | --- | --- | --- | --- |
| 4 | 0.90 | Cl 51% | 2.56 | 1.53 | 0.18 | 1.43 |
| 5 | 0.91 | Cl 52% | 2.51 | 1.42 | −0.01 | 1.31 |
| 6 | 1.38 | Cl 47% | 0.72 | 1.11 | 2.24 | 1.36 |
| 7 | 1.48 | Cl 50% | 0.59 | 1.14 | 2.63 | 1.45 |
| 8 | 1.65 | Cl 37% | 1.49 | 2.40 | 0.79 | 1.56 |
| 9 | 1.71 | Zn 43% | 1.30 | 2.29 | 0.80 | 1.46 |
| 10 | 1.79 | Zn 58% | 1.17 | 2.27 | 0.64 | 1.36 |
| 11 | 1.85 | Zn 64% | 0.75 | 1.03 | 0.79 | 0.86 |
| 12 | 1.88 | Zn 50% | 0.89 | 1.15 | 0.93 | 0.99 |
| 13 | 1.93 | Cl 34% | 0.89 | 1.10 | 0.62 | 0.87 |
| 14 | 1.96 | Cl 36% | 0.99 | 1.28 | 0.72 | 0.99 |
| 15 | 2.04 | Cl 30% | 0.84 | 1.28 | 0.75 | 0.96 |
| 16 | 2.14 | Mn 50% | 0.53 | 0.78 | 0.53 | 0.61 |
| 17 | 2.19 | Cu 42% | 1.04 | 1.69 | 0.94 | 1.22 |
| 18 | 2.30 | Cu 43% | 0.75 | 1.05 | 0.55 | 0.78 |
| 19 | 2.39 | Zn 40% | 0.63 | 1.10 | 1.12 | 0.95 |
| 20 | 2.44 | Cl 37% | 0.75 | 1.19 | 1.39 | 1.11 |
| 21 | 2.44 | Cl 35% | 0.75 | 1.19 | 1.39 | 1.11 |
| 22 | 2.48 | Cl 36% | 0.62 | 1.08 | 0.83 | 0.84 |
| 23 | 2.52 | Cl 42% | 0.92 | 1.77 | 1.26 | 1.32 |
| 24 | 2.53 | Cl 37% | 0.88 | 1.37 | 1.37 | 1.20 |
| 25 | 2.57 | Cl 38% | 0.60 | 0.75 | 1.45 | 0.93 |
| 26 | 2.61 | Cl 35% | 0.80 | 1.15 | 1.17 | 1.04 |
| 27 | 2.65 | Cl 42% | 0.51 | 0.63 | 1.63 | 0.92 |
| 28 | 2.69 | Cl 38% | 0.81 | 1.04 | 1.13 | 1.00 |
| 29 | 2.70 | Cl 44% | 0.42 | 0.44 | 1.55 | 0.80 |
| 30 | 2.74 | Cl 41% | 0.53 | 0.73 | 1.24 | 0.83 |
| 31 | 2.92 | Cl 30% | 0.67 | 1.00 | 0.71 | 0.79 |
| 32 | 2.96 | Cu 32% | 0.64 | 1.05 | 0.78 | 0.83 |
| 33 | 3.09 | Cl 37% | 0.70 | 1.40 | 0.90 | 1.00 |
| 34 | 3.16 | Cl 38% | 0.96 | 2.04 | 1.02 | 1.34 |
| 35 | 3.33 | Cl 44% | 1.17 | 2.02 | 1.28 | 1.49 |
| 36 | 3.38 | Cl 46% | 0.73 | 1.33 | 0.96 | 1.01 |
| 37 | 3.41 | Zn 37% | 0.61 | 1.32 | 0.96 | 0.96 |
| 38 | 3.45 | Cl 42% | 0.62 | 1.12 | 1.51 | 1.08 |
| 39 | 3.55 | Cl 36% | 0.52 | 0.78 | 1.12 | 0.81 |
| 40 | 3.56 | Cl 39% | 0.81 | 1.14 | 0.75 | 0.90 |
| 41 | 3.58 | Cl 60% | 1.13 | 1.74 | 1.11 | 1.32 |
| 42 | 3.66 | Cl 55% | 0.90 | 1.39 | 0.89 | 1.06 |
| 43 | 3.74 | Cl 68% | 0.98 | 1.43 | 1.31 | 1.24 |
| 44 | 3.79 | Cl 70% | 1.02 | 1.20 | 1.53 | 1.25 |
| 45 | 3.84 | Cl 75% | 1.63 | 2.27 | 1.29 | 1.73 |
| 46 | 3.87 | Cl 71% | 0.92 | 1.23 | 1.44 | 1.20 |
| 47 | 3.89 | Cl 76% | 1.24 | 1.66 | 1.29 | 1.39 |
| 48 | 3.98 | Cl 65% | 0.78 | 1.19 | 1.03 | 1.00 |
| 49 | 4.00 | Cl 70% | 0.82 | 1.03 | 1.51 | 1.12 |
| 50 | 4.02 | Cl 66% | 0.65 | 0.94 | 1.19 | 0.93 |
| 51 | 4.03 | Cl 60% | 0.93 | 1.33 | 1.06 | 1.11 |
| 52 | 4.04 | Cl 64% | 0.79 | 0.49 | 1.55 | 0.94 |
| 53 | 4.11 | Cl 58% | 0.64 | 0.74 | 1.30 | 0.89 |
| 54 | 4.15 | Cl 69% | 0.85 | 1.11 | 1.39 | 1.12 |
| 55 | 4.17 | Cl 66% | 0.84 | 0.89 | 1.00 | 0.91 |
| 56 | 4.21 | Cl 71% | 0.86 | 0.91 | 0.77 | 0.85 |
| 57 | 4.25 | Cl 66% | 0.76 | 0.93 | 1.29 | 1.00 |
| 58 | 4.30 | Cl 66% | 0.88 | 0.94 | 0.97 | 0.93 |
| 59 | 4.35 | Cl 63% | 0.52 | 0.72 | 1.17 | 0.80 |
| 60 | 4.40 | Cl 77% | 1.12 | 1.26 | 1.22 | 1.20 |
| 61 | 4.43 | Cl 69% | 0.68 | 0.93 | 1.22 | 0.94 |
| 62 | 4.48 | Cl 69% | 0.76 | 0.83 | 1.12 | 0.90 |
| 63 | 4.54 | Cl 72% | 0.90 | 0.91 | 1.24 | 1.01 |
| 64 | 4.55 | Cl 77% | 0.84 | 1.00 | 1.08 | 0.97 |
| 65 | 4.68 | Cl 78% | 0.55 | 0.56 | 1.10 | 0.74 |
| 66 | 4.72 | Cl 88% | 0.95 | 0.97 | 0.67 | 0.86 |
| 67 | 4.76 | Cl 82% | 0.80 | 1.27 | 1.23 | 1.10 |
| 68 | 4.81 | Cl 81% | 0.68 | 1.16 | 1.22 | 1.02 |
| 69 | 4.81 | Cl 85% | 0.77 | 1.00 | 1.08 | 0.95 |
| 70 | 4.85 | Cl 81% | 0.68 | 0.72 | 1.31 | 0.91 |
| 71 | 4.99 | Cl 85% | 0.77 | 0.82 | 1.51 | 1.04 |
| 72 | 5.00 | Cl 62% | 0.38 | 0.47 | 1.27 | 0.71 |
| 73 | 5.04 | Cl 74% | 0.78 | 1.04 | 0.82 | 0.88 |
| 74 | 5.09 | Cl 83% | 0.62 | 0.85 | 1.31 | 0.93 |
| 75 | 5.18 | Cl 78% | 0.64 | 0.87 | 1.33 | 0.95 |
| 76 | 5.22 | Cl 76% | 0.75 | 0.85 | 1.35 | 0.99 |
| 77 | 5.23 | Cl 78% | 0.64 | 0.86 | 1.13 | 0.88 |
| 78 | 5.28 | Cl 89% | 0.80 | 0.96 | 1.29 | 1.02 |
| 79 | 5.32 | Cl 85% | 0.78 | 1.12 | 1.12 | 1.01 |
| 80 | 5.39 | Cl 87% | 0.51 | 0.73 | 1.42 | 0.89 |
| 81 | 5.41 | Cl 78% | 0.92 | 1.52 | 0.75 | 1.06 |
| 82 | 5.46 | Cl 87% | 0.72 | 0.96 | 1.23 | 0.97 |
| 83 | 5.48 | Cl 86% | 0.57 | 0.90 | 1.33 | 0.93 |
| 84 | 5.51 | Cl 90% | 0.74 | 1.07 | 1.36 | 1.06 |
| 85 | 5.56 | Cl 81% | 0.93 | 1.45 | 0.83 | 1.07 |
| 86 | 5.57 | Cl 88% | 0.50 | 0.76 | 1.62 | 0.96 |
| 87 | 5.60 | Cl 74% | 0.85 | 1.37 | 0.81 | 1.01 |
| 88 | 5.64 | Cl 87% | 0.68 | 1.17 | 0.96 | 0.94 |
| 89 | 5.70 | Cl 80% | 0.61 | 1.19 | 1.12 | 0.97 |
| 90 | 5.75 | Cl 82% | 0.83 | 1.04 | 0.96 | 0.94 |
| 91 | 5.76 | Cl 85% | 0.62 | 0.95 | 1.39 | 0.99 |
| 92 | 5.84 | Cl 86% | 0.53 | 1.00 | 1.23 | 0.92 |
| 93 | 5.87 | Cl 84% | 0.82 | 1.18 | 1.10 | 1.04 |
| 94 | 5.93 | Cl 72% | 1.05 | 1.70 | 0.57 | 1.11 |
| 95 | 6.04 | Cl 75% | 0.60 | 1.09 | 1.29 | 0.99 |
| 96 | 6.07 | Cl 73% | 1.07 | 1.62 | 0.72 | 1.14 |
| 97 | 6.14 | Cl 78% | 0.71 | 1.46 | 0.54 | 0.90 |
| 98 | 6.18 | Cl 77% | 0.82 | 1.39 | 0.97 | 1.06 |
| 99 | 6.23 | Cl 82% | 0.48 | 0.72 | 1.26 | 0.82 |
| 100 | 6.28 | Cl 82% | 0.46 | 0.75 | 1.18 | 0.79 |
| 101 | 6.31 | Cl 74% | 0.72 | 0.95 | 0.97 | 0.88 |
| 102 | 6.33 | Cl 85% | 0.94 | 1.27 | 0.98 | 1.07 |
| 103 | 6.37 | Cl 78% | 0.74 | 0.98 | 1.33 | 1.02 |
| 104 | 6.41 | Cl 76% | 0.63 | 1.07 | 1.10 | 0.94 |
| 105 | 6.48 | Cl 78% | 0.80 | 1.16 | 1.34 | 1.10 |
| 106 | 6.49 | Cl 80% | 0.61 | 1.20 | 0.96 | 0.93 |
| 107 | 6.56 | Cl 80% | 0.51 | 0.71 | 1.32 | 0.85 |
| 108 | 6.59 | Cl 78% | 0.64 | 1.24 | 0.98 | 0.95 |
| 109 | 6.66 | Cl 83% | 0.70 | 0.97 | 1.05 | 0.91 |
| 110 | 6.69 | Cl 74% | 0.65 | 1.24 | 1.51 | 1.13 |
| 111 | 6.71 | Cl 81% | 0.67 | 1.12 | 1.19 | 0.99 |
| 112 | 6.75 | Cl 79% | 0.43 | 0.68 | 2.00 | 1.04 |
| 113 | 6.85 | Cl 77% | 0.45 | 0.75 | 1.88 | 1.03 |
| 114 | 6.85 | Cl 77% | 0.45 | 0.75 | 1.88 | 1.03 |
| 115 | 7.00 | Cl 75% | 0.46 | 0.86 | 1.78 | 1.03 |
| 116 | 7.07 | Cl 83% | 0.42 | 0.67 | 1.33 | 0.80 |
| 117 | 7.12 | Cl 85% | 0.52 | 0.68 | 0.99 | 0.73 |
| 118 | 7.25 | Cl 87% | 0.42 | 0.69 | 1.09 | 0.74 |
| 119 | 7.27 | Cl 85% | 0.51 | 0.80 | 1.04 | 0.79 |
| 120 | 7.33 | Cl 91% | 0.54 | 0.67 | 0.98 | 0.73 |
| 121 | 7.34 | Cl 92% | 0.55 | 0.54 | 1.05 | 0.71 |
| 122 | 7.37 | Cl 84% | 0.52 | 0.76 | 1.04 | 0.77 |
| 123 | 7.43 | Cl 84% | 0.55 | 0.73 | 1.09 | 0.79 |
| 124 | 7.46 | Cl 87% | 0.58 | 0.75 | 0.91 | 0.75 |
| 125 | 7.49 | Cl 88% | 0.46 | 0.64 | 1.19 | 0.76 |
| 126 | 7.52 | Cl 83% | 0.48 | 0.91 | 0.87 | 0.75 |
| 127 | 7.53 | Cl 81% | 0.47 | 0.87 | 1.00 | 0.78 |
| 128 | 7.55 | Cl 86% | 0.49 | 0.88 | 0.76 | 0.71 |
| 129 | 7.59 | Cl 77% | 0.66 | 0.88 | 0.89 | 0.81 |
| 130 | 7.64 | Cl 74% | 0.45 | 0.79 | 1.15 | 0.80 |
| 131 | 7.66 | Cl 90% | 0.53 | 0.70 | 0.87 | 0.70 |
| 132 | 7.67 | Cl 91% | 0.41 | 0.49 | 0.94 | 0.61 |
| 133 | 7.70 | Cl 91% | 0.46 | 0.56 | 0.85 | 0.62 |
| 134 | 7.72 | Cl 82% | 0.46 | 0.61 | 0.92 | 0.67 |
| 135 | 7.75 | Cl 83% | 0.36 | 0.61 | 1.29 | 0.75 |
| 136 | 7.79 | Cl 70% | 0.27 | 0.53 | 1.43 | 0.74 |
| 137 | 7.81 | Cl 77% | 0.35 | 0.52 | 1.15 | 0.67 |
| 138 | 7.85 | Cl 80% | 0.41 | 0.49 | 1.07 | 0.65 |
| 139 | 7.88 | Cl 78% | 0.42 | 0.58 | 1.22 | 0.74 |
| 140 | 7.92 | Cl 74% | 0.43 | 0.80 | 0.96 | 0.73 |
| 141 | 8.00 | Cl 74% | 0.33 | 0.59 | 1.34 | 0.75 |
| 142 | 8.05 | Cl 71% | 0.23 | 0.37 | 1.36 | 0.65 |
| 143 | 8.07 | Cl 78% | 0.25 | 0.47 | 1.09 | 0.60 |
| 144 | 8.09 | Cl 71% | 0.40 | 0.61 | 1.04 | 0.68 |
| 145 | 8.15 | Cl 70% | 0.39 | 0.65 | 0.84 | 0.63 |
| 146 | 8.16 | Cl 78% | 0.18 | 0.38 | 1.09 | 0.55 |
| 147 | 8.20 | Cl 82% | 0.24 | 0.34 | 0.98 | 0.52 |
| 148 | 8.22 | Cl 82% | 0.26 | 0.48 | 0.81 | 0.52 |
| 149 | 8.27 | Cl 72% | 0.24 | 0.36 | 1.03 | 0.54 |
| 150 | 8.35 | Cl 74% | 0.27 | 0.32 | 1.25 | 0.61 |
| 151 | 8.39 | Cl 72% | 0.13 | 0.21 | 1.46 | 0.60 |
| 152 | 8.40 | Cl 67% | 0.08 | 0.12 | 1.59 | 0.59 |
| 153 | 8.45 | Cl 65% | 0.19 | 0.16 | 1.65 | 0.66 |
| 154 | 8.56 | Cl 60% | 0.29 | 0.39 | 1.39 | 0.69 |
| 155 | 8.68 | Cl 60% | 0.17 | 0.23 | 1.36 | 0.58 |
| 156 | 8.73 | Cl 59% | 0.16 | 0.36 | 1.09 | 0.54 |
| 157 | 8.79 | Cl 58% | 0.16 | 0.25 | 1.11 | 0.51 |
| 158 | 8.91 | Cl 53% | 0.06 | −0.01 | 1.46 | 0.51 |
| 159 | 9.08 | Cl 60% | 0.03 | −0.17 | 1.36 | 0.41 |
| 160 | 9.41 | Cl 53% | 0.19 | 0.68 | −0.05 | 0.27 |
| 161 | 9.48 | Cl 55% | 0.27 | 0.78 | −0.19 | 0.29 |
| 162 | 9.63 | Cl 55% | 0.33 | 0.63 | −0.19 | 0.26 |

Over the whole mesh, with the branches numbered by frequency at each wave vector:

| Branch | Range (THz) | Mean γ | Its standard deviation | Heat capacity at 300 K (k) | Mostly |
| --- | --- | --- | --- | --- | --- |
| 1 | 0.19 to 1.21 | 2.77 | 0.86 | 0.999 | Cl 52% |
| 2 | 0.23 to 1.34 | 2.51 | 0.78 | 0.998 | Cl 51% |
| 3 | 0.37 to 1.46 | 2.52 | 1.00 | 0.997 | Cl 50% |
| 4 | 0.77 to 1.46 | 2.46 | 0.89 | 0.997 | Cl 50% |
| 5 | 1.04 to 1.52 | 2.31 | 0.78 | 0.996 | Cl 49% |
| 6 | 1.25 to 1.58 | 2.03 | 0.65 | 0.996 | Cl 47% |
| 7 | 1.41 to 1.63 | 1.86 | 0.56 | 0.995 | Cl 44% |
| 8 | 1.48 to 1.70 | 1.63 | 0.41 | 0.994 | Cl 43% |
| 9 | 1.59 to 1.79 | 1.41 | 0.22 | 0.994 | Cl 41% |
| 10 | 1.65 to 1.84 | 1.32 | 0.20 | 0.993 | Cl 37% |
| 11 | 1.69 to 1.90 | 1.24 | 0.23 | 0.993 | Zn 37% |
| 12 | 1.80 to 1.96 | 1.10 | 0.18 | 0.992 | Zn 39% |
| 13 | 1.84 to 1.99 | 1.08 | 0.23 | 0.992 | Zn 38% |
| 14 | 1.94 to 2.03 | 0.98 | 0.12 | 0.992 | Zn 39% |
| 15 | 1.97 to 2.10 | 0.96 | 0.17 | 0.991 | Zn 35% |
| 16 | 2.01 to 2.17 | 0.99 | 0.22 | 0.991 | Zn 31% |
| 17 | 2.07 to 2.24 | 0.92 | 0.19 | 0.990 | Cl 31% |
| 18 | 2.12 to 2.30 | 0.94 | 0.21 | 0.990 | Cl 34% |
| 19 | 2.17 to 2.33 | 0.91 | 0.20 | 0.989 | Cl 32% |
| 20 | 2.21 to 2.41 | 1.00 | 0.18 | 0.989 | Cu 34% |
| 21 | 2.28 to 2.46 | 1.01 | 0.18 | 0.988 | Cl 33% |
| 22 | 2.34 to 2.50 | 1.02 | 0.18 | 0.987 | Cl 31% |
| 23 | 2.43 to 2.61 | 1.09 | 0.18 | 0.987 | Cl 31% |
| 24 | 2.50 to 2.67 | 1.12 | 0.21 | 0.986 | Cl 35% |
| 25 | 2.53 to 2.75 | 0.94 | 0.12 | 0.985 | Cl 35% |
| 26 | 2.57 to 2.80 | 0.91 | 0.14 | 0.985 | Cl 35% |
| 27 | 2.61 to 2.85 | 0.89 | 0.12 | 0.984 | Cl 33% |
| 28 | 2.67 to 2.89 | 0.87 | 0.17 | 0.983 | Cl 35% |
| 29 | 2.74 to 2.94 | 0.85 | 0.11 | 0.983 | Cl 34% |
| 30 | 2.88 to 3.00 | 0.91 | 0.12 | 0.982 | Cl 35% |
| 31 | 2.93 to 3.06 | 0.89 | 0.11 | 0.981 | Cl 34% |
| 32 | 2.96 to 3.14 | 0.88 | 0.11 | 0.981 | Cl 36% |
| 33 | 3.04 to 3.19 | 0.92 | 0.13 | 0.980 | Cl 37% |
| 34 | 3.11 to 3.22 | 0.93 | 0.17 | 0.979 | Cl 37% |
| 35 | 3.17 to 3.34 | 0.97 | 0.14 | 0.978 | Cl 39% |
| 36 | 3.25 to 3.41 | 1.04 | 0.15 | 0.977 | Cl 40% |
| 37 | 3.29 to 3.43 | 1.03 | 0.17 | 0.976 | Cl 42% |
| 38 | 3.34 to 3.51 | 1.11 | 0.18 | 0.975 | Cl 44% |
| 39 | 3.39 to 3.56 | 1.01 | 0.20 | 0.974 | Cl 45% |
| 40 | 3.44 to 3.64 | 1.08 | 0.19 | 0.974 | Cl 50% |
| 41 | 3.49 to 3.70 | 1.12 | 0.13 | 0.973 | Cl 53% |
| 42 | 3.53 to 3.75 | 1.10 | 0.14 | 0.972 | Cl 54% |
| 43 | 3.62 to 3.79 | 1.17 | 0.11 | 0.971 | Cl 59% |
| 44 | 3.71 to 3.87 | 1.21 | 0.18 | 0.970 | Cl 61% |
| 45 | 3.74 to 3.89 | 1.29 | 0.19 | 0.969 | Cl 65% |
| 46 | 3.83 to 3.92 | 1.34 | 0.19 | 0.969 | Cl 70% |
| 47 | 3.87 to 3.95 | 1.29 | 0.15 | 0.968 | Cl 71% |
| 48 | 3.91 to 4.01 | 1.21 | 0.13 | 0.967 | Cl 68% |
| 49 | 3.96 to 4.04 | 1.15 | 0.13 | 0.967 | Cl 69% |
| 50 | 3.99 to 4.10 | 1.14 | 0.10 | 0.966 | Cl 68% |
| 51 | 4.01 to 4.12 | 1.13 | 0.10 | 0.965 | Cl 67% |
| 52 | 4.04 to 4.16 | 1.10 | 0.10 | 0.965 | Cl 67% |
| 53 | 4.09 to 4.18 | 1.10 | 0.09 | 0.964 | Cl 67% |
| 54 | 4.11 to 4.22 | 1.08 | 0.11 | 0.964 | Cl 67% |
| 55 | 4.16 to 4.28 | 1.03 | 0.10 | 0.963 | Cl 70% |
| 56 | 4.20 to 4.31 | 1.00 | 0.10 | 0.962 | Cl 69% |
| 57 | 4.23 to 4.37 | 1.00 | 0.07 | 0.961 | Cl 69% |
| 58 | 4.25 to 4.40 | 0.97 | 0.07 | 0.961 | Cl 71% |
| 59 | 4.31 to 4.45 | 0.99 | 0.08 | 0.960 | Cl 71% |
| 60 | 4.38 to 4.51 | 0.96 | 0.09 | 0.959 | Cl 73% |
| 61 | 4.42 to 4.55 | 0.98 | 0.10 | 0.958 | Cl 76% |
| 62 | 4.46 to 4.61 | 0.96 | 0.09 | 0.957 | Cl 74% |
| 63 | 4.52 to 4.65 | 0.96 | 0.10 | 0.956 | Cl 75% |
| 64 | 4.56 to 4.68 | 0.91 | 0.08 | 0.956 | Cl 75% |
| 65 | 4.64 to 4.72 | 0.89 | 0.08 | 0.955 | Cl 78% |
| 66 | 4.71 to 4.77 | 0.93 | 0.09 | 0.954 | Cl 81% |
| 67 | 4.74 to 4.81 | 0.94 | 0.08 | 0.953 | Cl 78% |
| 68 | 4.77 to 4.87 | 0.92 | 0.06 | 0.952 | Cl 81% |
| 69 | 4.81 to 4.92 | 0.94 | 0.06 | 0.951 | Cl 81% |
| 70 | 4.83 to 4.95 | 0.85 | 0.06 | 0.950 | Cl 80% |
| 71 | 4.92 to 4.98 | 0.89 | 0.08 | 0.949 | Cl 80% |
| 72 | 4.96 to 5.02 | 0.88 | 0.09 | 0.948 | Cl 79% |
| 73 | 5.00 to 5.07 | 0.90 | 0.09 | 0.948 | Cl 78% |
| 74 | 5.05 to 5.11 | 0.95 | 0.08 | 0.947 | Cl 82% |
| 75 | 5.09 to 5.17 | 0.93 | 0.10 | 0.946 | Cl 81% |
| 76 | 5.11 to 5.21 | 0.96 | 0.08 | 0.945 | Cl 83% |
| 77 | 5.16 to 5.27 | 0.97 | 0.06 | 0.944 | Cl 85% |
| 78 | 5.19 to 5.31 | 0.98 | 0.09 | 0.943 | Cl 84% |
| 79 | 5.23 to 5.35 | 1.01 | 0.06 | 0.942 | Cl 85% |
| 80 | 5.28 to 5.41 | 1.03 | 0.06 | 0.941 | Cl 86% |
| 81 | 5.30 to 5.46 | 1.01 | 0.06 | 0.940 | Cl 85% |
| 82 | 5.34 to 5.49 | 1.01 | 0.06 | 0.940 | Cl 86% |
| 83 | 5.36 to 5.53 | 1.00 | 0.04 | 0.939 | Cl 85% |
| 84 | 5.41 to 5.56 | 1.00 | 0.06 | 0.938 | Cl 86% |
| 85 | 5.46 to 5.63 | 1.01 | 0.06 | 0.937 | Cl 85% |
| 86 | 5.49 to 5.65 | 1.00 | 0.05 | 0.936 | Cl 86% |
| 87 | 5.53 to 5.69 | 0.98 | 0.07 | 0.935 | Cl 85% |
| 88 | 5.58 to 5.75 | 0.96 | 0.06 | 0.934 | Cl 84% |
| 89 | 5.62 to 5.78 | 0.96 | 0.05 | 0.934 | Cl 84% |
| 90 | 5.65 to 5.84 | 0.98 | 0.05 | 0.933 | Cl 84% |
| 91 | 5.72 to 5.88 | 0.97 | 0.06 | 0.932 | Cl 83% |
| 92 | 5.75 to 5.92 | 0.99 | 0.06 | 0.930 | Cl 84% |
| 93 | 5.81 to 5.97 | 0.99 | 0.06 | 0.929 | Cl 82% |
| 94 | 5.87 to 6.01 | 1.00 | 0.06 | 0.928 | Cl 81% |
| 95 | 5.93 to 6.07 | 1.02 | 0.05 | 0.927 | Cl 80% |
| 96 | 6.00 to 6.10 | 1.02 | 0.06 | 0.925 | Cl 79% |
| 97 | 6.05 to 6.16 | 1.02 | 0.06 | 0.924 | Cl 79% |
| 98 | 6.10 to 6.20 | 1.00 | 0.06 | 0.923 | Cl 80% |
| 99 | 6.13 to 6.27 | 0.99 | 0.06 | 0.922 | Cl 78% |
| 100 | 6.19 to 6.31 | 1.03 | 0.09 | 0.921 | Cl 78% |
| 101 | 6.24 to 6.36 | 0.97 | 0.06 | 0.919 | Cl 78% |
| 102 | 6.28 to 6.42 | 0.96 | 0.06 | 0.918 | Cl 79% |
| 103 | 6.31 to 6.49 | 0.96 | 0.06 | 0.917 | Cl 78% |
| 104 | 6.36 to 6.52 | 0.98 | 0.05 | 0.916 | Cl 79% |
| 105 | 6.39 to 6.60 | 0.94 | 0.05 | 0.914 | Cl 79% |
| 106 | 6.46 to 6.65 | 0.94 | 0.05 | 0.913 | Cl 79% |
| 107 | 6.52 to 6.72 | 0.94 | 0.04 | 0.911 | Cl 77% |
| 108 | 6.57 to 6.79 | 0.92 | 0.05 | 0.910 | Cl 76% |
| 109 | 6.62 to 6.83 | 0.91 | 0.06 | 0.909 | Cl 77% |
| 110 | 6.65 to 6.90 | 0.96 | 0.07 | 0.908 | Cl 75% |
| 111 | 6.70 to 6.93 | 0.96 | 0.08 | 0.906 | Cl 75% |
| 112 | 6.75 to 6.98 | 0.95 | 0.08 | 0.905 | Cl 76% |
| 113 | 6.83 to 7.02 | 0.92 | 0.06 | 0.904 | Cl 77% |
| 114 | 6.87 to 7.05 | 0.92 | 0.07 | 0.903 | Cl 77% |
| 115 | 6.97 to 7.09 | 0.89 | 0.06 | 0.901 | Cl 76% |
| 116 | 7.03 to 7.12 | 0.86 | 0.05 | 0.900 | Cl 77% |
| 117 | 7.10 to 7.17 | 0.77 | 0.05 | 0.898 | Cl 80% |
| 118 | 7.12 to 7.24 | 0.75 | 0.05 | 0.897 | Cl 82% |
| 119 | 7.19 to 7.29 | 0.77 | 0.04 | 0.896 | Cl 81% |
| 120 | 7.23 to 7.32 | 0.73 | 0.04 | 0.895 | Cl 86% |
| 121 | 7.26 to 7.35 | 0.76 | 0.03 | 0.894 | Cl 84% |
| 122 | 7.29 to 7.39 | 0.76 | 0.03 | 0.893 | Cl 83% |
| 123 | 7.33 to 7.43 | 0.76 | 0.03 | 0.892 | Cl 84% |
| 124 | 7.37 to 7.47 | 0.76 | 0.04 | 0.890 | Cl 85% |
| 125 | 7.43 to 7.49 | 0.73 | 0.03 | 0.889 | Cl 86% |
| 126 | 7.45 to 7.51 | 0.72 | 0.03 | 0.889 | Cl 85% |
| 127 | 7.48 to 7.55 | 0.72 | 0.03 | 0.888 | Cl 85% |
| 128 | 7.50 to 7.57 | 0.70 | 0.02 | 0.887 | Cl 87% |
| 129 | 7.52 to 7.60 | 0.72 | 0.03 | 0.886 | Cl 84% |
| 130 | 7.55 to 7.64 | 0.72 | 0.02 | 0.886 | Cl 83% |
| 131 | 7.60 to 7.67 | 0.68 | 0.03 | 0.884 | Cl 85% |
| 132 | 7.64 to 7.69 | 0.66 | 0.03 | 0.884 | Cl 85% |
| 133 | 7.66 to 7.72 | 0.65 | 0.02 | 0.883 | Cl 87% |
| 134 | 7.67 to 7.74 | 0.64 | 0.02 | 0.882 | Cl 87% |
| 135 | 7.72 to 7.78 | 0.65 | 0.04 | 0.881 | Cl 86% |
| 136 | 7.74 to 7.82 | 0.67 | 0.04 | 0.880 | Cl 85% |
| 137 | 7.78 to 7.84 | 0.68 | 0.05 | 0.880 | Cl 83% |
| 138 | 7.82 to 7.88 | 0.69 | 0.06 | 0.878 | Cl 79% |
| 139 | 7.86 to 7.94 | 0.74 | 0.05 | 0.877 | Cl 75% |
| 140 | 7.90 to 8.01 | 0.73 | 0.03 | 0.875 | Cl 70% |
| 141 | 7.97 to 8.04 | 0.70 | 0.06 | 0.874 | Cl 71% |
| 142 | 8.01 to 8.07 | 0.66 | 0.05 | 0.873 | Cl 74% |
| 143 | 8.04 to 8.12 | 0.65 | 0.04 | 0.872 | Cl 73% |
| 144 | 8.08 to 8.14 | 0.60 | 0.06 | 0.871 | Cl 78% |
| 145 | 8.12 to 8.17 | 0.59 | 0.06 | 0.870 | Cl 80% |
| 146 | 8.14 to 8.20 | 0.59 | 0.05 | 0.869 | Cl 78% |
| 147 | 8.17 to 8.25 | 0.60 | 0.05 | 0.868 | Cl 77% |
| 148 | 8.20 to 8.31 | 0.62 | 0.05 | 0.867 | Cl 73% |
| 149 | 8.25 to 8.34 | 0.63 | 0.04 | 0.865 | Cl 68% |
| 150 | 8.29 to 8.40 | 0.61 | 0.04 | 0.864 | Cl 71% |
| 151 | 8.32 to 8.43 | 0.63 | 0.03 | 0.863 | Cl 70% |
| 152 | 8.38 to 8.46 | 0.63 | 0.02 | 0.862 | Cl 66% |
| 153 | 8.40 to 8.51 | 0.65 | 0.02 | 0.860 | Cl 64% |
| 154 | 8.47 to 8.57 | 0.65 | 0.04 | 0.859 | Cl 63% |
| 155 | 8.54 to 8.68 | 0.62 | 0.03 | 0.856 | Cl 60% |
| 156 | 8.66 to 8.76 | 0.58 | 0.02 | 0.853 | Cl 62% |
| 157 | 8.75 to 8.91 | 0.49 | 0.03 | 0.850 | Cl 57% |
| 158 | 8.83 to 8.96 | 0.49 | 0.04 | 0.847 | Cl 59% |
| 159 | 8.96 to 9.14 | 0.44 | 0.04 | 0.843 | Cl 59% |
| 160 | 9.36 to 9.46 | 0.29 | 0.01 | 0.830 | Cl 55% |
| 161 | 9.45 to 9.58 | 0.29 | 0.02 | 0.828 | Cl 54% |
| 162 | 9.61 to 9.70 | 0.27 | 0.02 | 0.823 | Cl 54% |

#### Expansion to first order

Warming at a fixed cell builds up a thermal pressure, positive in compression, whose slope with temperature is Σ c·γᵢ/V over the modes, where c is a mode's heat capacity. Letting the cell yield turns that into α = S·Σ c·γ/V. At 300 K, Cv = 2.7988 k per atom and V = 20.990 Å³ per atom, so Cv/V = 1.8409 MPa/K.

| Direction | γ, weighted by heat capacity | Thermal pressure's slope (MPa/K) | α (10⁻⁶/K) |
| --- | --- | --- | --- |
| xx | 0.790 | 1.454 | 30.96 |
| yy | 1.001 | 1.842 | 22.46 |
| zz | 1.134 | 2.087 | 14.82 |
| yz | −0.044 | −0.080 | −7.82 |
| xz | −0.040 | −0.074 | −7.24 |
| xy | 0.255 | 0.470 | −9.20 |

The first three add up to a volume coefficient of 68.2×10⁻⁶/K, and the shears are engineering strains. The tensor's principal values are 11.8, 23.3, 33.2×10⁻⁶/K. Zero-point motion alone swells the static cell by 0.73% in volume. The heat capacity at constant pressure adds T·V·α·C·α, which is 0.0521 k per atom at 300 K.

| T (K) | γ = αBV/Cv | α along a (10⁻⁶/K) | along b | along c | α volume | Volume over the static one (%) | Cp (J/(K mol of atoms)) |
| --- | --- | --- | --- | --- | --- | --- | --- |
| 30 | 1.612 | 10.21 | 6.53 | 0.97 | 16.50 | 0.747 | 2.688 |
| 40 | 1.333 | 13.46 | 8.79 | 2.03 | 22.90 | 0.767 | 4.514 |
| 50 | 1.170 | 16.27 | 10.77 | 3.29 | 28.88 | 0.793 | 6.484 |
| 75 | 0.970 | 21.57 | 14.81 | 6.54 | 41.41 | 0.882 | 11.238 |
| 100 | 0.884 | 24.90 | 17.65 | 9.16 | 50.18 | 0.997 | 14.970 |
| 125 | 0.840 | 26.96 | 19.56 | 11.03 | 56.02 | 1.130 | 17.615 |
| 150 | 0.815 | 28.28 | 20.85 | 12.32 | 59.92 | 1.275 | 19.457 |
| 200 | 0.789 | 29.77 | 22.36 | 13.86 | 64.48 | 1.588 | 21.702 |
| 250 | 0.776 | 30.53 | 23.17 | 14.69 | 66.86 | 1.917 | 22.943 |
| 300 | 0.769 | 30.97 | 23.63 | 15.17 | 68.25 | 2.255 | 23.703 |
| 350 | 0.765 | 31.23 | 23.93 | 15.48 | 69.11 | 2.598 | 24.213 |
| 400 | 0.762 | 31.41 | 24.12 | 15.68 | 69.69 | 2.945 | 24.580 |
| 450 | 0.760 | 31.54 | 24.26 | 15.82 | 70.09 | 3.295 | 24.861 |
| 500 | 0.759 | 31.62 | 24.36 | 15.92 | 70.38 | 3.646 | 25.087 |
| 600 | 0.757 | 31.74 | 24.48 | 16.06 | 70.76 | 4.352 | 25.440 |
| 700 | 0.756 | 31.81 | 24.56 | 16.14 | 70.99 | 5.061 | 25.719 |
| 800 | 0.756 | 31.86 | 24.61 | 16.19 | 71.14 | 5.771 | 25.957 |

Under 30 K the mesh is too coarse for the few modes that count. By 900 K the strain from warming has passed 1.7% in the mean or 3% in one direction, and a theory of first order gives no value.

#### The quasi-harmonic approximation over volume

At each of these volumes the cell's shape and the atoms were relaxed in the static potential, and the phonons were calculated again. Energies are in meV per atom, the static one being measured from the static minimum.

| Change (%) | Volume (Å³/atom) | Static energy | Static pressure (GPa) | Lowest mode (THz) | Mean (THz) | Phonons' free energy at 0 K | 300 K | 600 K | 900 K | In the fit |
| --- | --- | --- | --- | --- | --- | --- | --- | --- | --- | --- |
| −3.5 | 20.255 | 1.94 | 0.907 | 0.21 | 5.468 | 33.92 | −16.27 | −144.33 | −312.03 | yes |
| −2.0 | 20.570 | 0.59 | 0.472 | 0.20 | 5.407 | 33.54 | −17.34 | −146.39 | −315.10 | yes |
| −1.0 | 20.780 | 0.14 | 0.221 | 0.20 | 5.371 | 33.32 | −18.01 | −147.68 | −317.01 | yes |
| 0.0 | 20.990 | 0.00 | 0.000 | 0.19 | 5.337 | 33.11 | −18.64 | −148.90 | −318.83 | yes |
| 1.0 | 21.200 | 0.13 | −0.194 | 0.19 | 5.307 | 32.92 | −19.24 | −150.04 | −320.54 | yes |
| 2.0 | 21.410 | 0.50 | −0.362 | 0.18 | 5.279 | 32.75 | −19.79 | −151.12 | −322.14 | yes |
| 3.5 | 21.725 | 1.42 | −0.568 | 0.16 | 5.244 | 32.53 | −20.54 | −152.58 | −324.32 | yes |
| 5.0 | 22.040 | 2.70 | −0.726 | 0.15 | 5.215 | 32.35 | −21.20 | −153.87 | −326.24 | yes |
| 7.0 | 22.459 | 4.81 | −0.871 | 0.11 | 5.185 | 32.17 | −21.94 | −155.29 | −328.38 | yes |
| 9.5 | 22.984 | 7.84 | −0.967 | 0.05 | 5.161 | 32.02 | −22.63 | −156.65 | −330.39 | no |

Modes that are imaginary or under 0.1 THz are left out of the sums, and take their entropy with them. So the fit uses the longest run of volumes round the static one in which a real lowest mode keeps a third of its frequency, the share that is left out changes by under 0.05%, the cell relaxed, and the results lie on smooth curves.

The static energy is fitted by a third-order Birch–Murnaghan curve, which gives the calculated pressures within 0.01 GPa, and the phonons' free energy by a parabola, which misses it at 300 K by at most 0.007 meV per atom. Their sum F is least at the equilibrium volume. There B = V·∂²F/∂V², α = (∂s/∂V)/B with s the entropy, and Cp = Cv + T·V·B·α².

| T (K) | Volume (Å³/atom) | B (GPa) | α volume (10⁻⁶/K) | The same to first order | Cp (J/(K mol of atoms)) |
| --- | --- | --- | --- | --- | --- |
| 0 | 21.1397 | 20.2 | 0.0 | 0.0 | 0.000 |
| 50 | 21.1540 | 20.1 | 29.1 | 28.9 | 6.541 |
| 75 | 21.1727 | 19.9 | 41.3 | 41.4 | 11.303 |
| 100 | 21.1970 | 19.7 | 49.9 | 50.2 | 15.028 |
| 125 | 21.2251 | 19.5 | 55.6 | 56.0 | 17.659 |
| 150 | 21.2554 | 19.4 | 59.3 | 59.9 | 19.483 |
| 200 | 21.3210 | 19.0 | 63.5 | 64.5 | 21.691 |
| 250 | 21.3904 | 18.7 | 65.4 | 66.9 | 22.894 |
| 300 | 21.4609 | 18.4 | 66.2 | 68.2 | 23.616 |
| 350 | 21.5320 | 18.1 | 66.4 | 69.1 | 24.084 |
| 400 | 21.6036 | 17.8 | 66.2 | 69.7 | 24.407 |
| 450 | 21.6747 | 17.6 | 65.6 | 70.1 | 24.640 |
| 500 | 21.7458 | 17.3 | 64.9 | 70.4 | 24.814 |
| 600 | 21.8852 | 17.0 | 62.9 | 70.8 | 25.052 |
| 700 | 22.0207 | 16.8 | 60.3 | 71.0 | 25.199 |
| 800 | 22.1508 | 16.7 | 57.3 | 71.1 | 25.290 |
| 900 | 22.2742 | 16.7 | 54.1 | none | 25.344 |
| 1000 | 22.3915 | 16.8 | 50.7 | none | 25.372 |

#### Error bars

The first-order calculation was repeated with a supercell of 216 atoms, a mesh of 8×6×2 and strains of ±1.0%. Its lowest mode is 0.25 THz. At 300 K the two runs give the following.

| Run | α along a (10⁻⁶/K) | along b | along c | α volume | γ = αBV/Cv | Static B (GPa) | Cp (J/(K mol of atoms)) | Entropy (J/(K mol of atoms)) |
| --- | --- | --- | --- | --- | --- | --- | --- | --- |
| Main | 30.97 | 23.63 | 15.17 | 68.25 | 0.77 | 20.75 | 23.70 | 32.68 |
| Repeated | 30.59 | 24.28 | 15.11 | 68.40 | 0.77 | 20.77 | 23.71 | 32.69 |

The fit over volume was repeated without an outer volume.

| Fit | B (GPa) | α volume (10⁻⁶/K) |
| --- | --- | --- |
| All volumes | 18.35 | 66.24 |
| Without the smallest | 18.42 | 66.09 |
| Without the largest | 18.34 | 66.57 |

The potential was tested against r²SCAN+rVV10 (with parallel spins, and U = 3.30 eV on Cu, 1.70 eV on Mn and 2.30 eV on Ni, from the calculation of U) in a cell of 54 atoms of ordering F1-1, at rest and with every atom moved at random by about 0.06 Å along each axis, one way and then the opposite way. The part of the forces that changes sign is harmonic, and the part that keeps its sign is anharmonic.

| Part | DFT's rms force (eV/Å) | The potential's over DFT's, by least squares | Rms miss |
| --- | --- | --- | --- |
| Harmonic | 0.4395 | 1.00 | 3% |
| Anharmonic | 0.1065 | 1.03 | 6% |

Scaling each set of constants to match DFT gives a further row. The expansion goes as the cubic constants over the square of the harmonic ones, γ as their plain ratio, B as the harmonic ones, and the entropy as −1.5R times their logarithm.

| Value | Source | Arithmetic | Change |
| --- | --- | --- | --- |
| Volume expansion, first order (10⁻⁶/K) | supercell, mesh and strain | 68.40 − 68.25 | 0.15 |
| Volume expansion, first order (10⁻⁶/K) | the two theories | 66.24 − 68.25 | −2.01 |
| Volume expansion, first order (10⁻⁶/K) | the overall force ratio to DFT | 68.25 × (1.00²/1.03 − 1) | −1.99 |
| Volume expansion, quasi-harmonic over volume (10⁻⁶/K) | the two theories | 68.25 − 66.24 | 2.01 |
| Volume expansion, quasi-harmonic over volume (10⁻⁶/K) | the fit's range | 66.57 − 66.24 | 0.33 |
| Volume expansion, quasi-harmonic over volume (10⁻⁶/K) | the overall force ratio to DFT | 66.24 × (1.00²/1.03 − 1) | −1.93 |
| Grüneisen parameter, αBV/Cv | supercell, mesh and strain | 0.77 − 0.77 | 0.00 |
| Grüneisen parameter, αBV/Cv | the two theories | −2.01 × 0.0113, which is BV/Cv in 10⁶ K | −0.02 |
| Grüneisen parameter, αBV/Cv | the overall force ratio to DFT | 0.77 × (1.00/1.03 − 1) | −0.02 |
| Cp (J/(K mol of atoms)) | supercell, mesh and strain | 23.71 − 23.70 | 0.01 |
| Cp (J/(K mol of atoms)) | the expansion's bar | 2 × 2.83/68.25 × 0.43, which is Cp − Cv | 0.04 |
| Vibrational entropy (J/(K mol of atoms)) | supercell, mesh and strain | 32.69 − 32.68 | 0.01 |
| Vibrational entropy (J/(K mol of atoms)) | the overall force ratio to DFT | 1.5R × ln 1.00 | 0.00 |
| Static bulk modulus (GPa) | supercell, mesh and strain | 20.77 − 20.75 | 0.02 |
| Static bulk modulus (GPa) | the overall force ratio to DFT | 20.75 × (1/1.00 − 1) | 0.00 |
| Bulk modulus, quasi-harmonic over volume (GPa) | the fit's range | 18.42 − 18.35 | 0.07 |
| Bulk modulus, quasi-harmonic over volume (GPa) | the overall force ratio to DFT | 18.35 × (1/1.00 − 1) | 0.00 |

A value's bar is the root of the sum of the squares of its changes, and at least one in the last place that is printed.

### The polymorph's values

| At 300 K | Value | Error bar | The bar covers | Spread among orderings |
| --- | --- | --- | --- | --- |
| Volume expansion, first order (10⁻⁶/K) | 67.1 | ±2.8 | supercell, mesh and strain; the two theories; the overall force ratio to DFT | 1.5 |
| Volume expansion, quasi-harmonic over volume (10⁻⁶/K) | 64.7 | ±2.8 | the two theories; the fit's range; the overall force ratio to DFT | 1.7 |
| Grüneisen parameter, αBV/Cv | 0.76 | ±0.03 | supercell, mesh and strain; the two theories; the overall force ratio to DFT | 0.01 |
| Cp (J/(K mol of atoms)) | 23.70 | ±0.03 | supercell, mesh and strain; the expansion's bar | 0.02 |
| Vibrational entropy (J/(K mol of atoms)) | 32.68 | ±0.08 | supercell, mesh and strain; the overall force ratio to DFT | 0.04 |
| Static bulk modulus (GPa) | 20.8 | ±0.1 | supercell, mesh and strain; the overall force ratio to DFT | 0.3 |
| Bulk modulus, quasi-harmonic over volume (GPa) | 18.6 | ±0.1 | the fit's range; the overall force ratio to DFT | 0.4 |
| Cp (J/(g K)) | 0.538 | ±0.001 | supercell, mesh and strain; the expansion's bar | 0.000 |
| Debye temperature of the hot limit, from the mean square frequency (K) | 358 | not calculated | nothing | 0 |

The linear expansion of ordering F1-589 at 300 K, to first order and in 10⁻⁶/K, is:

| Run | Along a | Along b | Along c | Least principal value | Middle | Greatest |
| --- | --- | --- | --- | --- | --- | --- |
| Main | 29.5 | 22.4 | 15.4 | 12.8 | 21.4 | 31.7 |
| Repeated with other settings | 29.5 | 22.7 | 15.5 | 12.8 | 21.7 | 31.8 |

As a test, six supercells were drawn from the harmonic phonons' own distribution of displacements, with zero-point motion. This is the rms force that the harmonic constants miss in them, as a share of the whole, at the first of 100, 300 and 600 K where it passes 40%. A large share need not shift an element's mean frequency much.

| T (K) | All atoms of ordering F1-589 | Cl | Zn | Ni | Mn | Cu |
| --- | --- | --- | --- | --- | --- | --- |
| 300 | 32% | 30% | 43% | 30% | 30% | 29% |
| 600 | 45% | 43% | 60% | 42% | 37% | 45% |

| T (K) | All atoms of ordering F1-1054 | Cl | Ni | Cu | Zn | Mn |
| --- | --- | --- | --- | --- | --- | --- |
| 300 | 34% | 33% | 32% | 34% | 43% | 32% |
| 600 | 45% | 44% | 35% | 39% | 58% | 44% |

| T (K) | All atoms of ordering F1-1 | Cl | Mn | Ni | Cu | Zn |
| --- | --- | --- | --- | --- | --- | --- |
| 600 | 48% | 45% | 45% | 42% | 52% | 59% |

Each error bar is the weighted mean of the orderings' own. No bar covers anharmonicity beyond the quasi-harmonic level or the functional's error. The test against DFT enters only as overall ratios of the forces in a fixed cell, and strains nothing, so the potential's error can be far over these bars, most of all in the bulk modulus. The potential has no spins, so magnetic order, its heat capacity and its coupling to the lattice are left out. In ordering F1-589 45% of the rms force at 600 K isn't harmonic, so its values at that temperature and above are rough. For Zn in ordering F1-589 43% of the rms force isn't harmonic at 300 K, so that element's motion is rough from there. In ordering F1-1054 45% of the rms force at 600 K isn't harmonic, so its values at that temperature and above are rough. For Zn in ordering F1-1054 43% of the rms force isn't harmonic at 300 K, so that element's motion is rough from there. In ordering F1-1 48% of the rms force at 600 K isn't harmonic, so its values at that temperature and above are rough. No separate long-range electric term is added to the phonons, so the splitting of longitudinal from transverse optical modes is missing at Γ and rough near it. Values above room temperature assume that the phase survives.

## Inelastic neutron scattering of polymorph F1

The phonons here are calculated in the learned interatomic potential that was used for the structure search.

A neutron that creates a phonon loses that phonon's energy, so the scattering at each momentum transfer Q maps the spectrum. For one mode of angular frequency ω and eigenvector e, the strength is |Σ b·exp(−Q·U·Q/2)·(Q·e)/√m|²·(n + 1)·ħ/(2ω). Σ runs over the primitive cell's N atoms, b is the natural element's coherent scattering length in pymatgen's table, U the atom's mean square displacement, m its mass and n the mode's occupation. The dynamical matrix is taken at Q with the atoms' positions in its phases, so e already holds the phase factor through which the atoms interfere. S(Q, E) is the sum of the strengths in an energy bin, averaged over the directions of Q, and divided by N and by the bin's width. Modes under 0.1 THz are left out.

Polymorph F1 is an ensemble of orderings. This covers ordering F1-589 (P1, 54 atoms), ordering F1-1054 (P1, 54 atoms) and ordering F1-1 (P1, 54 atoms), which stand for 53%, 19% and 17% of its weight at 300 K, each for itself and for any uncalculated orderings that are assigned to it.

### Ordering F1-589

The phonons are the learned potential's, from a supercell of 324 atoms. In each of 40 shells of Q, 0.25 1/Å thick, 100 vectors were drawn at random. The table gives S(Q, E) in thousandths of fm² per meV and atom, averaged over ranges of Q in 1/Å. Empty rows are skipped. Below the optical modes the scattering comes from few of the vectors, and is the least sure. Warming fills the low modes, but its thermal factor also weakens every one-phonon line, so the warm spectrum can lie under the cold one at high energies.

| Energy (meV) | 20 K, Q 0 to 2 | 20 K, Q 2 to 4 | 20 K, Q 4 to 6 | 20 K, Q 6 to 8 | 20 K, Q 8 to 10 | 300 K, Q 2 to 10 |
| --- | --- | --- | --- | --- | --- | --- |
| 0.0 to 1.1 | 0.4 | 6.4 | 231.2 | 15.3 | 30.7 | 590.2 |
| 1.1 to 2.1 | 2.6 | 25.8 | 159.8 | 107.0 | 165.2 | 693.1 |
| 2.1 to 3.2 | 2.6 | 91.2 | 112.4 | 192.7 | 272.8 | 777.6 |
| 3.2 to 4.2 | 2.6 | 65.5 | 149.0 | 245.2 | 331.0 | 712.6 |
| 4.2 to 5.3 | 6.7 | 113.4 | 147.9 | 277.9 | 474.4 | 750.7 |
| 5.3 to 6.3 | 9.0 | 106.9 | 201.5 | 407.5 | 676.0 | 853.2 |
| 6.3 to 7.4 | 6.5 | 98.6 | 190.8 | 318.2 | 657.2 | 673.3 |
| 7.4 to 8.5 | 7.4 | 88.5 | 218.0 | 368.9 | 575.9 | 595.8 |
| 8.5 to 9.5 | 8.6 | 79.0 | 195.1 | 337.9 | 526.2 | 503.0 |
| 9.5 to 10.6 | 3.9 | 47.8 | 120.0 | 214.1 | 340.2 | 293.3 |
| 10.6 to 11.6 | 5.5 | 78.3 | 195.2 | 310.8 | 524.1 | 423.1 |
| 11.6 to 12.7 | 4.9 | 58.6 | 149.1 | 265.6 | 391.5 | 311.6 |
| 12.7 to 13.7 | 4.0 | 46.8 | 111.2 | 195.8 | 316.4 | 224.6 |
| 13.7 to 14.8 | 4.9 | 57.0 | 147.5 | 232.2 | 365.0 | 256.3 |
| 14.8 to 15.9 | 6.8 | 55.2 | 143.1 | 256.9 | 379.0 | 247.8 |
| 15.9 to 16.9 | 9.7 | 90.1 | 226.6 | 415.1 | 602.7 | 381.7 |
| 16.9 to 18.0 | 8.3 | 84.4 | 206.6 | 367.0 | 556.5 | 334.7 |
| 18.0 to 19.0 | 7.3 | 76.5 | 186.1 | 338.2 | 499.5 | 292.4 |
| 19.0 to 20.1 | 5.8 | 65.1 | 158.5 | 285.8 | 412.1 | 236.9 |
| 20.1 to 21.1 | 7.2 | 75.7 | 194.1 | 344.7 | 514.6 | 281.7 |
| 21.1 to 22.2 | 7.3 | 74.7 | 196.0 | 333.2 | 492.9 | 266.7 |
| 22.2 to 23.3 | 8.0 | 73.6 | 195.0 | 335.8 | 482.1 | 255.0 |
| 23.3 to 24.3 | 8.2 | 61.3 | 169.8 | 283.0 | 444.9 | 216.5 |
| 24.3 to 25.4 | 7.1 | 45.0 | 122.1 | 236.9 | 337.9 | 161.8 |
| 25.4 to 26.4 | 8.1 | 42.9 | 118.7 | 231.9 | 338.3 | 155.9 |
| 26.4 to 27.5 | 8.6 | 44.0 | 121.1 | 243.7 | 337.2 | 156.7 |
| 27.5 to 28.5 | 6.4 | 33.5 | 93.0 | 175.7 | 248.4 | 113.4 |
| 28.5 to 29.6 | 6.2 | 29.9 | 80.6 | 159.8 | 225.6 | 100.3 |
| 29.6 to 30.7 | 9.2 | 44.6 | 114.4 | 213.2 | 319.2 | 135.9 |
| 30.7 to 31.7 | 18.8 | 92.7 | 236.9 | 426.5 | 655.1 | 270.2 |
| 31.7 to 32.8 | 14.3 | 64.4 | 166.6 | 321.5 | 458.3 | 191.3 |
| 32.8 to 33.8 | 10.0 | 46.5 | 127.1 | 235.7 | 345.2 | 141.1 |
| 33.8 to 34.9 | 7.1 | 31.8 | 86.4 | 165.3 | 221.7 | 93.9 |
| 34.9 to 35.9 | 5.0 | 19.4 | 61.2 | 106.0 | 159.1 | 62.5 |
| 35.9 to 37.0 | 2.3 | 9.3 | 29.0 | 50.6 | 74.8 | 28.9 |
| 37.0 to 38.1 | 1.3 | 4.7 | 15.5 | 23.2 | 39.0 | 14.5 |
| 38.1 to 39.1 | 0.2 | 1.0 | 2.8 | 5.7 | 8.5 | 3.0 |
| 39.1 to 40.2 | 2.5 | 7.7 | 25.2 | 46.9 | 58.9 | 23.9 |
| 40.2 to 41.2 | 1.3 | 4.1 | 14.7 | 23.1 | 32.4 | 12.3 |

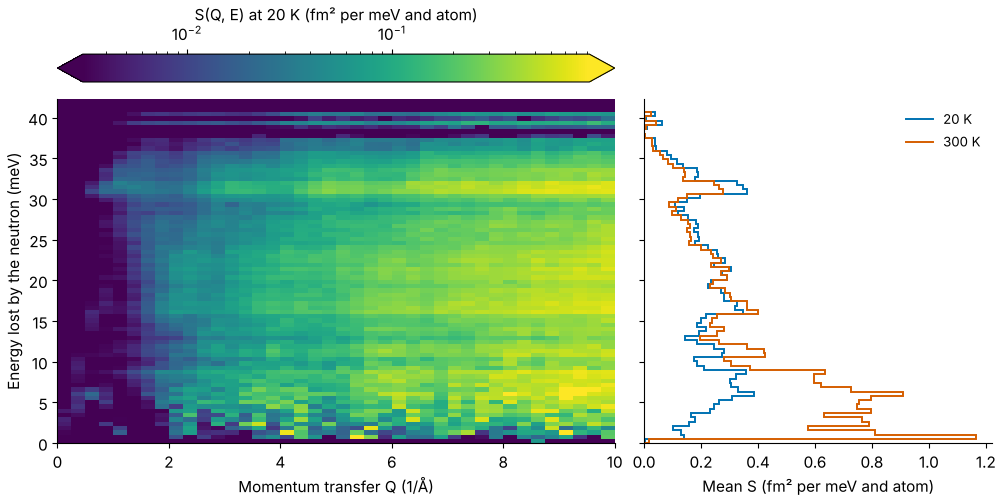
The coherent one-phonon scattering by a powder of ordering F1-589 at 20 K (left, on a logarithmic scale), and its mean over Q from 2 to 10 1/Å at two temperatures (right). The speckle comes from sampling 100 vectors in each shell of Q.

These are the peaks of the mean spectrum at 20 K. A peak is a bin, 0.53 meV wide, that stands over three combined standard errors above the dip between it and any higher one. The search starts after the first bin that lies wholly above 0.1 THz, and at most the ten highest are listed.

| Energy (meV) | THz | S (fm² per meV and atom) | Standard error of S over ten batches of directions |
| --- | --- | --- | --- |
| 6.1 | 1.47 | 0.3862 | ±0.0198 |
| 8.7 | 2.11 | 0.3588 | ±0.0129 |
| 11.4 | 2.75 | 0.2804 | ±0.0071 |
| 14.0 | 3.39 | 0.2160 | ±0.0037 |
| 16.1 | 3.90 | 0.3485 | ±0.0031 |
| 21.4 | 5.18 | 0.3044 | ±0.0086 |
| 22.5 | 5.43 | 0.2855 | ±0.0048 |
| 28.8 | 6.97 | 0.1400 | ±0.0028 |
| 30.9 | 7.48 | 0.3600 | ±0.0059 |
| 39.4 | 9.52 | 0.0623 | ±0.0018 |

### Ordering F1-1054

The phonons are the learned potential's, from a supercell of 324 atoms. In each of 40 shells of Q, 0.25 1/Å thick, 100 vectors were drawn at random. The table gives S(Q, E) in thousandths of fm² per meV and atom, averaged over ranges of Q in 1/Å. Empty rows are skipped. Below the optical modes the scattering comes from few of the vectors, and is the least sure. Warming fills the low modes, but its thermal factor also weakens every one-phonon line, so the warm spectrum can lie under the cold one at high energies.

| Energy (meV) | 20 K, Q 0 to 2 | 20 K, Q 2 to 4 | 20 K, Q 4 to 6 | 20 K, Q 6 to 8 | 20 K, Q 8 to 10 | 300 K, Q 2 to 10 |
| --- | --- | --- | --- | --- | --- | --- |
| 0.0 to 1.0 | 0.5 | 8.0 | 288.1 | 99.5 | 98.7 | 995.7 |
| 1.0 to 2.1 | 2.3 | 48.2 | 210.2 | 118.4 | 250.5 | 936.0 |
| 2.1 to 3.1 | 3.0 | 80.9 | 99.7 | 147.9 | 298.9 | 703.9 |
| 3.1 to 4.1 | 3.5 | 67.9 | 165.9 | 324.7 | 334.8 | 827.6 |
| 4.1 to 5.2 | 6.1 | 102.2 | 148.7 | 281.4 | 457.6 | 735.2 |
| 5.2 to 6.2 | 8.3 | 123.3 | 209.2 | 366.4 | 692.2 | 860.8 |
| 6.2 to 7.2 | 7.7 | 104.2 | 215.4 | 375.1 | 673.3 | 725.2 |
| 7.2 to 8.2 | 7.7 | 80.3 | 191.9 | 351.8 | 581.0 | 575.0 |
| 8.2 to 9.3 | 8.0 | 72.3 | 178.9 | 290.0 | 477.9 | 454.1 |
| 9.3 to 10.3 | 6.2 | 74.0 | 178.5 | 308.6 | 476.5 | 421.9 |
| 10.3 to 11.3 | 4.0 | 52.5 | 135.9 | 210.5 | 356.6 | 294.1 |
| 11.3 to 12.4 | 5.3 | 65.2 | 175.1 | 280.8 | 462.0 | 355.3 |
| 12.4 to 13.4 | 4.9 | 62.5 | 147.9 | 265.2 | 417.2 | 304.3 |
| 13.4 to 14.4 | 4.9 | 55.2 | 144.4 | 238.2 | 368.8 | 258.4 |
| 14.4 to 15.5 | 5.9 | 60.8 | 158.7 | 269.5 | 413.6 | 270.7 |
| 15.5 to 16.5 | 8.1 | 75.2 | 175.5 | 326.7 | 494.5 | 305.9 |
| 16.5 to 17.5 | 8.8 | 78.3 | 200.1 | 364.4 | 514.7 | 320.3 |
| 17.5 to 18.5 | 7.3 | 71.8 | 178.7 | 324.6 | 492.0 | 283.4 |
| 18.5 to 19.6 | 7.9 | 78.9 | 195.8 | 356.4 | 525.3 | 299.4 |
| 19.6 to 20.6 | 7.2 | 83.1 | 200.6 | 363.7 | 547.6 | 299.1 |
| 20.6 to 21.6 | 7.2 | 74.3 | 189.8 | 336.3 | 508.7 | 268.4 |
| 21.6 to 22.7 | 7.4 | 67.3 | 174.2 | 300.9 | 449.1 | 233.8 |
| 22.7 to 23.7 | 7.3 | 70.8 | 182.0 | 308.9 | 457.7 | 233.5 |
| 23.7 to 24.7 | 6.3 | 48.3 | 134.6 | 228.2 | 335.7 | 165.7 |
| 24.7 to 25.8 | 7.6 | 46.9 | 133.3 | 249.0 | 369.2 | 170.7 |
| 25.8 to 26.8 | 6.9 | 37.0 | 102.0 | 199.1 | 278.1 | 129.7 |
| 26.8 to 27.8 | 7.0 | 34.8 | 96.1 | 186.5 | 260.4 | 120.0 |
| 27.8 to 28.8 | 8.4 | 42.1 | 113.6 | 226.9 | 322.8 | 142.8 |
| 28.8 to 29.9 | 7.1 | 34.1 | 92.7 | 175.2 | 244.1 | 109.0 |
| 29.9 to 30.9 | 12.5 | 61.5 | 159.6 | 294.3 | 433.6 | 184.1 |
| 30.9 to 31.9 | 14.4 | 71.7 | 182.1 | 337.9 | 507.3 | 209.9 |
| 31.9 to 33.0 | 11.7 | 52.2 | 140.1 | 262.9 | 377.6 | 156.8 |
| 33.0 to 34.0 | 12.4 | 57.5 | 149.5 | 293.4 | 403.0 | 167.6 |
| 34.0 to 35.0 | 7.4 | 29.5 | 85.9 | 160.2 | 221.4 | 91.0 |
| 35.0 to 36.1 | 3.4 | 14.3 | 38.7 | 70.9 | 102.3 | 40.1 |
| 36.1 to 37.1 | 3.9 | 14.5 | 48.4 | 81.3 | 117.0 | 45.6 |
| 37.1 to 38.1 | 2.6 | 8.3 | 28.3 | 49.1 | 73.2 | 27.4 |
| 38.1 to 39.1 | 1.9 | 6.1 | 22.6 | 34.9 | 52.5 | 20.0 |
| 39.1 to 40.2 | 1.2 | 3.8 | 13.5 | 19.9 | 31.0 | 11.4 |

These are the peaks of the mean spectrum at 20 K. A peak is a bin, 0.52 meV wide, that stands over three combined standard errors above the dip between it and any higher one. The search starts after the first bin that lies wholly above 0.1 THz, and at most the ten highest are listed.

| Energy (meV) | THz | S (fm² per meV and atom) | Standard error of S over ten batches of directions |
| --- | --- | --- | --- |
| 5.9 | 1.43 | 0.3709 | ±0.0144 |
| 9.5 | 2.30 | 0.3094 | ±0.0041 |
| 11.6 | 2.80 | 0.2535 | ±0.0074 |
| 17.3 | 4.17 | 0.3086 | ±0.0035 |
| 18.8 | 4.55 | 0.3314 | ±0.0037 |
| 20.3 | 4.92 | 0.3148 | ±0.0044 |
| 21.4 | 5.17 | 0.3318 | ±0.0039 |
| 30.1 | 7.29 | 0.2471 | ±0.0048 |
| 31.2 | 7.53 | 0.2813 | ±0.0052 |
| 33.2 | 8.03 | 0.2733 | ±0.0023 |

### Ordering F1-1

The phonons are the learned potential's, from a supercell of 324 atoms. In each of 40 shells of Q, 0.25 1/Å thick, 100 vectors were drawn at random. The table gives S(Q, E) in thousandths of fm² per meV and atom, averaged over ranges of Q in 1/Å. Empty rows are skipped. Below the optical modes the scattering comes from few of the vectors, and is the least sure. Warming fills the low modes, but its thermal factor also weakens every one-phonon line, so the warm spectrum can lie under the cold one at high energies.

| Energy (meV) | 20 K, Q 0 to 2 | 20 K, Q 2 to 4 | 20 K, Q 4 to 6 | 20 K, Q 6 to 8 | 20 K, Q 8 to 10 | 300 K, Q 2 to 10 |
| --- | --- | --- | --- | --- | --- | --- |
| 0.0 to 1.0 | 0.5 | 10.1 | 228.8 | 158.8 | 109.9 | 956.4 |
| 1.0 to 2.1 | 2.2 | 31.5 | 202.6 | 72.3 | 192.1 | 737.0 |
| 2.1 to 3.1 | 2.8 | 91.7 | 98.9 | 154.0 | 257.6 | 702.5 |
| 3.1 to 4.2 | 2.9 | 61.5 | 156.0 | 303.9 | 370.1 | 799.0 |
| 4.2 to 5.2 | 6.6 | 101.2 | 141.2 | 271.9 | 456.6 | 727.3 |
| 5.2 to 6.3 | 8.6 | 124.3 | 203.6 | 368.7 | 702.1 | 867.0 |
| 6.3 to 7.3 | 7.4 | 96.5 | 197.4 | 330.6 | 653.5 | 681.1 |
| 7.3 to 8.3 | 8.1 | 89.3 | 216.7 | 393.5 | 626.9 | 628.1 |
| 8.3 to 9.4 | 7.9 | 72.0 | 185.9 | 309.5 | 508.1 | 471.6 |
| 9.4 to 10.4 | 5.4 | 71.2 | 174.2 | 289.0 | 474.9 | 410.4 |
| 10.4 to 11.5 | 4.5 | 62.9 | 158.0 | 267.7 | 410.0 | 348.6 |
| 11.5 to 12.5 | 5.3 | 55.9 | 150.5 | 253.9 | 396.4 | 307.7 |
| 12.5 to 13.6 | 3.9 | 52.6 | 127.6 | 217.1 | 337.5 | 250.0 |
| 13.6 to 14.6 | 4.8 | 55.2 | 144.6 | 238.2 | 369.6 | 257.4 |
| 14.6 to 15.7 | 5.9 | 58.1 | 135.6 | 247.1 | 378.4 | 244.1 |
| 15.7 to 16.7 | 9.0 | 84.5 | 215.8 | 387.3 | 562.7 | 357.1 |
| 16.7 to 17.7 | 9.9 | 88.2 | 223.4 | 394.9 | 595.5 | 358.4 |
| 17.7 to 18.8 | 7.4 | 67.9 | 178.1 | 325.0 | 463.2 | 274.5 |
| 18.8 to 19.8 | 6.9 | 76.0 | 179.7 | 333.2 | 490.3 | 277.9 |
| 19.8 to 20.9 | 6.4 | 73.7 | 181.3 | 308.8 | 484.0 | 262.3 |
| 20.9 to 21.9 | 7.2 | 77.8 | 190.6 | 333.8 | 483.3 | 264.7 |
| 21.9 to 23.0 | 7.8 | 72.6 | 189.7 | 330.0 | 488.6 | 253.5 |
| 23.0 to 24.0 | 7.6 | 62.4 | 176.3 | 287.6 | 452.3 | 222.3 |
| 24.0 to 25.0 | 6.8 | 46.1 | 126.5 | 230.9 | 334.4 | 162.9 |
| 25.0 to 26.1 | 7.9 | 45.7 | 123.8 | 243.9 | 346.0 | 162.9 |
| 26.1 to 27.1 | 7.9 | 41.5 | 111.0 | 233.0 | 322.5 | 148.2 |
| 27.1 to 28.2 | 7.2 | 36.9 | 101.7 | 201.3 | 281.3 | 128.0 |
| 28.2 to 29.2 | 7.2 | 39.4 | 107.5 | 205.7 | 287.3 | 129.7 |
| 29.2 to 30.3 | 9.9 | 51.0 | 130.8 | 223.7 | 340.8 | 146.4 |
| 30.3 to 31.3 | 12.8 | 64.7 | 161.6 | 312.8 | 462.6 | 192.8 |
| 31.3 to 32.3 | 13.9 | 65.7 | 168.9 | 307.3 | 462.3 | 190.8 |
| 32.3 to 33.4 | 8.8 | 38.7 | 105.5 | 199.9 | 280.3 | 116.7 |
| 33.4 to 34.4 | 9.6 | 45.5 | 122.9 | 228.5 | 332.4 | 135.0 |
| 34.4 to 35.5 | 7.5 | 30.1 | 85.0 | 168.6 | 226.1 | 93.5 |
| 35.5 to 36.5 | 3.9 | 13.0 | 42.9 | 75.4 | 110.8 | 43.8 |
| 36.5 to 37.6 | 3.3 | 10.6 | 40.2 | 62.4 | 93.2 | 36.4 |
| 37.6 to 38.6 | 0.1 | 0.7 | 1.0 | 1.8 | 2.5 | 1.1 |
| 38.6 to 39.7 | 2.9 | 8.9 | 28.8 | 54.8 | 69.5 | 27.8 |
| 39.7 to 40.7 | 1.4 | 4.2 | 15.6 | 23.5 | 34.2 | 12.9 |

These are the peaks of the mean spectrum at 20 K. A peak is a bin, 0.52 meV wide, that stands over three combined standard errors above the dip between it and any higher one. The search starts after the first bin that lies wholly above 0.1 THz, and at most the ten highest are listed.

| Energy (meV) | THz | S (fm² per meV and atom) | Standard error of S over ten batches of directions |
| --- | --- | --- | --- |
| 6.0 | 1.45 | 0.3808 | ±0.0178 |
| 8.1 | 1.96 | 0.3577 | ±0.0097 |
| 12.3 | 2.96 | 0.2355 | ±0.0068 |
| 17.0 | 4.10 | 0.3568 | ±0.0057 |
| 19.6 | 4.73 | 0.2908 | ±0.0043 |
| 21.1 | 5.11 | 0.2931 | ±0.0036 |
| 22.7 | 5.49 | 0.2751 | ±0.0045 |
| 30.0 | 7.25 | 0.2121 | ±0.0030 |
| 31.0 | 7.51 | 0.3198 | ±0.0067 |
| 33.7 | 8.14 | 0.2164 | ±0.0038 |

### Limits

As a test, six supercells were drawn from the harmonic phonons' own distribution of displacements, with zero-point motion. This is the rms force that the harmonic constants miss in them, as a share of the whole, at the first of 100, 300 and 600 K where it passes 40%. A large share need not shift an element's mean frequency much.

| T (K) | All atoms of ordering F1-589 | Cl | Zn | Ni | Mn | Cu |
| --- | --- | --- | --- | --- | --- | --- |
| 300 | 32% | 30% | 43% | 30% | 30% | 29% |
| 600 | 45% | 43% | 60% | 42% | 37% | 45% |

| T (K) | All atoms of ordering F1-1054 | Cl | Ni | Cu | Zn | Mn |
| --- | --- | --- | --- | --- | --- | --- |
| 300 | 34% | 33% | 32% | 34% | 43% | 32% |
| 600 | 45% | 44% | 35% | 39% | 58% | 44% |

| T (K) | All atoms of ordering F1-1 | Cl | Mn | Ni | Cu | Zn |
| --- | --- | --- | --- | --- | --- | --- |
| 600 | 48% | 45% | 45% | 42% | 52% | 59% |

The bars cover the sampling alone. Incoherent scattering, absorption, scattering by several phonons and the modes' widths are left out, as is which Q and E an instrument can reach. In ordering F1-589 45% of the rms force at 600 K isn't harmonic, so its values at that temperature and above are rough. For Zn in ordering F1-589 43% of the rms force isn't harmonic at 300 K, so that element's motion is rough from there. In ordering F1-1054 45% of the rms force at 600 K isn't harmonic, so its values at that temperature and above are rough. For Zn in ordering F1-1054 43% of the rms force isn't harmonic at 300 K, so that element's motion is rough from there. In ordering F1-1 48% of the rms force at 600 K isn't harmonic, so its values at that temperature and above are rough. No separate long-range electric term is added to the phonons, so the splitting of longitudinal from transverse optical modes is missing at Γ and rough near it. The potential has no spins, and magnetic scattering is left out.

## Powder patterns and thermal motion of polymorph F1

DFT here is VASP in r²SCAN+rVV10.

The phonons here are calculated in the learned interatomic potential that was used for the structure search.

A powder pattern is how a laboratory would recognise the phase. The lines' places follow from the cell by Bragg's law, λ = 2d sin θ, and their strengths from the structure factor F = Σ f·exp(−2π² g·U·g)·exp(2πi g·r), summed over the atoms. Here g is the reciprocal vector of length 1/d, r an atom's place, U its tensor of mean square displacements, and f its scattering strength. For X-rays f starts at the atomic number and falls with sin θ/λ, and for neutrons it's a fixed length, which doesn't grow with the atomic number. Both come from standard tables for neutral, natural atoms. The wavelength is set to λ = 1.5406 Å (copper Kα₁) throughout.

Polymorph F1 is an ensemble of orderings. Patterns were simulated for ordering F1-589 (P1, 54 atoms), ordering F1-1054 (P1, 54 atoms) and ordering F1-1 (P1, 54 atoms), which stand for 53%, 19% and 17% of its weight at 300 K, each for itself and for any uncalculated orderings that are assigned to it. The drawn pattern is their sum with those weights. Each is a periodic ordering, so disorder within a crystal isn't included.

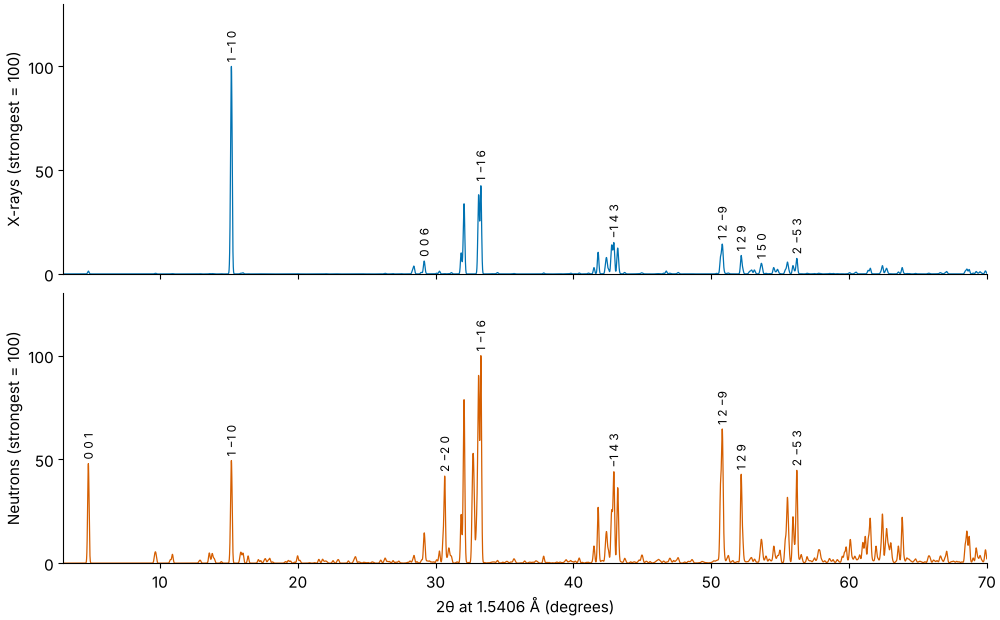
The calculated powder pattern of ordering F1-589, ordering F1-1054 and ordering F1-1, added by their weights as separate crystallites, for X-rays (top) and neutrons (bottom). Lines are given a full width of 0.12°, and some strong peaks are labelled, in the conventional cell of ordering F1-589, by the reflection that adds the most at their top.

### Ordering F1-589

DFT's static cell, in P1, has a = 6.830, b = 9.108 and c = 18.275 Å, with α = 90.6°, β = 91.7° and γ = 97.0°. The thermal strain comes from the learned potential's phonons in twelve strained cells. To first order it is the elastic compliance times Σ E·γ/V, where E is a mode's energy with its zero-point part, γ its Grüneisen tensor and V the volume. At 300 K that gives 0.95%, 0.74% and 0.54% along a, b and c. The cell then has a = 6.895, b = 9.176 and c = 18.373 Å, with α = 90.7°, β = 91.8° and γ = 97.1°, which is 2.2% larger in volume. The fractional coordinates are left as DFT's.

#### Thermal motion

An atom of mass m has U = Σ E·e·e*/(m·ω²), averaged over the mesh's wave vectors and summed over the branches, where E is a mode's energy with its zero-point part and e the atom's part of its eigenvector. These come from the learned potential's harmonic phonons, on a mesh of 10×8×4. A finite mesh misses a little of the longest waves' motion. At 300 K the distinct sites have the following, in Å², with B = 8π²U for the mean.

| Element and Wyckoff letter | x | y | z | Least U | Middle | Greatest | Mean U | B |
| --- | --- | --- | --- | --- | --- | --- | --- | --- |
| Cl a | 0.6781 | 0.9144 | 0.3870 | 0.0124 | 0.0132 | 0.0170 | 0.0142 | 1.12 |
| Cl a | 0.7870 | 0.5866 | 0.1123 | 0.0111 | 0.0131 | 0.0166 | 0.0136 | 1.08 |
| Cl a | 0.6392 | 0.4199 | 0.2730 | 0.0117 | 0.0140 | 0.0170 | 0.0142 | 1.12 |
| Cl a | 0.8161 | 0.0674 | 0.2234 | 0.0115 | 0.0129 | 0.0167 | 0.0137 | 1.08 |
| Cl a | 0.9665 | 0.2204 | 0.0507 | 0.0125 | 0.0149 | 0.0196 | 0.0157 | 1.24 |
| Cl a | 0.4965 | 0.2586 | 0.4412 | 0.0129 | 0.0138 | 0.0176 | 0.0148 | 1.17 |
| Cl a | 0.0025 | 0.2425 | 0.3830 | 0.0124 | 0.0135 | 0.0170 | 0.0143 | 1.13 |
| Cl a | 0.1166 | 0.9058 | 0.1078 | 0.0123 | 0.0141 | 0.0173 | 0.0146 | 1.15 |
| Cl a | 0.9711 | 0.7563 | 0.2746 | 0.0113 | 0.0132 | 0.0167 | 0.0137 | 1.08 |
| Cl a | 0.1646 | 0.4167 | 0.2215 | 0.0126 | 0.0134 | 0.0173 | 0.0144 | 1.14 |
| Cl a | 0.3012 | 0.5553 | 0.0576 | 0.0115 | 0.0142 | 0.0177 | 0.0145 | 1.14 |
| Cl a | 0.8213 | 0.5864 | 0.4424 | 0.0127 | 0.0135 | 0.0178 | 0.0147 | 1.16 |
| Cl a | 0.3396 | 0.5807 | 0.3883 | 0.0129 | 0.0141 | 0.0175 | 0.0148 | 1.17 |
| Cl a | 0.4698 | 0.2566 | 0.1096 | 0.0118 | 0.0139 | 0.0171 | 0.0143 | 1.13 |
| Cl a | 0.3021 | 0.0798 | 0.2787 | 0.0127 | 0.0137 | 0.0170 | 0.0144 | 1.14 |
| Cl a | 0.4924 | 0.7404 | 0.2197 | 0.0121 | 0.0128 | 0.0168 | 0.0139 | 1.10 |
| Cl a | 0.6387 | 0.8936 | 0.0588 | 0.0114 | 0.0143 | 0.0193 | 0.0150 | 1.18 |
| Cl a | 0.1511 | 0.9155 | 0.4392 | 0.0122 | 0.0136 | 0.0172 | 0.0143 | 1.13 |
| Cl a | 0.1827 | 0.4095 | 0.8925 | 0.0119 | 0.0140 | 0.0175 | 0.0145 | 1.14 |
| Cl a | 0.3491 | 0.0953 | 0.6114 | 0.0130 | 0.0141 | 0.0179 | 0.0150 | 1.19 |
| Cl a | 0.2050 | 0.9383 | 0.7810 | 0.0125 | 0.0139 | 0.0172 | 0.0145 | 1.15 |
| Cl a | 0.3607 | 0.5915 | 0.7205 | 0.0125 | 0.0142 | 0.0181 | 0.0149 | 1.18 |
| Cl a | 0.5214 | 0.7519 | 0.5554 | 0.0132 | 0.0134 | 0.0177 | 0.0148 | 1.17 |
| Cl a | 0.0083 | 0.7782 | 0.9406 | 0.0120 | 0.0155 | 0.0188 | 0.0154 | 1.22 |
| Cl a | 0.5086 | 0.7548 | 0.8984 | 0.0122 | 0.0155 | 0.0187 | 0.0155 | 1.22 |
| Cl a | 0.6695 | 0.4260 | 0.6124 | 0.0134 | 0.0138 | 0.0178 | 0.0150 | 1.18 |
| Cl a | 0.5065 | 0.2625 | 0.7804 | 0.0131 | 0.0137 | 0.0176 | 0.0148 | 1.17 |
| Cl a | 0.7003 | 0.9155 | 0.7292 | 0.0124 | 0.0142 | 0.0175 | 0.0147 | 1.16 |
| Cl a | 0.8496 | 0.0801 | 0.5558 | 0.0133 | 0.0142 | 0.0176 | 0.0151 | 1.19 |
| Cl a | 0.3526 | 0.1126 | 0.9453 | 0.0113 | 0.0145 | 0.0197 | 0.0152 | 1.20 |
| Cl a | 0.8732 | 0.0806 | 0.8853 | 0.0117 | 0.0145 | 0.0182 | 0.0148 | 1.17 |
| Cl a | 0.0002 | 0.7522 | 0.6100 | 0.0128 | 0.0143 | 0.0174 | 0.0148 | 1.17 |
| Cl a | 0.8487 | 0.6065 | 0.7815 | 0.0130 | 0.0145 | 0.0183 | 0.0152 | 1.20 |
| Cl a | 0.0348 | 0.2580 | 0.7262 | 0.0124 | 0.0144 | 0.0176 | 0.0148 | 1.17 |
| Cl a | 0.1892 | 0.4212 | 0.5559 | 0.0127 | 0.0143 | 0.0177 | 0.0149 | 1.18 |
| Cl a | 0.6848 | 0.4471 | 0.9505 | 0.0125 | 0.0151 | 0.0192 | 0.0156 | 1.23 |
| Zn a | 0.6555 | 0.6661 | 0.3315 | 0.0117 | 0.0132 | 0.0287 | 0.0179 | 1.41 |
| Ni a | 0.9871 | 0.9964 | 0.3311 | 0.0096 | 0.0105 | 0.0174 | 0.0125 | 0.99 |
| Zn a | 0.3254 | 0.3328 | 0.3314 | 0.0118 | 0.0133 | 0.0284 | 0.0179 | 1.41 |
| Mn a | 0.1719 | 0.1681 | 0.4978 | 0.0111 | 0.0119 | 0.0272 | 0.0167 | 1.32 |
| Cu a | 0.9916 | 0.9974 | 0.9981 | 0.0099 | 0.0143 | 0.0259 | 0.0167 | 1.32 |
| Ni a | 0.4746 | 0.4982 | 0.1654 | 0.0093 | 0.0109 | 0.0177 | 0.0126 | 1.00 |
| Cu a | 0.3289 | 0.3344 | 0.0007 | 0.0095 | 0.0135 | 0.0234 | 0.0155 | 1.22 |
| Mn a | 0.0289 | 0.0034 | 0.6700 | 0.0110 | 0.0122 | 0.0265 | 0.0166 | 1.31 |
| Zn a | 0.3492 | 0.3413 | 0.6681 | 0.0122 | 0.0132 | 0.0288 | 0.0181 | 1.43 |
| Ni a | 0.1941 | 0.1730 | 0.8350 | 0.0095 | 0.0114 | 0.0184 | 0.0131 | 1.03 |
| Mn a | 0.5136 | 0.5136 | 0.8380 | 0.0106 | 0.0132 | 0.0277 | 0.0172 | 1.35 |
| Cu a | 0.8575 | 0.8421 | 0.8341 | 0.0097 | 0.0139 | 0.0240 | 0.0159 | 1.25 |
| Ni a | 0.8041 | 0.8286 | 0.1661 | 0.0092 | 0.0109 | 0.0180 | 0.0127 | 1.00 |
| Mn a | 0.1376 | 0.1621 | 0.1648 | 0.0108 | 0.0124 | 0.0269 | 0.0167 | 1.32 |
| Zn a | 0.8392 | 0.8339 | 0.4987 | 0.0121 | 0.0130 | 0.0287 | 0.0179 | 1.41 |
| Zn a | 0.5060 | 0.5040 | 0.4995 | 0.0123 | 0.0132 | 0.0299 | 0.0185 | 1.46 |
| Zn a | 0.6821 | 0.6715 | 0.6669 | 0.0121 | 0.0134 | 0.0298 | 0.0184 | 1.45 |
| Cu a | 0.6488 | 0.6698 | 0.0037 | 0.0098 | 0.0135 | 0.0229 | 0.0154 | 1.22 |

| T (K) | Mean U of Cl | Mean U of Zn | Mean U of Ni | Mean U of Mn | Mean U of Cu |
| --- | --- | --- | --- | --- | --- |
| 0 | 0.0031 | 0.0028 | 0.0022 | 0.0028 | 0.0025 |
| 100 | 0.0058 | 0.0065 | 0.0048 | 0.0062 | 0.0058 |
| 200 | 0.0101 | 0.0122 | 0.0087 | 0.0114 | 0.0107 |
| 300 | 0.0147 | 0.0181 | 0.0127 | 0.0168 | 0.0159 |
| 400 | 0.0194 | 0.0240 | 0.0168 | 0.0223 | 0.0210 |
| 600 | 0.0288 | 0.0359 | 0.0251 | 0.0332 | 0.0314 |
| 900 | 0.0431 | 0.0538 | 0.0376 | 0.0497 | 0.0470 |

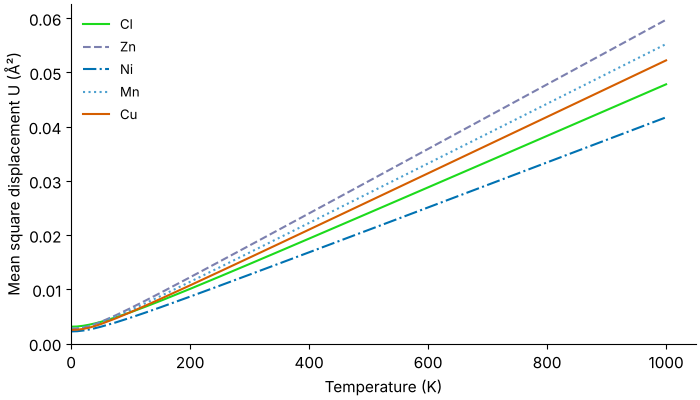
The harmonic mean square displacement along one direction in ordering F1-589, averaged over directions and over each element's atoms. What remains at 0 K is zero-point motion.

#### The strongest X-ray line, worked through

For 1 −1 0, d = 5.8268 Å, so 2θ = 15.19° and sin θ/λ = 0.0858 per Å. Each element's sum is over its atoms in the calculated cell of 54, and holds their phases and thermal factors.

| Element | f (electrons) | Sum, real part | Imaginary part |
| --- | --- | --- | --- |
| Cl | 15.65 | 3.278 | −0.073 |
| Zn | 28.42 | 5.892 | 0.048 |
| Ni | 26.31 | 3.926 | −0.226 |
| Mn | 23.13 | 3.913 | 0.030 |
| Cu | 27.54 | 3.935 | −0.105 |

Adding f times each sum gives |F| = 521.0 electrons. The line's strength is |F|² times the number of equivalent reflections, 2, times the Lorentz and polarisation factor (1 + cos²2θ)/(sin²θ·cos θ) = 111.5. Neutrons have the same form without the factor 1 + cos²2θ.

#### Lines

From 2θ = 3.1° to 70°, 128 distinct reflections reach 1% of the strongest for X-rays or for neutrons. Reflections that overlap are listed apart.

| h k l | d (Å) | 2θ (°) | Equivalents | X-ray F (electrons) | X-ray strength (strongest = 100) | Neutron F (fm) | Neutron strength (strongest = 100) |
| --- | --- | --- | --- | --- | --- | --- | --- |
| 0 0 1 | 18.3623 | 4.81 | 2 | 7.8 | 0.2 | 25.3 | 21.6 |
| 0 0 2 | 9.1812 | 9.63 | 2 | 7.9 | 0.1 | 10.9 | 1.0 |
| 0 1 0 | 9.1041 | 9.71 | 2 | 17.8 | 0.3 | 21.1 | 3.7 |
| 0 1 1 | 8.1072 | 10.90 | 2 | 13.5 | 0.1 | 25.4 | 4.2 |
| 1 0 0 | 6.8379 | 12.94 | 2 | 14.7 | 0.1 | 19.4 | 1.8 |
| 0 1 −2 | 6.5149 | 13.58 | 2 | 18.0 | 0.2 | 37.7 | 6.1 |
| 0 1 2 | 6.4155 | 13.79 | 2 | 19.9 | 0.2 | 38.9 | 6.3 |
| 1 0 1 | 6.3411 | 13.95 | 2 | 16.5 | 0.1 | 23.6 | 2.3 |
| 1 −1 0 | 5.8268 | 15.19 | 2 | 521.0 | 100.0 | 121.1 | 50.2 |
| −1 1 1 | 5.5827 | 15.86 | 2 | 31.5 | 0.3 | 22.0 | 1.5 |
| 1 0 −2 | 5.5714 | 15.89 | 2 | 14.2 | 0.1 | 35.9 | 4.0 |
| 1 −1 1 | 5.5256 | 16.03 | 2 | 31.5 | 0.3 | 29.2 | 2.6 |
| 1 0 2 | 5.4007 | 16.40 | 2 | 22.5 | 0.2 | 41.8 | 5.1 |
| 1 1 0 | 5.1674 | 17.15 | 2 | 15.2 | 0.1 | 27.6 | 2.1 |
| 0 1 −3 | 5.1161 | 17.32 | 2 | 13.8 | 0.1 | 21.8 | 1.3 |
| 1 1 −1 | 5.0179 | 17.66 | 2 | 9.8 | 0.0 | 33.7 | 2.9 |
| 1 1 1 | 4.9316 | 17.97 | 2 | 19.1 | 0.1 | 36.0 | 3.2 |
| 0 2 0 | 4.5520 | 19.49 | 2 | 13.0 | 0.0 | 22.8 | 1.1 |
| 1 1 2 | 4.4405 | 19.98 | 2 | 16.9 | 0.1 | 29.9 | 1.8 |
| 0 2 −1 | 4.4342 | 20.01 | 2 | 13.5 | 0.0 | 37.2 | 2.8 |
| 0 2 1 | 4.4025 | 20.15 | 2 | 9.1 | 0.0 | 31.2 | 1.9 |
| 0 1 −4 | 4.1245 | 21.53 | 2 | 16.6 | 0.0 | 37.8 | 2.5 |
| 0 1 4 | 4.0739 | 21.80 | 2 | 14.2 | 0.0 | 39.1 | 2.6 |
| −1 2 1 | 3.9385 | 22.56 | 2 | 10.6 | 0.0 | 26.1 | 1.1 |
| 1 0 −4 | 3.8699 | 22.96 | 2 | 15.0 | 0.0 | 37.5 | 2.1 |
| 1 0 4 | 3.7554 | 23.67 | 2 | 3.0 | 0.0 | 32.1 | 1.5 |
| −1 2 2 | 3.6957 | 24.06 | 2 | 11.8 | 0.0 | 31.8 | 1.4 |
| 1 −2 2 | 3.6807 | 24.16 | 2 | 10.3 | 0.0 | 31.0 | 1.3 |
| 0 0 5 | 3.6725 | 24.22 | 2 | 4.8 | 0.0 | 27.4 | 1.0 |
| 2 0 0 | 3.4190 | 26.04 | 2 | 15.6 | 0.0 | 30.0 | 1.1 |
| 1 2 −2 | 3.3760 | 26.38 | 2 | 44.8 | 0.2 | 31.8 | 1.2 |
| −2 1 2 | 3.1658 | 28.17 | 2 | 9.6 | 0.0 | 31.9 | 1.0 |
| 1 2 −3 | 3.1360 | 28.44 | 2 | 217.2 | 4.7 | 55.1 | 3.1 |
| 2 −1 2 | 3.1132 | 28.65 | 2 | 8.3 | 0.0 | 32.4 | 1.1 |
| 2 1 0 | 3.0771 | 28.99 | 2 | 48.8 | 0.2 | 38.5 | 1.4 |
| 0 0 6 | 3.0604 | 29.16 | 2 | 181.4 | 3.1 | 82.6 | 6.6 |
| 1 2 3 | 3.0572 | 29.19 | 2 | 172.6 | 2.8 | 85.5 | 7.1 |
| 2 1 −1 | 3.0520 | 29.24 | 2 | 71.0 | 0.5 | 44.2 | 1.9 |
| 2 1 −2 | 2.9484 | 30.29 | 2 | 131.8 | 1.5 | 79.3 | 5.6 |
| 2 −2 0 | 2.9134 | 30.66 | 2 | 37.4 | 0.1 | 234.4 | 48.3 |
| 2 1 2 | 2.8878 | 30.94 | 2 | 30.8 | 0.1 | 78.4 | 5.3 |
| −2 2 1 | 2.8854 | 30.97 | 2 | 3.9 | 0.0 | 39.6 | 1.4 |
| 0 3 2 | 2.8683 | 31.16 | 2 | 88.4 | 0.6 | 37.6 | 1.2 |
| 1 2 −4 | 2.8682 | 31.16 | 2 | 15.0 | 0.0 | 46.6 | 1.8 |
| 2 1 −3 | 2.7880 | 32.08 | 2 | 741.8 | 42.6 | 352.0 | 100.0 |
| 0 3 −3 | 2.7356 | 32.71 | 2 | 1.7 | 0.0 | 216.2 | 36.4 |
| −1 1 6 | 2.7295 | 32.78 | 2 | 10.6 | 0.0 | 208.8 | 33.8 |
| 2 1 3 | 2.7121 | 33.00 | 2 | 27.1 | 0.1 | 188.9 | 27.3 |
| 0 3 3 | 2.7024 | 33.12 | 2 | 725.5 | 38.0 | 341.3 | 88.6 |
| 1 −1 6 | 2.6897 | 33.28 | 2 | 736.5 | 38.8 | 351.0 | 92.9 |
| 2 1 −4 | 2.5977 | 34.50 | 2 | 117.2 | 0.9 | 49.9 | 1.8 |
| 1 −1 7 | 2.3762 | 37.83 | 2 | 68.5 | 0.3 | 52.2 | 1.6 |
| 3 0 −2 | 2.2291 | 40.43 | 2 | 92.9 | 0.4 | 50.4 | 1.3 |
| 3 0 −3 | 2.1591 | 41.80 | 2 | 538.1 | 12.5 | 255.4 | 32.5 |
| 3 1 −1 | 2.1429 | 42.14 | 2 | 30.5 | 0.0 | 52.0 | 1.3 |
| −2 2 6 | 2.1292 | 42.42 | 2 | 474.0 | 9.4 | 193.7 | 18.2 |
| 3 0 3 | 2.1137 | 42.75 | 2 | 452.2 | 8.4 | 187.6 | 16.9 |
| 1 −4 3 | 2.1107 | 42.81 | 2 | 448.3 | 8.2 | 169.7 | 13.8 |
| −1 4 3 | 2.1045 | 42.94 | 2 | 597.7 | 14.5 | 301.7 | 43.2 |
| 2 −2 6 | 2.0916 | 43.22 | 2 | 578.7 | 13.4 | 290.9 | 39.8 |
| 3 0 −4 | 2.0684 | 43.73 | 2 | 152.5 | 0.9 | 78.2 | 2.8 |
| 3 0 4 | 2.0156 | 44.94 | 2 | 124.5 | 0.6 | 74.5 | 2.4 |
| −1 4 4 | 2.0131 | 45.00 | 2 | 47.1 | 0.1 | 51.3 | 1.2 |
| 3 −3 0 | 1.9423 | 46.73 | 2 | 221.4 | 1.6 | 5.0 | 0.0 |
| 2 −2 7 | 1.9324 | 46.98 | 2 | 86.6 | 0.2 | 62.4 | 1.6 |
| 0 4 5 | 1.9214 | 47.27 | 2 | 37.8 | 0.0 | 55.7 | 1.2 |
| 1 2 8 | 1.9085 | 47.61 | 2 | 133.4 | 0.6 | 69.0 | 1.9 |
| 2 2 −7 | 1.8721 | 48.59 | 2 | 27.9 | 0.0 | 51.4 | 1.0 |
| 2 −1 8 | 1.8691 | 48.68 | 2 | 34.0 | 0.0 | 51.9 | 1.0 |
| 1 2 −9 | 1.7963 | 50.79 | 2 | 645.0 | 11.6 | 388.5 | 53.8 |
| 2 4 0 | 1.7944 | 50.84 | 2 | 591.7 | 9.7 | 349.3 | 43.4 |
| 2 4 −1 | 1.7909 | 50.95 | 2 | 186.6 | 1.0 | 113.6 | 4.6 |
| 2 4 1 | 1.7809 | 51.26 | 2 | 123.7 | 0.4 | 87.4 | 2.7 |
| 1 2 9 | 1.7519 | 52.17 | 2 | 619.9 | 10.1 | 377.9 | 48.7 |
| −3 3 5 | 1.7297 | 52.89 | 2 | 81.4 | 0.2 | 57.9 | 1.1 |
| 2 1 −9 | 1.7280 | 52.94 | 2 | 313.2 | 2.5 | 83.4 | 2.3 |
| 3 3 0 | 1.7225 | 53.13 | 2 | 287.3 | 2.1 | 74.6 | 1.8 |
| 1 5 0 | 1.7075 | 53.63 | 2 | 363.2 | 3.2 | 136.8 | 6.1 |
| 0 3 −9 | 1.7054 | 53.71 | 2 | 371.8 | 3.4 | 138.2 | 6.2 |
| 1 5 1 | 1.6966 | 54.00 | 2 | 99.8 | 0.2 | 78.7 | 2.0 |
| 0 3 9 | 1.6813 | 54.54 | 2 | 347.1 | 2.9 | 120.2 | 4.6 |
| 4 −1 2 | 1.6810 | 54.55 | 2 | 199.5 | 0.9 | 124.0 | 4.9 |
| 2 1 9 | 1.6741 | 54.79 | 2 | 317.2 | 2.4 | 99.8 | 3.1 |
| −4 1 3 | 1.6683 | 55.00 | 2 | 68.1 | 0.1 | 127.7 | 5.1 |
| −3 3 6 | 1.6533 | 55.54 | 2 | 565.1 | 7.3 | 360.8 | 40.1 |
| 4 −1 3 | 1.6426 | 55.93 | 2 | 510.3 | 5.8 | 322.3 | 31.7 |
| −2 5 3 | 1.6362 | 56.17 | 2 | 93.2 | 0.2 | 118.1 | 4.2 |
| 2 −5 3 | 1.6347 | 56.23 | 2 | 581.3 | 7.5 | 375.4 | 42.6 |
| 3 −3 6 | 1.6268 | 56.52 | 2 | 82.5 | 0.1 | 121.1 | 4.4 |
| 1 2 10 | 1.6157 | 56.95 | 2 | 105.3 | 0.2 | 86.4 | 2.2 |
| 4 −1 4 | 1.5946 | 57.77 | 2 | 142.6 | 0.4 | 101.1 | 3.0 |
| 2 4 5 | 1.5940 | 57.80 | 2 | 2.1 | 0.0 | 77.6 | 1.7 |
| 3 0 8 | 1.5917 | 57.89 | 2 | 17.6 | 0.0 | 92.5 | 2.5 |
| 2 4 −6 | 1.5680 | 58.85 | 2 | 129.1 | 0.3 | 83.9 | 2.0 |
| 3 0 −9 | 1.5453 | 59.80 | 2 | 7.3 | 0.0 | 202.2 | 11.2 |
| 3 3 5 | 1.5399 | 60.03 | 2 | 183.0 | 0.6 | 106.2 | 3.1 |
| 4 2 0 | 1.5386 | 60.09 | 2 | 27.7 | 0.0 | 164.1 | 7.4 |
| 4 2 −1 | 1.5376 | 60.13 | 2 | 28.7 | 0.0 | 115.2 | 3.6 |
| 1 5 5 | 1.5351 | 60.24 | 2 | 14.8 | 0.0 | 78.1 | 1.7 |
| 3 3 −6 | 1.5228 | 60.77 | 2 | 62.3 | 0.1 | 142.3 | 5.4 |
| 0 6 0 | 1.5173 | 61.02 | 2 | 29.0 | 0.0 | 185.6 | 9.2 |
| 0 6 −1 | 1.5141 | 61.16 | 2 | 37.5 | 0.0 | 78.3 | 1.6 |
| 1 −4 9 | 1.5132 | 61.20 | 2 | 12.7 | 0.0 | 205.7 | 11.2 |
| −1 4 9 | 1.5065 | 61.50 | 2 | 11.8 | 0.0 | 204.4 | 11.0 |
| 1 5 −6 | 1.5056 | 61.54 | 2 | 472.8 | 4.0 | 282.1 | 21.0 |
| 3 0 9 | 1.4962 | 61.97 | 2 | 15.9 | 0.0 | 184.9 | 8.9 |
| 3 4 2 | 1.4908 | 62.22 | 2 | 42.0 | 0.0 | 66.6 | 1.2 |
| −1 1 12 | 1.4865 | 62.42 | 2 | 517.0 | 4.7 | 330.0 | 28.1 |
| 3 3 6 | 1.4802 | 62.72 | 2 | 447.5 | 3.5 | 279.6 | 20.0 |
| 1 5 6 | 1.4770 | 62.87 | 2 | 42.1 | 0.0 | 168.2 | 7.2 |
| 4 2 −4 | 1.4742 | 63.00 | 2 | 76.5 | 0.1 | 63.4 | 1.0 |
| 1 −1 12 | 1.4736 | 63.03 | 2 | 28.3 | 0.0 | 189.2 | 9.1 |
| 3 3 −7 | 1.4623 | 63.58 | 2 | 28.2 | 0.0 | 98.4 | 2.4 |
| 4 −4 0 | 1.4567 | 63.85 | 2 | 471.2 | 3.7 | 324.2 | 26.2 |
| 2 3 9 | 1.4546 | 63.95 | 2 | 38.9 | 0.0 | 64.4 | 1.0 |
| −4 4 1 | 1.4542 | 63.97 | 2 | 117.9 | 0.2 | 75.0 | 1.4 |
| 4 −4 1 | 1.4501 | 64.17 | 2 | 104.9 | 0.2 | 79.0 | 1.5 |
| 1 5 −7 | 1.4460 | 64.38 | 2 | 108.9 | 0.2 | 78.5 | 1.5 |
| 4 2 −5 | 1.4368 | 64.84 | 2 | 121.3 | 0.2 | 87.8 | 1.9 |
| 3 3 7 | 1.4183 | 65.79 | 2 | 149.1 | 0.3 | 117.1 | 3.3 |
| 0 6 −5 | 1.4100 | 66.23 | 2 | 63.4 | 0.1 | 68.5 | 1.1 |
| 4 2 5 | 1.4020 | 66.66 | 2 | 199.6 | 0.6 | 129.0 | 3.9 |
| 4 2 −6 | 1.3940 | 67.09 | 2 | 325.9 | 1.6 | 171.9 | 6.9 |
| 0 6 −6 | 1.3678 | 68.55 | 2 | 440.1 | 2.8 | 281.6 | 17.9 |
| −2 2 12 | 1.3648 | 68.72 | 2 | 414.8 | 2.4 | 255.9 | 14.7 |
| 4 2 6 | 1.3560 | 69.23 | 2 | 335.5 | 1.6 | 197.5 | 8.7 |
| 0 6 6 | 1.3512 | 69.51 | 2 | 308.8 | 1.3 | 142.5 | 4.5 |
| 2 −2 12 | 1.3449 | 69.89 | 2 | 323.0 | 1.4 | 160.5 | 5.7 |

### Ordering F1-1054

DFT's static cell, in P1, has a = 6.871, b = 9.107 and c = 18.255 Å, with α = 90.7°, β = 91.8° and γ = 96.9°. The thermal strain comes from the learned potential's phonons in twelve strained cells. To first order it is the elastic compliance times Σ E·γ/V, where E is a mode's energy with its zero-point part, γ its Grüneisen tensor and V the volume. At 300 K that gives 1.01%, 0.77% and 0.56% along a, b and c. The cell then has a = 6.940, b = 9.177 and c = 18.357 Å, with α = 90.8°, β = 92.0° and γ = 97.0°, which is 2.3% larger in volume. The fractional coordinates are left as DFT's.

#### Thermal motion

An atom of mass m has U = Σ E·e·e*/(m·ω²), averaged over the mesh's wave vectors and summed over the branches, where E is a mode's energy with its zero-point part and e the atom's part of its eigenvector. These come from the learned potential's harmonic phonons, on a mesh of 10×8×4. A finite mesh misses a little of the longest waves' motion. At 300 K the distinct sites have the following, in Å², with B = 8π²U for the mean.

| Element and Wyckoff letter | x | y | z | Least U | Middle | Greatest | Mean U | B |
| --- | --- | --- | --- | --- | --- | --- | --- | --- |
| Cl a | 0.6777 | 0.9084 | 0.3970 | 0.0115 | 0.0144 | 0.0172 | 0.0143 | 1.13 |
| Cl a | 0.8188 | 0.5945 | 0.1166 | 0.0119 | 0.0130 | 0.0171 | 0.0140 | 1.10 |
| Cl a | 0.6666 | 0.4372 | 0.2804 | 0.0115 | 0.0126 | 0.0163 | 0.0135 | 1.07 |
| Cl a | 0.8585 | 0.0755 | 0.2300 | 0.0116 | 0.0138 | 0.0167 | 0.0140 | 1.11 |
| Cl a | 0.0086 | 0.2497 | 0.0593 | 0.0133 | 0.0143 | 0.0180 | 0.0152 | 1.20 |
| Cl a | 0.5157 | 0.2708 | 0.4426 | 0.0116 | 0.0143 | 0.0192 | 0.0150 | 1.19 |
| Cl a | 0.0412 | 0.2485 | 0.3824 | 0.0122 | 0.0147 | 0.0177 | 0.0149 | 1.17 |
| Cl a | 0.1491 | 0.9107 | 0.1174 | 0.0131 | 0.0140 | 0.0171 | 0.0147 | 1.16 |
| Cl a | 0.9868 | 0.7629 | 0.2831 | 0.0115 | 0.0137 | 0.0169 | 0.0140 | 1.11 |
| Cl a | 0.2025 | 0.4275 | 0.2247 | 0.0116 | 0.0134 | 0.0167 | 0.0139 | 1.10 |
| Cl a | 0.3477 | 0.5873 | 0.0609 | 0.0122 | 0.0138 | 0.0176 | 0.0145 | 1.15 |
| Cl a | 0.8291 | 0.6034 | 0.4474 | 0.0114 | 0.0142 | 0.0181 | 0.0146 | 1.15 |
| Cl a | 0.3591 | 0.5849 | 0.3858 | 0.0114 | 0.0133 | 0.0169 | 0.0139 | 1.09 |
| Cl a | 0.5089 | 0.2665 | 0.1150 | 0.0128 | 0.0135 | 0.0174 | 0.0146 | 1.15 |
| Cl a | 0.3676 | 0.1043 | 0.2802 | 0.0125 | 0.0142 | 0.0174 | 0.0147 | 1.16 |
| Cl a | 0.5268 | 0.7523 | 0.2252 | 0.0110 | 0.0123 | 0.0161 | 0.0131 | 1.04 |
| Cl a | 0.6740 | 0.9137 | 0.0624 | 0.0123 | 0.0133 | 0.0178 | 0.0145 | 1.14 |
| Cl a | 0.1805 | 0.9335 | 0.4352 | 0.0119 | 0.0149 | 0.0181 | 0.0150 | 1.18 |
| Cl a | 0.1516 | 0.4044 | 0.8868 | 0.0135 | 0.0144 | 0.0179 | 0.0153 | 1.21 |
| Cl a | 0.3495 | 0.0983 | 0.6059 | 0.0125 | 0.0152 | 0.0192 | 0.0156 | 1.24 |
| Cl a | 0.1304 | 0.9147 | 0.7712 | 0.0124 | 0.0146 | 0.0185 | 0.0152 | 1.20 |
| Cl a | 0.2953 | 0.5612 | 0.7196 | 0.0133 | 0.0153 | 0.0183 | 0.0156 | 1.23 |
| Cl a | 0.4952 | 0.7413 | 0.5617 | 0.0121 | 0.0154 | 0.0184 | 0.0153 | 1.21 |
| Cl a | 0.9714 | 0.7471 | 0.9417 | 0.0128 | 0.0148 | 0.0187 | 0.0154 | 1.22 |
| Cl a | 0.4944 | 0.7502 | 0.8916 | 0.0133 | 0.0150 | 0.0183 | 0.0155 | 1.22 |
| Cl a | 0.6549 | 0.4353 | 0.6144 | 0.0121 | 0.0154 | 0.0187 | 0.0154 | 1.22 |
| Cl a | 0.4710 | 0.2426 | 0.7772 | 0.0129 | 0.0150 | 0.0183 | 0.0154 | 1.22 |
| Cl a | 0.6410 | 0.8946 | 0.7203 | 0.0123 | 0.0161 | 0.0201 | 0.0162 | 1.28 |
| Cl a | 0.8574 | 0.0735 | 0.5526 | 0.0120 | 0.0165 | 0.0197 | 0.0161 | 1.27 |
| Cl a | 0.3151 | 0.0808 | 0.9428 | 0.0137 | 0.0145 | 0.0179 | 0.0154 | 1.22 |
| Cl a | 0.8316 | 0.0786 | 0.8847 | 0.0129 | 0.0145 | 0.0184 | 0.0153 | 1.20 |
| Cl a | 0.9985 | 0.7728 | 0.6044 | 0.0115 | 0.0159 | 0.0190 | 0.0155 | 1.22 |
| Cl a | 0.7992 | 0.5886 | 0.7722 | 0.0123 | 0.0148 | 0.0182 | 0.0151 | 1.19 |
| Cl a | 0.9934 | 0.2257 | 0.7143 | 0.0124 | 0.0149 | 0.0189 | 0.0154 | 1.22 |
| Cl a | 0.1738 | 0.4091 | 0.5488 | 0.0130 | 0.0153 | 0.0191 | 0.0158 | 1.25 |
| Cl a | 0.6516 | 0.4238 | 0.9454 | 0.0132 | 0.0138 | 0.0180 | 0.0150 | 1.19 |
| Ni a | 0.6742 | 0.6768 | 0.3366 | 0.0091 | 0.0110 | 0.0180 | 0.0127 | 1.00 |
| Cu a | 0.0217 | 0.0055 | 0.3331 | 0.0095 | 0.0136 | 0.0233 | 0.0155 | 1.22 |
| Ni a | 0.3576 | 0.3424 | 0.3327 | 0.0094 | 0.0111 | 0.0180 | 0.0128 | 1.01 |
| Zn a | 0.2014 | 0.1676 | 0.4956 | 0.0111 | 0.0160 | 0.0370 | 0.0214 | 1.69 |
| Mn a | 0.9928 | 0.9972 | 0.0014 | 0.0111 | 0.0121 | 0.0281 | 0.0171 | 1.35 |
| Ni a | 0.5100 | 0.5097 | 0.1699 | 0.0095 | 0.0105 | 0.0177 | 0.0126 | 0.99 |
| Mn a | 0.3302 | 0.3352 | 0.0014 | 0.0112 | 0.0120 | 0.0267 | 0.0166 | 1.31 |
| Cu a | 0.9961 | 0.9961 | 0.6616 | 0.0098 | 0.0146 | 0.0262 | 0.0169 | 1.33 |
| Zn a | 0.3243 | 0.3298 | 0.6632 | 0.0115 | 0.0157 | 0.0339 | 0.0204 | 1.61 |
| Zn a | 0.1541 | 0.1599 | 0.8303 | 0.0124 | 0.0138 | 0.0299 | 0.0187 | 1.48 |
| Mn a | 0.4741 | 0.4995 | 0.8311 | 0.0110 | 0.0126 | 0.0273 | 0.0170 | 1.34 |
| Zn a | 0.8063 | 0.8339 | 0.8308 | 0.0116 | 0.0149 | 0.0320 | 0.0195 | 1.54 |
| Ni a | 0.8352 | 0.8353 | 0.1714 | 0.0093 | 0.0107 | 0.0179 | 0.0126 | 1.00 |
| Mn a | 0.1878 | 0.1691 | 0.1713 | 0.0109 | 0.0123 | 0.0257 | 0.0163 | 1.29 |
| Cu a | 0.8377 | 0.8383 | 0.4997 | 0.0096 | 0.0139 | 0.0240 | 0.0158 | 1.25 |
| Zn a | 0.4980 | 0.5098 | 0.5006 | 0.0111 | 0.0149 | 0.0317 | 0.0192 | 1.52 |
| Cu a | 0.6410 | 0.6660 | 0.6672 | 0.0096 | 0.0142 | 0.0239 | 0.0159 | 1.26 |
| Zn a | 0.6586 | 0.6693 | 0.0024 | 0.0121 | 0.0133 | 0.0289 | 0.0181 | 1.43 |

| T (K) | Mean U of Cl | Mean U of Ni | Mean U of Cu | Mean U of Zn | Mean U of Mn |
| --- | --- | --- | --- | --- | --- |
| 0 | 0.0031 | 0.0022 | 0.0025 | 0.0029 | 0.0028 |
| 100 | 0.0059 | 0.0048 | 0.0059 | 0.0070 | 0.0062 |
| 200 | 0.0102 | 0.0086 | 0.0109 | 0.0132 | 0.0114 |
| 300 | 0.0149 | 0.0127 | 0.0160 | 0.0195 | 0.0168 |
| 400 | 0.0197 | 0.0168 | 0.0212 | 0.0259 | 0.0222 |
| 600 | 0.0293 | 0.0250 | 0.0317 | 0.0388 | 0.0332 |
| 900 | 0.0437 | 0.0374 | 0.0475 | 0.0581 | 0.0496 |

#### The strongest X-ray line, worked through

For 1 −1 0, d = 5.8485 Å, so 2θ = 15.14° and sin θ/λ = 0.0855 per Å. Each element's sum is over its atoms in the calculated cell of 54, and holds their phases and thermal factors.

| Element | f (electrons) | Sum, real part | Imaginary part |
| --- | --- | --- | --- |
| Cl | 15.66 | 3.504 | −0.029 |
| Ni | 26.32 | 3.954 | 0.080 |
| Cu | 27.55 | 3.931 | −0.057 |
| Zn | 28.43 | 5.851 | −0.171 |
| Mn | 23.14 | 3.918 | −0.099 |

Adding f times each sum gives |F| = 524.3 electrons. The line's strength is |F|² times the number of equivalent reflections, 2, times the Lorentz and polarisation factor (1 + cos²2θ)/(sin²θ·cos θ) = 112.3. Neutrons have the same form without the factor 1 + cos²2θ.

#### Lines

From 2θ = 3.1° to 70°, 135 distinct reflections reach 1% of the strongest for X-rays or for neutrons. Reflections that overlap are listed apart.

| h k l | d (Å) | 2θ (°) | Equivalents | X-ray F (electrons) | X-ray strength (strongest = 100) | Neutron F (fm) | Neutron strength (strongest = 100) |
| --- | --- | --- | --- | --- | --- | --- | --- |
| 0 0 1 | 18.3430 | 4.81 | 2 | 24.7 | 2.2 | 42.0 | 58.1 |
| 0 0 2 | 9.1715 | 9.64 | 2 | 9.1 | 0.1 | 23.2 | 4.4 |
| 0 1 0 | 9.1067 | 9.70 | 2 | 17.3 | 0.3 | 29.0 | 6.8 |
| 0 1 −1 | 8.2187 | 10.76 | 2 | 8.5 | 0.1 | 17.5 | 2.0 |
| 0 1 1 | 8.0962 | 10.92 | 2 | 15.5 | 0.2 | 31.0 | 6.2 |
| 1 0 0 | 6.8836 | 12.85 | 2 | 19.8 | 0.2 | 27.6 | 3.5 |
| 0 1 −2 | 6.5239 | 13.56 | 2 | 13.9 | 0.1 | 20.9 | 1.8 |
| 0 1 2 | 6.4022 | 13.82 | 2 | 15.0 | 0.1 | 17.9 | 1.3 |
| 1 0 1 | 6.3692 | 13.89 | 2 | 27.9 | 0.3 | 36.1 | 5.2 |
| 1 −1 0 | 5.8485 | 15.14 | 2 | 524.3 | 100.0 | 123.3 | 51.2 |
| 1 0 −2 | 5.6040 | 15.80 | 2 | 10.8 | 0.0 | 18.2 | 1.0 |
| −1 1 1 | 5.6026 | 15.81 | 2 | 14.3 | 0.1 | 38.7 | 4.6 |
| 1 −1 1 | 5.5422 | 15.98 | 2 | 44.2 | 0.6 | 43.3 | 5.7 |
| −1 1 2 | 4.9737 | 17.82 | 2 | 9.7 | 0.0 | 25.9 | 1.6 |
| 1 1 1 | 4.9470 | 17.92 | 2 | 15.3 | 0.1 | 23.5 | 1.3 |
| 0 0 4 | 4.5858 | 19.34 | 2 | 4.9 | 0.0 | 25.4 | 1.3 |
| 1 1 2 | 4.4465 | 19.95 | 2 | 21.1 | 0.1 | 37.7 | 2.8 |
| 0 2 2 | 4.0481 | 21.94 | 2 | 7.4 | 0.0 | 27.3 | 1.2 |
| 1 1 −3 | 4.0345 | 22.01 | 2 | 30.4 | 0.2 | 29.5 | 1.4 |
| 1 −2 0 | 4.0330 | 22.02 | 2 | 27.4 | 0.1 | 25.6 | 1.1 |
| −1 2 1 | 3.9427 | 22.53 | 2 | 10.0 | 0.0 | 29.1 | 1.3 |
| 1 1 3 | 3.8854 | 22.87 | 2 | 17.8 | 0.0 | 26.9 | 1.1 |
| 0 2 −3 | 3.6854 | 24.13 | 2 | 9.3 | 0.0 | 28.0 | 1.1 |
| 0 0 5 | 3.6686 | 24.24 | 2 | 12.7 | 0.0 | 43.9 | 2.6 |
| 0 1 −5 | 3.4253 | 25.99 | 2 | 31.7 | 0.1 | 37.9 | 1.7 |
| 1 2 −2 | 3.3898 | 26.27 | 2 | 55.4 | 0.4 | 45.4 | 2.4 |
| 2 −1 0 | 3.3592 | 26.51 | 2 | 7.9 | 0.0 | 35.1 | 1.4 |
| 1 2 2 | 3.3126 | 26.89 | 2 | 21.1 | 0.0 | 34.2 | 1.3 |
| 0 2 −4 | 3.2620 | 27.32 | 2 | 24.8 | 0.1 | 40.6 | 1.8 |
| 1 2 −3 | 3.1488 | 28.32 | 2 | 215.4 | 4.6 | 56.4 | 3.2 |
| −1 1 5 | 3.1344 | 28.45 | 2 | 21.0 | 0.0 | 45.7 | 2.1 |
| 0 0 6 | 3.0572 | 29.19 | 2 | 183.0 | 3.1 | 80.8 | 6.1 |
| 1 2 3 | 3.0568 | 29.19 | 2 | 169.8 | 2.7 | 88.5 | 7.4 |
| 2 0 −3 | 3.0469 | 29.29 | 2 | 74.6 | 0.5 | 45.9 | 2.0 |
| 2 1 1 | 3.0334 | 29.42 | 2 | 16.8 | 0.0 | 39.2 | 1.4 |
| 2 1 −2 | 2.9687 | 30.08 | 2 | 129.4 | 1.5 | 82.7 | 6.1 |
| 2 −2 0 | 2.9243 | 30.55 | 2 | 38.7 | 0.1 | 234.2 | 47.5 |
| 2 1 2 | 2.8992 | 30.82 | 2 | 30.9 | 0.1 | 73.4 | 4.6 |
| −2 2 1 | 2.8963 | 30.85 | 2 | 12.7 | 0.0 | 48.2 | 2.0 |
| 1 2 −4 | 2.8791 | 31.04 | 2 | 25.7 | 0.1 | 51.7 | 2.2 |
| 2 1 −3 | 2.8066 | 31.86 | 2 | 745.0 | 42.7 | 353.7 | 100.0 |
| 0 3 −3 | 2.7396 | 32.66 | 2 | 2.2 | 0.0 | 217.7 | 36.2 |
| −1 1 6 | 2.7304 | 32.77 | 2 | 10.6 | 0.0 | 207.5 | 32.7 |
| 2 1 3 | 2.7196 | 32.91 | 2 | 19.9 | 0.0 | 195.2 | 28.7 |
| 1 −2 5 | 2.7076 | 33.06 | 2 | 30.4 | 0.1 | 39.7 | 1.2 |
| 0 3 3 | 2.6987 | 33.17 | 2 | 724.7 | 37.0 | 340.5 | 86.0 |
| 1 −1 6 | 2.6887 | 33.30 | 2 | 733.0 | 37.6 | 348.8 | 89.6 |
| 2 1 −4 | 2.6137 | 34.28 | 2 | 78.5 | 0.4 | 39.9 | 1.1 |
| 0 3 4 | 2.5096 | 35.75 | 2 | 69.8 | 0.3 | 62.7 | 2.5 |
| 1 −1 7 | 2.3748 | 37.85 | 2 | 93.1 | 0.5 | 75.3 | 3.3 |
| 3 0 −2 | 2.2452 | 40.13 | 2 | 87.7 | 0.4 | 55.6 | 1.6 |
| 3 0 −3 | 2.1744 | 41.50 | 2 | 546.3 | 12.9 | 262.4 | 34.0 |
| −2 2 6 | 2.1333 | 42.33 | 2 | 463.1 | 8.8 | 186.4 | 16.6 |
| 3 1 −2 | 2.1235 | 42.54 | 2 | 77.2 | 0.2 | 70.2 | 2.3 |
| 3 0 3 | 2.1231 | 42.55 | 2 | 454.6 | 8.4 | 188.3 | 16.7 |
| 0 4 3 | 2.1205 | 42.60 | 2 | 53.8 | 0.1 | 51.7 | 1.3 |
| 1 −4 3 | 2.1124 | 42.77 | 2 | 443.0 | 7.9 | 165.8 | 12.9 |
| −1 4 3 | 2.1033 | 42.97 | 2 | 598.9 | 14.3 | 303.6 | 42.8 |
| 2 −2 6 | 2.0937 | 43.17 | 2 | 580.8 | 13.3 | 293.1 | 39.5 |
| 3 0 −4 | 2.0825 | 43.42 | 2 | 110.2 | 0.5 | 59.7 | 1.6 |
| 3 1 −3 | 2.0643 | 43.82 | 2 | 65.1 | 0.2 | 48.2 | 1.0 |
| 3 0 4 | 2.0228 | 44.77 | 2 | 130.0 | 0.6 | 85.6 | 3.2 |
| −1 4 4 | 2.0113 | 45.04 | 2 | 67.7 | 0.2 | 75.6 | 2.4 |
| 3 −3 0 | 1.9495 | 46.55 | 2 | 212.6 | 1.5 | 10.7 | 0.0 |
| 2 −2 7 | 1.9336 | 46.95 | 2 | 103.0 | 0.3 | 80.9 | 2.6 |
| −2 3 6 | 1.9120 | 47.52 | 2 | 80.7 | 0.2 | 58.1 | 1.3 |
| −3 2 5 | 1.8813 | 48.34 | 2 | 55.2 | 0.1 | 53.0 | 1.1 |
| 1 2 −9 | 1.7999 | 50.68 | 2 | 635.7 | 11.1 | 381.8 | 51.0 |
| 2 4 0 | 1.7996 | 50.68 | 2 | 608.5 | 10.1 | 362.4 | 45.9 |
| 2 4 −1 | 1.7970 | 50.77 | 2 | 134.1 | 0.5 | 80.0 | 2.2 |
| 2 4 1 | 1.7852 | 51.13 | 2 | 143.8 | 0.6 | 111.2 | 4.3 |
| −3 2 6 | 1.7847 | 51.14 | 2 | 87.4 | 0.2 | 54.6 | 1.0 |
| 1 3 −8 | 1.7633 | 51.80 | 2 | 53.8 | 0.1 | 57.4 | 1.1 |
| 2 2 −8 | 1.7521 | 52.16 | 2 | 75.3 | 0.1 | 74.7 | 1.9 |
| 1 2 9 | 1.7483 | 52.28 | 2 | 619.3 | 9.8 | 377.1 | 47.3 |
| 2 1 −9 | 1.7337 | 52.76 | 2 | 311.5 | 2.4 | 85.0 | 2.4 |
| 3 3 0 | 1.7308 | 52.85 | 2 | 289.9 | 2.1 | 74.2 | 1.8 |
| 1 5 0 | 1.7095 | 53.56 | 2 | 371.3 | 3.3 | 143.0 | 6.5 |
| 3 −3 5 | 1.7083 | 53.60 | 2 | 12.6 | 0.0 | 57.9 | 1.1 |
| 0 3 −9 | 1.7070 | 53.65 | 2 | 368.6 | 3.3 | 137.2 | 6.0 |
| 1 5 1 | 1.6979 | 53.96 | 2 | 112.3 | 0.3 | 94.2 | 2.8 |
| 2 3 −7 | 1.6919 | 54.17 | 2 | 34.3 | 0.0 | 61.5 | 1.2 |
| 4 −1 2 | 1.6902 | 54.23 | 2 | 145.9 | 0.5 | 84.5 | 2.2 |
| −4 1 3 | 1.6795 | 54.60 | 2 | 65.9 | 0.1 | 127.7 | 5.1 |
| 0 3 9 | 1.6775 | 54.67 | 2 | 347.2 | 2.8 | 120.9 | 4.5 |
| 2 1 9 | 1.6726 | 54.84 | 2 | 318.5 | 2.3 | 99.8 | 3.1 |
| −3 3 6 | 1.6579 | 55.37 | 2 | 558.3 | 7.0 | 356.9 | 38.6 |
| 1 2 −10 | 1.6572 | 55.40 | 2 | 57.5 | 0.1 | 59.3 | 1.1 |
| 4 −1 3 | 1.6507 | 55.63 | 2 | 525.4 | 6.1 | 336.2 | 34.0 |
| −2 5 3 | 1.6367 | 56.15 | 2 | 95.4 | 0.2 | 113.8 | 3.8 |
| 2 −5 3 | 1.6365 | 56.16 | 2 | 579.3 | 7.3 | 374.7 | 41.6 |
| 3 −3 6 | 1.6299 | 56.41 | 2 | 84.6 | 0.2 | 117.5 | 4.1 |
| 1 2 10 | 1.6124 | 57.08 | 2 | 138.4 | 0.4 | 121.1 | 4.2 |
| 4 −1 4 | 1.6016 | 57.50 | 2 | 144.8 | 0.4 | 112.0 | 3.6 |
| −1 4 8 | 1.5989 | 57.60 | 2 | 29.6 | 0.0 | 67.7 | 1.3 |
| 1 −1 11 | 1.5958 | 57.73 | 2 | 17.6 | 0.0 | 71.5 | 1.5 |
| 2 4 5 | 1.5945 | 57.78 | 2 | 10.8 | 0.0 | 67.3 | 1.3 |
| 3 0 8 | 1.5932 | 57.83 | 2 | 15.0 | 0.0 | 83.5 | 2.0 |
| 2 4 −6 | 1.5744 | 58.59 | 2 | 123.0 | 0.3 | 89.7 | 2.2 |
| 2 2 9 | 1.5743 | 58.59 | 2 | 41.2 | 0.0 | 60.4 | 1.0 |
| 0 3 10 | 1.5570 | 59.30 | 2 | 81.5 | 0.1 | 75.1 | 1.5 |
| 3 0 −9 | 1.5520 | 59.51 | 2 | 6.3 | 0.0 | 199.6 | 10.8 |
| 4 2 0 | 1.5480 | 59.68 | 2 | 10.6 | 0.0 | 181.9 | 8.9 |
| 4 2 −1 | 1.5476 | 59.70 | 2 | 12.9 | 0.0 | 86.6 | 2.0 |
| 3 3 5 | 1.5428 | 59.90 | 2 | 131.9 | 0.3 | 68.9 | 1.3 |
| 1 5 5 | 1.5339 | 60.29 | 2 | 12.1 | 0.0 | 64.6 | 1.1 |
| 3 3 −6 | 1.5314 | 60.40 | 2 | 53.3 | 0.1 | 150.7 | 6.0 |
| 0 6 0 | 1.5178 | 61.00 | 2 | 24.8 | 0.0 | 191.0 | 9.5 |
| 0 6 −1 | 1.5150 | 61.12 | 2 | 35.1 | 0.0 | 67.3 | 1.2 |
| 1 −4 9 | 1.5142 | 61.15 | 2 | 16.6 | 0.0 | 199.8 | 10.4 |
| −2 1 11 | 1.5109 | 61.31 | 2 | 67.7 | 0.1 | 71.4 | 1.3 |
| 1 5 −6 | 1.5093 | 61.38 | 2 | 472.9 | 4.0 | 282.2 | 20.6 |
| −1 4 9 | 1.5041 | 61.61 | 2 | 13.8 | 0.0 | 200.6 | 10.3 |
| 3 0 9 | 1.4970 | 61.93 | 2 | 10.9 | 0.0 | 191.1 | 9.3 |
| −1 1 12 | 1.4857 | 62.46 | 2 | 499.4 | 4.3 | 315.3 | 25.0 |
| 3 3 6 | 1.4822 | 62.63 | 2 | 467.1 | 3.7 | 296.5 | 22.1 |
| 1 5 6 | 1.4754 | 62.95 | 2 | 33.3 | 0.0 | 180.0 | 8.1 |
| 1 −1 12 | 1.4722 | 63.10 | 2 | 33.2 | 0.0 | 182.3 | 8.2 |
| 3 3 −7 | 1.4702 | 63.19 | 2 | 22.4 | 0.0 | 80.7 | 1.6 |
| 4 −4 0 | 1.4621 | 63.58 | 2 | 468.5 | 3.6 | 323.2 | 25.6 |
| 4 −4 1 | 1.4554 | 63.91 | 2 | 86.9 | 0.1 | 70.5 | 1.2 |
| 4 2 −5 | 1.4466 | 64.35 | 2 | 116.6 | 0.2 | 91.4 | 2.0 |
| −1 2 12 | 1.4315 | 65.11 | 2 | 70.3 | 0.1 | 66.9 | 1.1 |
| 3 3 7 | 1.4196 | 65.73 | 2 | 177.3 | 0.5 | 150.4 | 5.3 |
| 0 6 −5 | 1.4119 | 66.13 | 2 | 74.7 | 0.1 | 78.0 | 1.4 |
| 4 2 5 | 1.4067 | 66.41 | 2 | 149.4 | 0.3 | 92.6 | 2.0 |
| −2 1 12 | 1.4065 | 66.42 | 2 | 84.5 | 0.1 | 66.1 | 1.0 |
| 4 2 −6 | 1.4033 | 66.59 | 2 | 327.6 | 1.6 | 174.0 | 7.0 |
| −1 1 13 | 1.3775 | 68.00 | 2 | 61.4 | 0.1 | 70.6 | 1.1 |
| 0 6 −6 | 1.3698 | 68.44 | 2 | 443.4 | 2.8 | 285.9 | 18.1 |
| −2 2 12 | 1.3652 | 68.70 | 2 | 403.0 | 2.3 | 247.8 | 13.5 |
| 4 2 6 | 1.3598 | 69.01 | 2 | 352.2 | 1.7 | 212.1 | 9.8 |
| 1 6 −5 | 1.3565 | 69.20 | 2 | 61.2 | 0.1 | 73.7 | 1.2 |
| 0 6 6 | 1.3494 | 69.62 | 2 | 304.4 | 1.3 | 136.3 | 4.0 |
| 2 −2 12 | 1.3444 | 69.92 | 2 | 318.4 | 1.4 | 156.8 | 5.3 |

### Ordering F1-1

DFT's static cell, in P1, has a = 6.822, b = 9.115 and c = 18.296 Å, with α = 90.6°, β = 91.9° and γ = 96.9°. The thermal strain comes from the learned potential's phonons in twelve strained cells. To first order it is the elastic compliance times Σ E·γ/V, where E is a mode's energy with its zero-point part, γ its Grüneisen tensor and V the volume. At 300 K that gives 0.99%, 0.78% and 0.53% along a, b and c. The cell then has a = 6.890, b = 9.186 and c = 18.392 Å, with α = 90.7°, β = 92.0° and γ = 97.1°, which is 2.3% larger in volume. The fractional coordinates are left as DFT's.

#### Thermal motion

An atom of mass m has U = Σ E·e·e*/(m·ω²), averaged over the mesh's wave vectors and summed over the branches, where E is a mode's energy with its zero-point part and e the atom's part of its eigenvector. These come from the learned potential's harmonic phonons, on a mesh of 10×8×4. A finite mesh misses a little of the longest waves' motion. At 300 K the distinct sites have the following, in Å², with B = 8π²U for the mean.

| Element and Wyckoff letter | x | y | z | Least U | Middle | Greatest | Mean U | B |
| --- | --- | --- | --- | --- | --- | --- | --- | --- |
| Cl a | 0.6811 | 0.9200 | 0.3920 | 0.0135 | 0.0141 | 0.0181 | 0.0152 | 1.20 |
| Cl a | 0.7962 | 0.5820 | 0.1071 | 0.0124 | 0.0133 | 0.0169 | 0.0142 | 1.12 |
| Cl a | 0.6559 | 0.4209 | 0.2701 | 0.0125 | 0.0135 | 0.0172 | 0.0144 | 1.14 |
| Cl a | 0.8338 | 0.0814 | 0.2169 | 0.0131 | 0.0148 | 0.0176 | 0.0151 | 1.19 |
| Cl a | 0.9914 | 0.2396 | 0.0502 | 0.0121 | 0.0130 | 0.0165 | 0.0139 | 1.09 |
| Cl a | 0.5088 | 0.2598 | 0.4481 | 0.0134 | 0.0148 | 0.0179 | 0.0154 | 1.21 |
| Cl a | 0.0129 | 0.2565 | 0.3895 | 0.0137 | 0.0142 | 0.0180 | 0.0153 | 1.21 |
| Cl a | 0.1363 | 0.9192 | 0.1055 | 0.0116 | 0.0140 | 0.0169 | 0.0142 | 1.12 |
| Cl a | 0.9901 | 0.7532 | 0.2723 | 0.0132 | 0.0139 | 0.0181 | 0.0151 | 1.19 |
| Cl a | 0.1740 | 0.4162 | 0.2160 | 0.0129 | 0.0137 | 0.0170 | 0.0145 | 1.15 |
| Cl a | 0.3188 | 0.5691 | 0.0534 | 0.0116 | 0.0133 | 0.0166 | 0.0138 | 1.09 |
| Cl a | 0.8452 | 0.5948 | 0.4469 | 0.0135 | 0.0141 | 0.0179 | 0.0151 | 1.20 |
| Cl a | 0.3532 | 0.5846 | 0.3943 | 0.0133 | 0.0144 | 0.0184 | 0.0154 | 1.21 |
| Cl a | 0.4700 | 0.2571 | 0.1062 | 0.0113 | 0.0132 | 0.0165 | 0.0136 | 1.08 |
| Cl a | 0.3237 | 0.0859 | 0.2728 | 0.0133 | 0.0139 | 0.0179 | 0.0151 | 1.19 |
| Cl a | 0.4992 | 0.7427 | 0.2155 | 0.0126 | 0.0140 | 0.0172 | 0.0146 | 1.15 |
| Cl a | 0.6593 | 0.9119 | 0.0514 | 0.0123 | 0.0135 | 0.0171 | 0.0143 | 1.13 |
| Cl a | 0.1691 | 0.9234 | 0.4477 | 0.0138 | 0.0144 | 0.0181 | 0.0155 | 1.22 |
| Cl a | 0.1376 | 0.3903 | 0.8898 | 0.0113 | 0.0142 | 0.0185 | 0.0147 | 1.16 |
| Cl a | 0.3379 | 0.1042 | 0.6229 | 0.0122 | 0.0140 | 0.0181 | 0.0148 | 1.17 |
| Cl a | 0.1836 | 0.9458 | 0.7798 | 0.0113 | 0.0146 | 0.0183 | 0.0148 | 1.17 |
| Cl a | 0.3653 | 0.5782 | 0.7231 | 0.0115 | 0.0163 | 0.0196 | 0.0158 | 1.25 |
| Cl a | 0.5366 | 0.7528 | 0.5593 | 0.0131 | 0.0142 | 0.0180 | 0.0151 | 1.19 |
| Cl a | 0.9638 | 0.7533 | 0.9438 | 0.0114 | 0.0145 | 0.0173 | 0.0144 | 1.14 |
| Cl a | 0.4706 | 0.7220 | 0.8867 | 0.0122 | 0.0150 | 0.0196 | 0.0156 | 1.23 |
| Cl a | 0.7036 | 0.4337 | 0.6116 | 0.0132 | 0.0150 | 0.0184 | 0.0155 | 1.22 |
| Cl a | 0.5117 | 0.2794 | 0.7759 | 0.0118 | 0.0160 | 0.0191 | 0.0157 | 1.24 |
| Cl a | 0.7032 | 0.9149 | 0.7240 | 0.0116 | 0.0146 | 0.0177 | 0.0146 | 1.15 |
| Cl a | 0.8563 | 0.0842 | 0.5621 | 0.0119 | 0.0140 | 0.0174 | 0.0145 | 1.14 |
| Cl a | 0.2873 | 0.0845 | 0.9440 | 0.0111 | 0.0137 | 0.0163 | 0.0137 | 1.08 |
| Cl a | 0.8021 | 0.0539 | 0.8897 | 0.0113 | 0.0145 | 0.0178 | 0.0146 | 1.15 |
| Cl a | 0.0258 | 0.7738 | 0.6153 | 0.0125 | 0.0142 | 0.0178 | 0.0148 | 1.17 |
| Cl a | 0.8575 | 0.6098 | 0.7813 | 0.0121 | 0.0152 | 0.0206 | 0.0160 | 1.26 |
| Cl a | 0.0065 | 0.2424 | 0.7291 | 0.0115 | 0.0146 | 0.0176 | 0.0146 | 1.15 |
| Cl a | 0.2095 | 0.4256 | 0.5648 | 0.0121 | 0.0146 | 0.0179 | 0.0149 | 1.17 |
| Cl a | 0.6181 | 0.4109 | 0.9421 | 0.0116 | 0.0147 | 0.0172 | 0.0145 | 1.14 |
| Mn a | 0.6686 | 0.6696 | 0.3319 | 0.0112 | 0.0120 | 0.0275 | 0.0169 | 1.33 |
| Mn a | 0.0016 | 0.0033 | 0.3321 | 0.0112 | 0.0121 | 0.0276 | 0.0169 | 1.34 |
| Mn a | 0.3394 | 0.3369 | 0.3319 | 0.0110 | 0.0122 | 0.0273 | 0.0168 | 1.33 |
| Mn a | 0.1792 | 0.1754 | 0.5044 | 0.0111 | 0.0123 | 0.0284 | 0.0173 | 1.36 |
| Ni a | 0.9731 | 0.9958 | 0.9975 | 0.0092 | 0.0112 | 0.0178 | 0.0127 | 1.01 |
| Ni a | 0.4855 | 0.4983 | 0.1619 | 0.0097 | 0.0106 | 0.0174 | 0.0125 | 0.99 |
| Ni a | 0.3044 | 0.3284 | 0.9975 | 0.0092 | 0.0111 | 0.0176 | 0.0126 | 1.00 |
| Ni a | 0.0176 | 0.0107 | 0.6721 | 0.0093 | 0.0117 | 0.0181 | 0.0130 | 1.03 |
| Cu a | 0.3540 | 0.3438 | 0.6710 | 0.0098 | 0.0141 | 0.0249 | 0.0163 | 1.28 |
| Cu a | 0.1495 | 0.1660 | 0.8353 | 0.0095 | 0.0136 | 0.0229 | 0.0153 | 1.21 |
| Cu a | 0.4899 | 0.4982 | 0.8336 | 0.0095 | 0.0145 | 0.0256 | 0.0165 | 1.31 |
| Cu a | 0.8332 | 0.8338 | 0.8340 | 0.0094 | 0.0139 | 0.0239 | 0.0158 | 1.24 |
| Zn a | 0.8191 | 0.8323 | 0.1624 | 0.0118 | 0.0135 | 0.0288 | 0.0180 | 1.42 |
| Zn a | 0.1530 | 0.1666 | 0.1622 | 0.0118 | 0.0133 | 0.0279 | 0.0177 | 1.39 |
| Zn a | 0.8507 | 0.8403 | 0.5035 | 0.0124 | 0.0133 | 0.0281 | 0.0180 | 1.42 |
| Zn a | 0.5339 | 0.5054 | 0.5042 | 0.0120 | 0.0142 | 0.0291 | 0.0184 | 1.45 |
| Zn a | 0.7130 | 0.6688 | 0.6675 | 0.0113 | 0.0157 | 0.0339 | 0.0203 | 1.60 |
| Zn a | 0.6343 | 0.6641 | 0.9974 | 0.0111 | 0.0144 | 0.0290 | 0.0182 | 1.44 |

| T (K) | Mean U of Cl | Mean U of Mn | Mean U of Ni | Mean U of Cu | Mean U of Zn |
| --- | --- | --- | --- | --- | --- |
| 0 | 0.0031 | 0.0028 | 0.0022 | 0.0025 | 0.0028 |
| 100 | 0.0058 | 0.0063 | 0.0048 | 0.0058 | 0.0067 |
| 200 | 0.0102 | 0.0115 | 0.0087 | 0.0108 | 0.0124 |
| 300 | 0.0148 | 0.0170 | 0.0127 | 0.0160 | 0.0184 |
| 400 | 0.0195 | 0.0225 | 0.0169 | 0.0212 | 0.0244 |
| 600 | 0.0290 | 0.0336 | 0.0251 | 0.0316 | 0.0365 |
| 900 | 0.0434 | 0.0503 | 0.0376 | 0.0474 | 0.0547 |

#### The strongest X-ray line, worked through

For 1 −1 0, d = 5.8237 Å, so 2θ = 15.20° and sin θ/λ = 0.0859 per Å. Each element's sum is over its atoms in the calculated cell of 54, and holds their phases and thermal factors.

| Element | f (electrons) | Sum, real part | Imaginary part |
| --- | --- | --- | --- |
| Cl | 15.65 | 3.285 | −0.089 |
| Mn | 23.13 | 3.936 | 0.023 |
| Ni | 26.31 | 3.934 | −0.326 |
| Cu | 27.54 | 3.940 | −0.095 |
| Zn | 28.41 | 5.820 | 0.160 |

Adding f times each sum gives |F| = 519.9 electrons. The line's strength is |F|² times the number of equivalent reflections, 2, times the Lorentz and polarisation factor (1 + cos²2θ)/(sin²θ·cos θ) = 111.4. Neutrons have the same form without the factor 1 + cos²2θ.

#### Lines

From 2θ = 3.1° to 70°, 135 distinct reflections reach 1% of the strongest for X-rays or for neutrons. Reflections that overlap are listed apart.

| h k l | d (Å) | 2θ (°) | Equivalents | X-ray F (electrons) | X-ray strength (strongest = 100) | Neutron F (fm) | Neutron strength (strongest = 100) |
| --- | --- | --- | --- | --- | --- | --- | --- |
| 0 0 1 | 18.3788 | 4.80 | 2 | 30.0 | 3.4 | 54.6 | 100.0 |
| 0 0 2 | 9.1894 | 9.62 | 2 | 20.5 | 0.4 | 32.6 | 8.9 |
| 0 1 −1 | 8.2194 | 10.75 | 2 | 6.7 | 0.0 | 21.4 | 3.1 |
| 1 0 −1 | 6.4822 | 13.65 | 2 | 18.7 | 0.2 | 23.8 | 2.4 |
| 1 −1 0 | 5.8237 | 15.20 | 2 | 519.9 | 100.0 | 120.8 | 49.6 |
| −1 1 1 | 5.5849 | 15.86 | 2 | 17.1 | 0.1 | 44.8 | 6.3 |
| 1 −1 1 | 5.5189 | 16.05 | 2 | 61.5 | 1.3 | 61.6 | 11.6 |
| 1 1 0 | 5.1691 | 17.14 | 2 | 9.2 | 0.0 | 25.5 | 1.7 |
| 0 1 −3 | 5.1234 | 17.29 | 2 | 6.0 | 0.0 | 25.0 | 1.6 |
| 0 1 3 | 5.0466 | 17.56 | 2 | 8.9 | 0.0 | 24.2 | 1.5 |
| −1 1 2 | 4.9656 | 17.85 | 2 | 29.2 | 0.2 | 36.6 | 3.3 |
| 1 −1 2 | 4.8737 | 18.19 | 2 | 9.7 | 0.0 | 26.5 | 1.7 |
| 1 0 −3 | 4.6463 | 19.09 | 2 | 6.7 | 0.0 | 23.6 | 1.2 |
| 0 0 4 | 4.5947 | 19.30 | 2 | 17.0 | 0.1 | 36.7 | 2.9 |
| 0 2 0 | 4.5575 | 19.46 | 2 | 5.6 | 0.0 | 23.4 | 1.1 |
| 1 0 3 | 4.4808 | 19.80 | 2 | 7.0 | 0.0 | 22.6 | 1.0 |
| 0 0 5 | 3.6758 | 24.19 | 2 | 8.4 | 0.0 | 55.1 | 4.2 |
| −1 1 4 | 3.6440 | 24.41 | 2 | 16.0 | 0.0 | 37.1 | 1.9 |
| 1 2 1 | 3.5043 | 25.40 | 2 | 12.9 | 0.0 | 30.6 | 1.2 |
| 1 2 −2 | 3.3824 | 26.33 | 2 | 62.3 | 0.5 | 61.4 | 4.4 |
| 1 2 2 | 3.3098 | 26.92 | 2 | 31.9 | 0.1 | 44.0 | 2.2 |
| 1 2 −3 | 3.1429 | 28.37 | 2 | 218.7 | 4.8 | 54.2 | 3.0 |
| −1 1 5 | 3.1378 | 28.42 | 2 | 20.4 | 0.0 | 51.7 | 2.7 |
| 2 1 0 | 3.0765 | 29.00 | 2 | 50.3 | 0.2 | 37.8 | 1.4 |
| 0 0 6 | 3.0631 | 29.13 | 2 | 182.3 | 3.2 | 81.2 | 6.3 |
| 1 2 3 | 3.0563 | 29.20 | 2 | 166.7 | 2.6 | 88.8 | 7.6 |
| 0 3 −1 | 3.0055 | 29.70 | 2 | 29.0 | 0.1 | 41.0 | 1.6 |
| 0 3 1 | 2.9898 | 29.86 | 2 | 34.7 | 0.1 | 45.5 | 1.9 |
| 2 1 −2 | 2.9516 | 30.26 | 2 | 144.4 | 1.8 | 108.2 | 10.5 |
| 2 −2 0 | 2.9118 | 30.68 | 2 | 39.9 | 0.1 | 234.8 | 48.1 |
| −2 2 1 | 2.8852 | 30.97 | 2 | 12.2 | 0.0 | 64.6 | 3.6 |
| 2 1 2 | 2.8843 | 30.98 | 2 | 38.9 | 0.1 | 103.7 | 9.2 |
| 1 2 −4 | 2.8749 | 31.08 | 2 | 25.9 | 0.1 | 66.2 | 3.7 |
| 2 1 −3 | 2.7926 | 32.02 | 2 | 741.7 | 43.0 | 352.4 | 100.0 |
| 0 3 −3 | 2.7398 | 32.66 | 2 | 0.9 | 0.0 | 217.6 | 36.8 |
| −1 1 6 | 2.7344 | 32.72 | 2 | 10.2 | 0.0 | 208.9 | 33.7 |
| 2 1 3 | 2.7080 | 33.05 | 2 | 26.1 | 0.0 | 186.8 | 26.5 |
| 0 3 3 | 2.7045 | 33.10 | 2 | 721.1 | 37.8 | 337.7 | 86.3 |
| 1 −1 6 | 2.6882 | 33.30 | 2 | 727.1 | 37.9 | 346.0 | 89.6 |
| 0 0 7 | 2.6255 | 34.12 | 2 | 30.3 | 0.1 | 38.9 | 1.1 |
| 0 3 −4 | 2.5536 | 35.11 | 2 | 14.3 | 0.0 | 43.3 | 1.3 |
| 0 3 4 | 2.5155 | 35.66 | 2 | 80.3 | 0.4 | 76.6 | 3.9 |
| 2 1 −5 | 2.4050 | 37.36 | 2 | 56.0 | 0.2 | 57.0 | 2.0 |
| 1 −1 7 | 2.3752 | 37.85 | 2 | 135.6 | 1.0 | 111.0 | 7.3 |
| 3 0 −2 | 2.2298 | 40.42 | 2 | 115.8 | 0.6 | 88.8 | 4.1 |
| −1 4 2 | 2.1803 | 41.38 | 2 | 18.2 | 0.0 | 49.1 | 1.2 |
| 3 0 −3 | 2.1607 | 41.77 | 2 | 530.9 | 12.3 | 251.7 | 31.4 |
| −2 2 6 | 2.1325 | 42.35 | 2 | 472.3 | 9.4 | 192.4 | 17.9 |
| 1 −4 3 | 2.1121 | 42.78 | 2 | 444.7 | 8.2 | 167.2 | 13.3 |
| 3 0 3 | 2.1099 | 42.83 | 2 | 439.7 | 8.0 | 182.7 | 15.8 |
| −1 4 3 | 2.1065 | 42.90 | 2 | 600.4 | 14.8 | 303.6 | 43.6 |
| 2 −2 6 | 2.0890 | 43.28 | 2 | 562.9 | 12.7 | 281.9 | 37.0 |
| 3 0 −4 | 2.0709 | 43.67 | 2 | 137.3 | 0.7 | 56.9 | 1.5 |
| −1 4 4 | 2.0151 | 44.95 | 2 | 76.0 | 0.2 | 91.2 | 3.6 |
| 3 0 4 | 2.0117 | 45.03 | 2 | 159.1 | 0.9 | 115.3 | 5.8 |
| 3 0 −5 | 1.9685 | 46.07 | 2 | 70.1 | 0.2 | 74.6 | 2.3 |
| 3 −3 0 | 1.9412 | 46.76 | 2 | 214.9 | 1.6 | 7.1 | 0.0 |
| 2 −2 7 | 1.9302 | 47.04 | 2 | 147.2 | 0.7 | 119.2 | 5.7 |
| 1 2 8 | 1.9078 | 47.63 | 2 | 164.9 | 0.9 | 77.3 | 2.4 |
| 0 3 −8 | 1.8470 | 49.30 | 2 | 27.8 | 0.0 | 57.3 | 1.2 |
| 1 2 −9 | 1.8002 | 50.67 | 2 | 645.4 | 11.7 | 388.6 | 53.7 |
| 2 4 0 | 1.7960 | 50.79 | 2 | 585.0 | 9.6 | 344.2 | 42.0 |
| 2 4 −1 | 1.7931 | 50.88 | 2 | 187.2 | 1.0 | 102.3 | 3.7 |
| 2 4 1 | 1.7820 | 51.22 | 2 | 156.2 | 0.7 | 130.3 | 5.9 |
| 2 4 −2 | 1.7734 | 51.49 | 2 | 68.9 | 0.1 | 81.0 | 2.3 |
| 3 0 −7 | 1.7524 | 52.15 | 2 | 24.4 | 0.0 | 54.4 | 1.0 |
| 1 2 9 | 1.7513 | 52.19 | 2 | 599.9 | 9.5 | 362.5 | 44.5 |
| 2 1 −9 | 1.7323 | 52.81 | 2 | 312.5 | 2.5 | 82.9 | 2.3 |
| −3 3 5 | 1.7314 | 52.83 | 2 | 78.8 | 0.2 | 78.4 | 2.0 |
| 3 3 0 | 1.7230 | 53.11 | 2 | 272.3 | 1.9 | 64.6 | 1.4 |
| 1 5 0 | 1.7095 | 53.56 | 2 | 366.2 | 3.3 | 139.5 | 6.3 |
| 0 3 −9 | 1.7078 | 53.62 | 2 | 371.4 | 3.4 | 138.8 | 6.2 |
| 4 −1 1 | 1.7051 | 53.71 | 2 | 38.9 | 0.0 | 59.6 | 1.2 |
| 3 −3 5 | 1.7021 | 53.82 | 2 | 13.9 | 0.0 | 72.2 | 1.7 |
| 1 5 1 | 1.6984 | 53.94 | 2 | 125.6 | 0.4 | 115.3 | 4.3 |
| 2 4 −4 | 1.6912 | 54.19 | 2 | 31.1 | 0.0 | 56.7 | 1.0 |
| 0 3 9 | 1.6822 | 54.51 | 2 | 345.6 | 2.8 | 120.3 | 4.6 |
| 4 −1 2 | 1.6785 | 54.64 | 2 | 217.1 | 1.1 | 123.5 | 4.8 |
| 2 1 9 | 1.6721 | 54.86 | 2 | 296.9 | 2.1 | 86.9 | 2.4 |
| −2 5 2 | 1.6705 | 54.92 | 2 | 54.4 | 0.1 | 71.1 | 1.6 |
| −4 1 3 | 1.6687 | 54.98 | 2 | 59.4 | 0.1 | 132.9 | 5.5 |
| 1 2 −10 | 1.6578 | 55.37 | 2 | 46.8 | 0.1 | 60.7 | 1.1 |
| −3 3 6 | 1.6552 | 55.47 | 2 | 564.7 | 7.3 | 361.3 | 40.1 |
| 4 −1 3 | 1.6398 | 56.04 | 2 | 483.6 | 5.2 | 304.6 | 28.0 |
| −2 5 3 | 1.6374 | 56.12 | 2 | 94.2 | 0.2 | 116.8 | 4.1 |
| 2 −5 3 | 1.6350 | 56.22 | 2 | 576.9 | 7.4 | 373.1 | 41.9 |
| −4 1 4 | 1.6271 | 56.51 | 2 | 23.1 | 0.0 | 68.7 | 1.4 |
| 3 −3 6 | 1.6246 | 56.61 | 2 | 75.4 | 0.1 | 120.7 | 4.3 |
| 1 2 10 | 1.6153 | 56.96 | 2 | 180.3 | 0.7 | 160.9 | 7.6 |
| 1 −4 8 | 1.6095 | 57.19 | 2 | 14.5 | 0.0 | 69.3 | 1.4 |
| −1 4 8 | 1.6030 | 57.44 | 2 | 38.2 | 0.0 | 85.8 | 2.1 |
| 1 −1 11 | 1.5973 | 57.67 | 2 | 10.5 | 0.0 | 83.8 | 2.0 |
| 2 4 5 | 1.5937 | 57.81 | 2 | 3.2 | 0.0 | 95.6 | 2.6 |
| 4 −1 4 | 1.5916 | 57.89 | 2 | 187.8 | 0.7 | 156.9 | 7.1 |
| 2 −5 4 | 1.5911 | 57.91 | 2 | 86.9 | 0.2 | 89.3 | 2.3 |
| 3 0 8 | 1.5887 | 58.01 | 2 | 22.2 | 0.0 | 120.7 | 4.2 |
| 0 3 −10 | 1.5840 | 58.19 | 2 | 58.2 | 0.1 | 70.6 | 1.4 |
| 2 4 −6 | 1.5714 | 58.71 | 2 | 124.0 | 0.3 | 89.7 | 2.3 |
| 0 3 10 | 1.5613 | 59.12 | 2 | 106.2 | 0.2 | 100.9 | 2.8 |
| 2 1 10 | 1.5518 | 59.52 | 2 | 90.7 | 0.2 | 61.2 | 1.0 |
| 3 0 −9 | 1.5488 | 59.65 | 2 | 3.8 | 0.0 | 205.8 | 11.6 |
| 3 3 5 | 1.5385 | 60.09 | 2 | 206.8 | 0.8 | 113.0 | 3.5 |
| 4 2 0 | 1.5383 | 60.10 | 2 | 18.7 | 0.0 | 167.6 | 7.6 |
| 4 2 −1 | 1.5378 | 60.12 | 2 | 33.4 | 0.0 | 134.4 | 4.9 |
| 1 5 5 | 1.5358 | 60.21 | 2 | 22.6 | 0.0 | 100.8 | 2.7 |
| 1 2 −11 | 1.5338 | 60.29 | 2 | 65.1 | 0.1 | 71.3 | 1.4 |
| 3 3 −6 | 1.5260 | 60.64 | 2 | 57.3 | 0.1 | 146.2 | 5.7 |
| 0 6 0 | 1.5192 | 60.94 | 2 | 29.1 | 0.0 | 186.6 | 9.3 |
| 0 6 −1 | 1.5160 | 61.08 | 2 | 49.5 | 0.0 | 97.5 | 2.5 |
| 1 −4 9 | 1.5142 | 61.16 | 2 | 12.9 | 0.0 | 202.5 | 10.8 |
| 1 5 −6 | 1.5085 | 61.41 | 2 | 474.2 | 4.1 | 282.3 | 20.9 |
| −1 4 9 | 1.5081 | 61.43 | 2 | 14.4 | 0.0 | 201.3 | 10.6 |
| 3 0 9 | 1.4936 | 62.09 | 2 | 12.1 | 0.0 | 178.0 | 8.2 |
| −1 1 12 | 1.4888 | 62.32 | 2 | 510.3 | 4.6 | 323.8 | 27.0 |
| 3 3 6 | 1.4787 | 62.79 | 2 | 423.5 | 3.1 | 262.3 | 17.5 |
| 1 5 6 | 1.4775 | 62.85 | 2 | 39.7 | 0.0 | 168.5 | 7.2 |
| 1 −1 12 | 1.4737 | 63.03 | 2 | 29.7 | 0.0 | 182.1 | 8.4 |
| 3 3 −7 | 1.4655 | 63.42 | 2 | 28.1 | 0.0 | 106.0 | 2.8 |
| 2 4 7 | 1.4607 | 63.65 | 2 | 94.5 | 0.2 | 67.1 | 1.1 |
| 4 −4 0 | 1.4559 | 63.89 | 2 | 459.2 | 3.5 | 317.0 | 24.9 |
| −4 4 1 | 1.4537 | 63.99 | 2 | 122.4 | 0.2 | 65.0 | 1.0 |
| 4 −4 1 | 1.4490 | 64.23 | 2 | 125.0 | 0.3 | 114.2 | 3.2 |
| 4 2 −5 | 1.4388 | 64.74 | 2 | 122.8 | 0.2 | 109.4 | 2.9 |
| 3 3 7 | 1.4168 | 65.87 | 2 | 202.0 | 0.6 | 178.3 | 7.5 |
| 0 6 −5 | 1.4121 | 66.12 | 2 | 66.2 | 0.1 | 86.0 | 1.7 |
| 4 2 5 | 1.4000 | 66.76 | 2 | 219.3 | 0.7 | 133.3 | 4.1 |
| 4 2 −6 | 1.3963 | 66.96 | 2 | 323.4 | 1.6 | 171.6 | 6.8 |
| 1 5 −8 | 1.3878 | 67.43 | 2 | 70.0 | 0.1 | 82.5 | 1.6 |
| −1 1 13 | 1.3804 | 67.84 | 2 | 77.9 | 0.1 | 92.2 | 1.9 |
| 0 6 −6 | 1.3699 | 68.43 | 2 | 444.7 | 2.9 | 285.8 | 18.4 |
| −2 2 12 | 1.3672 | 68.59 | 2 | 413.9 | 2.5 | 255.0 | 14.6 |
| 4 2 6 | 1.3540 | 69.35 | 2 | 300.1 | 1.3 | 169.4 | 6.3 |
| 0 6 6 | 1.3522 | 69.45 | 2 | 300.8 | 1.3 | 133.3 | 3.9 |
| 4 −4 5 | 1.3441 | 69.93 | 2 | 8.1 | 0.0 | 71.5 | 1.1 |
| 2 −2 12 | 1.3441 | 69.93 | 2 | 306.3 | 1.3 | 150.4 | 4.9 |

### Limits

As a test, six supercells were drawn from the harmonic phonons' own distribution of displacements, with zero-point motion. This is the rms force that the harmonic constants miss in them, as a share of the whole, at the first of 100, 300 and 600 K where it passes 40%. A large share need not shift an element's mean frequency much.

| T (K) | All atoms of ordering F1-589 | Cl | Zn | Ni | Mn | Cu |
| --- | --- | --- | --- | --- | --- | --- |
| 300 | 32% | 30% | 43% | 30% | 30% | 29% |
| 600 | 45% | 43% | 60% | 42% | 37% | 45% |

| T (K) | All atoms of ordering F1-1054 | Cl | Ni | Cu | Zn | Mn |
| --- | --- | --- | --- | --- | --- | --- |
| 300 | 34% | 33% | 32% | 34% | 43% | 32% |
| 600 | 45% | 44% | 35% | 39% | 58% | 44% |

| T (K) | All atoms of ordering F1-1 | Cl | Mn | Ni | Cu | Zn |
| --- | --- | --- | --- | --- | --- | --- |
| 600 | 48% | 45% | 45% | 42% | 52% | 59% |

Texture, absorption, anomalous scattering and diffuse scattering are left out. Each ordering is periodic, so lines that come only from its order would be weaker, broader or absent in a disordered sample. The neutron pattern is the nuclei's alone, with no magnetic lines. In ordering F1-589 45% of the rms force at 600 K isn't harmonic, so its values at that temperature and above are rough. For Zn in ordering F1-589 43% of the rms force isn't harmonic at 300 K, so that element's motion is rough from there. In ordering F1-1054 45% of the rms force at 600 K isn't harmonic, so its values at that temperature and above are rough. For Zn in ordering F1-1054 43% of the rms force isn't harmonic at 300 K, so that element's motion is rough from there. In ordering F1-1 48% of the rms force at 600 K isn't harmonic, so its values at that temperature and above are rough. No separate long-range electric term is added to the phonons, so the splitting of longitudinal from transverse optical modes is missing at Γ and rough near it. Fluorescence from Mn would raise the background at this wavelength (copper Kα₁).

## Local structure and the atoms' vibrations of polymorph F1

The phonons here are calculated in the learned interatomic potential that was used for the structure search.

Total scattering and X-ray absorption fine structure see distances between atoms, blurred by vibration. Neighbours tend to move together, so the blur is less than their separate motions would give. For two atoms joined by the unit vector d, the mean square relative displacement is σ² = d·U₁·d + d·U₂·d − 2⟨(d·u₁)(d·u₂)⟩, where U is an atom's own mean square displacement and the last term is summed over all the phonons with their phases.

Polymorph F1 is an ensemble of orderings. This covers ordering F1-589 (P1, 54 atoms), ordering F1-1054 (P1, 54 atoms) and ordering F1-1 (P1, 54 atoms), which stand for 53%, 19% and 17% of its weight at 300 K, each for itself and for any uncalculated orderings that are assigned to it.

### Ordering F1-589

The phonons are the learned potential's, from a supercell of 324 atoms and a mesh of 10×8×4 wave vectors. Distances are those of its static structure, with no thermal expansion.

#### Near contacts

Each row is a set of contacts that symmetry makes equal, in the first shell of its two elements. Two elements are listed if their shortest distance is within 1.25 times the larger of their nearest-neighbour distances. A shell ends at the widest gap in their distances that begins within 1.35 times the shortest. σ² is in Å². The last column is the share of the two atoms' separate motion at 300 K that their moving together removes.

| Pair | Length (Å) | In the primitive cell | σ² at 20 K | σ² at 100 K | σ² at 200 K | σ² at 300 K | σ² at 450 K | σ² at 600 K | Correlation |
| --- | --- | --- | --- | --- | --- | --- | --- | --- | --- |
| Mn–Cl | 2.453 | 1 | 0.0032 | 0.0035 | 0.0049 | 0.0066 | 0.0093 | 0.0122 | 78% |
| Mn–Cl | 2.457 | 1 | 0.0032 | 0.0036 | 0.0049 | 0.0067 | 0.0095 | 0.0124 | 78% |
| Mn–Cl | 2.459 | 1 | 0.0032 | 0.0036 | 0.0049 | 0.0066 | 0.0095 | 0.0124 | 77% |
| Mn–Cl | 2.459 | 1 | 0.0032 | 0.0036 | 0.0049 | 0.0067 | 0.0095 | 0.0124 | 77% |
| Mn–Cl | 2.504 | 1 | 0.0036 | 0.0041 | 0.0059 | 0.0081 | 0.0117 | 0.0154 | 73% |
| Mn–Cl | 2.509 | 1 | 0.0036 | 0.0041 | 0.0060 | 0.0083 | 0.0119 | 0.0156 | 72% |
| Mn–Cl | 2.509 | 1 | 0.0035 | 0.0041 | 0.0059 | 0.0082 | 0.0117 | 0.0154 | 73% |
| Mn–Cl | 2.511 | 1 | 0.0036 | 0.0042 | 0.0061 | 0.0084 | 0.0122 | 0.0160 | 72% |
| Mn–Cl | 2.516 | 1 | 0.0036 | 0.0043 | 0.0062 | 0.0086 | 0.0124 | 0.0163 | 70% |
| Mn–Cl | 2.517 | 1 | 0.0037 | 0.0043 | 0.0063 | 0.0087 | 0.0125 | 0.0165 | 70% |
| Mn–Cl | 2.519 | 1 | 0.0037 | 0.0043 | 0.0062 | 0.0086 | 0.0124 | 0.0163 | 71% |
| Mn–Cl | 2.519 | 1 | 0.0037 | 0.0043 | 0.0063 | 0.0088 | 0.0127 | 0.0167 | 70% |
| Mn–Cl | 2.521 | 1 | 0.0037 | 0.0044 | 0.0064 | 0.0089 | 0.0128 | 0.0169 | 72% |
| Mn–Cl | 2.521 | 1 | 0.0037 | 0.0043 | 0.0063 | 0.0087 | 0.0126 | 0.0165 | 72% |
| Mn–Cl | 2.522 | 1 | 0.0037 | 0.0043 | 0.0063 | 0.0087 | 0.0126 | 0.0165 | 71% |
| Mn–Cl | 2.525 | 1 | 0.0038 | 0.0044 | 0.0065 | 0.0091 | 0.0131 | 0.0172 | 71% |
| Mn–Cl | 2.525 | 1 | 0.0038 | 0.0044 | 0.0065 | 0.0090 | 0.0130 | 0.0171 | 71% |
| Mn–Cl | 2.526 | 1 | 0.0037 | 0.0043 | 0.0063 | 0.0086 | 0.0125 | 0.0164 | 72% |
| Mn–Cl | 2.539 | 1 | 0.0039 | 0.0046 | 0.0069 | 0.0095 | 0.0138 | 0.0182 | 69% |
| Mn–Cl | 2.542 | 1 | 0.0038 | 0.0045 | 0.0067 | 0.0093 | 0.0134 | 0.0177 | 70% |
| Mn–Cl | 2.551 | 1 | 0.0039 | 0.0047 | 0.0071 | 0.0099 | 0.0143 | 0.0188 | 69% |
| Mn–Cl | 2.556 | 1 | 0.0040 | 0.0048 | 0.0072 | 0.0100 | 0.0145 | 0.0191 | 69% |
| Mn–Cl | 2.564 | 1 | 0.0041 | 0.0050 | 0.0075 | 0.0106 | 0.0153 | 0.0202 | 69% |
| Mn–Cl | 2.587 | 1 | 0.0044 | 0.0055 | 0.0085 | 0.0120 | 0.0175 | 0.0231 | 65% |
| Ni–Cl | 2.351 | 1 | 0.0030 | 0.0032 | 0.0044 | 0.0058 | 0.0083 | 0.0108 | 76% |
| Ni–Cl | 2.357 | 1 | 0.0031 | 0.0033 | 0.0045 | 0.0061 | 0.0086 | 0.0113 | 77% |
| Ni–Cl | 2.365 | 1 | 0.0031 | 0.0034 | 0.0046 | 0.0062 | 0.0088 | 0.0115 | 75% |
| Ni–Cl | 2.365 | 1 | 0.0031 | 0.0034 | 0.0046 | 0.0063 | 0.0089 | 0.0116 | 74% |
| Ni–Cl | 2.393 | 1 | 0.0033 | 0.0036 | 0.0051 | 0.0069 | 0.0098 | 0.0129 | 73% |
| Ni–Cl | 2.395 | 1 | 0.0033 | 0.0037 | 0.0052 | 0.0071 | 0.0101 | 0.0133 | 71% |
| Ni–Cl | 2.397 | 1 | 0.0034 | 0.0038 | 0.0053 | 0.0073 | 0.0105 | 0.0137 | 71% |
| Ni–Cl | 2.398 | 1 | 0.0033 | 0.0037 | 0.0053 | 0.0072 | 0.0103 | 0.0135 | 72% |
| Ni–Cl | 2.400 | 1 | 0.0034 | 0.0038 | 0.0054 | 0.0073 | 0.0105 | 0.0138 | 70% |
| Ni–Cl | 2.401 | 1 | 0.0034 | 0.0038 | 0.0053 | 0.0073 | 0.0104 | 0.0137 | 71% |
| Ni–Cl | 2.404 | 1 | 0.0034 | 0.0038 | 0.0054 | 0.0074 | 0.0107 | 0.0140 | 70% |
| Ni–Cl | 2.405 | 1 | 0.0034 | 0.0038 | 0.0055 | 0.0075 | 0.0107 | 0.0140 | 70% |
| Ni–Cl | 2.409 | 1 | 0.0035 | 0.0040 | 0.0057 | 0.0078 | 0.0112 | 0.0147 | 69% |
| Ni–Cl | 2.414 | 1 | 0.0035 | 0.0040 | 0.0057 | 0.0078 | 0.0111 | 0.0146 | 70% |
| Ni–Cl | 2.416 | 1 | 0.0036 | 0.0041 | 0.0059 | 0.0081 | 0.0117 | 0.0154 | 70% |
| Ni–Cl | 2.419 | 1 | 0.0036 | 0.0041 | 0.0060 | 0.0082 | 0.0118 | 0.0155 | 68% |
| Ni–Cl | 2.421 | 1 | 0.0036 | 0.0042 | 0.0061 | 0.0084 | 0.0120 | 0.0158 | 69% |
| Ni–Cl | 2.422 | 1 | 0.0036 | 0.0041 | 0.0060 | 0.0083 | 0.0120 | 0.0157 | 68% |
| Ni–Cl | 2.423 | 1 | 0.0036 | 0.0042 | 0.0060 | 0.0083 | 0.0120 | 0.0157 | 70% |
| Ni–Cl | 2.427 | 1 | 0.0037 | 0.0042 | 0.0061 | 0.0084 | 0.0122 | 0.0160 | 69% |
| Ni–Cl | 2.431 | 1 | 0.0037 | 0.0043 | 0.0062 | 0.0086 | 0.0124 | 0.0163 | 69% |
| Ni–Cl | 2.437 | 1 | 0.0038 | 0.0045 | 0.0066 | 0.0092 | 0.0133 | 0.0174 | 69% |
| Ni–Cl | 2.452 | 1 | 0.0040 | 0.0047 | 0.0071 | 0.0099 | 0.0143 | 0.0189 | 66% |
| Ni–Cl | 2.477 | 1 | 0.0043 | 0.0052 | 0.0081 | 0.0114 | 0.0166 | 0.0219 | 62% |
| Cu–Cl | 2.268 | 1 | 0.0027 | 0.0028 | 0.0037 | 0.0049 | 0.0068 | 0.0089 | 83% |
| Cu–Cl | 2.268 | 1 | 0.0026 | 0.0028 | 0.0037 | 0.0048 | 0.0068 | 0.0088 | 83% |
| Cu–Cl | 2.276 | 1 | 0.0027 | 0.0029 | 0.0037 | 0.0049 | 0.0069 | 0.0090 | 82% |
| Cu–Cl | 2.277 | 1 | 0.0027 | 0.0029 | 0.0037 | 0.0049 | 0.0069 | 0.0090 | 81% |
| Cu–Cl | 2.285 | 1 | 0.0027 | 0.0029 | 0.0039 | 0.0051 | 0.0072 | 0.0094 | 81% |
| Cu–Cl | 2.286 | 1 | 0.0028 | 0.0030 | 0.0040 | 0.0053 | 0.0074 | 0.0097 | 81% |
| Cu–Cl | 2.296 | 1 | 0.0028 | 0.0031 | 0.0042 | 0.0056 | 0.0080 | 0.0104 | 79% |
| Cu–Cl | 2.309 | 1 | 0.0029 | 0.0032 | 0.0044 | 0.0059 | 0.0083 | 0.0109 | 77% |
| Cu–Cl | 2.327 | 1 | 0.0031 | 0.0035 | 0.0050 | 0.0068 | 0.0097 | 0.0127 | 75% |
| Cu–Cl | 2.338 | 1 | 0.0033 | 0.0038 | 0.0054 | 0.0074 | 0.0106 | 0.0139 | 74% |
| Cu–Cl | 2.340 | 1 | 0.0032 | 0.0036 | 0.0052 | 0.0071 | 0.0101 | 0.0133 | 75% |
| Cu–Cl | 2.347 | 1 | 0.0032 | 0.0037 | 0.0052 | 0.0071 | 0.0102 | 0.0133 | 73% |
| Cu–Cl | 2.348 | 1 | 0.0032 | 0.0037 | 0.0052 | 0.0071 | 0.0101 | 0.0133 | 72% |
| Cu–Cl | 2.352 | 1 | 0.0032 | 0.0036 | 0.0051 | 0.0070 | 0.0100 | 0.0131 | 72% |
| Cu–Cl | 2.360 | 1 | 0.0034 | 0.0039 | 0.0056 | 0.0077 | 0.0111 | 0.0146 | 71% |
| Cu–Cl | 2.360 | 1 | 0.0033 | 0.0038 | 0.0055 | 0.0076 | 0.0109 | 0.0143 | 70% |
| Cu–Cl | 2.648 | 1 | 0.0055 | 0.0080 | 0.0135 | 0.0195 | 0.0288 | 0.0382 | 46% |
| Cu–Cl | 2.693 | 1 | 0.0057 | 0.0084 | 0.0143 | 0.0208 | 0.0307 | 0.0407 | 44% |
| Cu–Cl | 2.704 | 1 | 0.0062 | 0.0094 | 0.0164 | 0.0238 | 0.0352 | 0.0467 | 39% |
| Cu–Cl | 2.712 | 1 | 0.0064 | 0.0099 | 0.0174 | 0.0253 | 0.0375 | 0.0497 | 35% |
| Cu–Cl | 2.739 | 1 | 0.0063 | 0.0098 | 0.0170 | 0.0248 | 0.0368 | 0.0488 | 37% |
| Cu–Cl | 2.755 | 1 | 0.0067 | 0.0110 | 0.0194 | 0.0284 | 0.0421 | 0.0560 | 31% |
| Cu–Cl | 2.762 | 1 | 0.0067 | 0.0111 | 0.0197 | 0.0288 | 0.0427 | 0.0567 | 32% |
| Cu–Cl | 2.809 | 1 | 0.0064 | 0.0101 | 0.0177 | 0.0258 | 0.0382 | 0.0508 | 32% |
| Zn–Cl | 2.426 | 1 | 0.0037 | 0.0045 | 0.0067 | 0.0094 | 0.0136 | 0.0179 | 69% |
| Zn–Cl | 2.433 | 1 | 0.0037 | 0.0045 | 0.0068 | 0.0095 | 0.0138 | 0.0182 | 69% |
| Zn–Cl | 2.433 | 1 | 0.0039 | 0.0049 | 0.0075 | 0.0106 | 0.0154 | 0.0203 | 67% |
| Zn–Cl | 2.436 | 1 | 0.0039 | 0.0048 | 0.0074 | 0.0105 | 0.0152 | 0.0201 | 65% |
| Zn–Cl | 2.437 | 1 | 0.0038 | 0.0047 | 0.0072 | 0.0101 | 0.0146 | 0.0193 | 68% |
| Zn–Cl | 2.445 | 1 | 0.0039 | 0.0049 | 0.0076 | 0.0107 | 0.0156 | 0.0205 | 65% |
| Zn–Cl | 2.446 | 1 | 0.0040 | 0.0052 | 0.0081 | 0.0114 | 0.0167 | 0.0220 | 65% |
| Zn–Cl | 2.450 | 1 | 0.0040 | 0.0051 | 0.0079 | 0.0112 | 0.0163 | 0.0216 | 65% |
| Zn–Cl | 2.451 | 1 | 0.0040 | 0.0052 | 0.0081 | 0.0115 | 0.0168 | 0.0221 | 63% |
| Zn–Cl | 2.454 | 1 | 0.0041 | 0.0053 | 0.0083 | 0.0117 | 0.0171 | 0.0225 | 63% |
| Zn–Cl | 2.456 | 1 | 0.0041 | 0.0053 | 0.0084 | 0.0119 | 0.0174 | 0.0229 | 63% |
| Zn–Cl | 2.456 | 1 | 0.0041 | 0.0054 | 0.0085 | 0.0121 | 0.0176 | 0.0232 | 63% |
| Zn–Cl | 2.456 | 1 | 0.0041 | 0.0052 | 0.0082 | 0.0116 | 0.0169 | 0.0223 | 63% |
| Zn–Cl | 2.457 | 1 | 0.0041 | 0.0052 | 0.0081 | 0.0114 | 0.0167 | 0.0220 | 65% |
| Zn–Cl | 2.458 | 1 | 0.0041 | 0.0052 | 0.0082 | 0.0115 | 0.0168 | 0.0222 | 65% |
| Zn–Cl | 2.459 | 1 | 0.0041 | 0.0054 | 0.0085 | 0.0121 | 0.0177 | 0.0234 | 64% |
| Zn–Cl | 2.460 | 1 | 0.0041 | 0.0052 | 0.0082 | 0.0116 | 0.0169 | 0.0223 | 63% |
| Zn–Cl | 2.460 | 1 | 0.0042 | 0.0054 | 0.0085 | 0.0121 | 0.0177 | 0.0234 | 65% |
| Zn–Cl | 2.460 | 1 | 0.0041 | 0.0054 | 0.0085 | 0.0121 | 0.0177 | 0.0234 | 63% |
| Zn–Cl | 2.460 | 1 | 0.0042 | 0.0054 | 0.0085 | 0.0121 | 0.0177 | 0.0233 | 65% |
| Zn–Cl | 2.461 | 1 | 0.0041 | 0.0052 | 0.0082 | 0.0116 | 0.0170 | 0.0224 | 63% |
| Zn–Cl | 2.461 | 1 | 0.0042 | 0.0054 | 0.0085 | 0.0121 | 0.0176 | 0.0233 | 62% |
| Zn–Cl | 2.462 | 1 | 0.0041 | 0.0054 | 0.0084 | 0.0120 | 0.0175 | 0.0231 | 63% |
| Zn–Cl | 2.463 | 1 | 0.0041 | 0.0052 | 0.0081 | 0.0114 | 0.0167 | 0.0220 | 66% |
| Zn–Cl | 2.463 | 1 | 0.0042 | 0.0055 | 0.0087 | 0.0123 | 0.0180 | 0.0238 | 64% |
| Zn–Cl | 2.464 | 1 | 0.0041 | 0.0053 | 0.0084 | 0.0119 | 0.0174 | 0.0230 | 63% |
| Zn–Cl | 2.467 | 1 | 0.0042 | 0.0056 | 0.0090 | 0.0127 | 0.0186 | 0.0246 | 61% |
| Zn–Cl | 2.468 | 1 | 0.0042 | 0.0054 | 0.0085 | 0.0120 | 0.0176 | 0.0232 | 65% |
| Zn–Cl | 2.469 | 1 | 0.0043 | 0.0057 | 0.0091 | 0.0129 | 0.0189 | 0.0250 | 62% |
| Zn–Cl | 2.469 | 1 | 0.0043 | 0.0057 | 0.0091 | 0.0130 | 0.0190 | 0.0251 | 61% |
| Zn–Cl | 2.472 | 1 | 0.0042 | 0.0055 | 0.0088 | 0.0125 | 0.0183 | 0.0241 | 62% |
| Zn–Cl | 2.474 | 1 | 0.0042 | 0.0055 | 0.0087 | 0.0123 | 0.0180 | 0.0237 | 62% |
| Zn–Cl | 2.475 | 1 | 0.0042 | 0.0054 | 0.0085 | 0.0120 | 0.0175 | 0.0231 | 64% |
| Zn–Cl | 2.475 | 1 | 0.0042 | 0.0054 | 0.0086 | 0.0122 | 0.0179 | 0.0236 | 61% |
| Zn–Cl | 2.477 | 1 | 0.0043 | 0.0058 | 0.0094 | 0.0134 | 0.0197 | 0.0260 | 60% |
| Zn–Cl | 2.481 | 1 | 0.0043 | 0.0056 | 0.0090 | 0.0127 | 0.0186 | 0.0246 | 62% |

Where a shell is narrow, a measurement sees its thermal σ² and the static variance of its lengths added together. By kind, and split at any gap of over 0.2 Å, these are:

| Pair | Contacts in the primitive cell | Mean length (Å) | Static variance (Å²) | Thermal σ² at 20 K (Å²) | At 300 K | Range of lengths (Å) | Range of σ² at 300 K |
| --- | --- | --- | --- | --- | --- | --- | --- |
| Mn–Cl | 24 | 2.517 | 0.0011 | 0.0037 | 0.0087 | 2.453 to 2.587 | 0.0066 to 0.0120 |
| Ni–Cl | 24 | 2.407 | 0.0008 | 0.0035 | 0.0078 | 2.351 to 2.477 | 0.0058 to 0.0114 |
| Cu–Cl from 2.27 Å | 16 | 2.315 | 0.0011 | 0.0030 | 0.0062 | 2.268 to 2.360 | 0.0048 to 0.0077 |
| Cu–Cl from 2.65 Å | 8 | 2.728 | 0.0021 | 0.0062 | 0.0247 | 2.648 to 2.809 | 0.0195 to 0.0288 |
| Zn–Cl | 36 | 2.458 | 0.0002 | 0.0041 | 0.0117 | 2.426 to 2.481 | 0.0094 to 0.0134 |

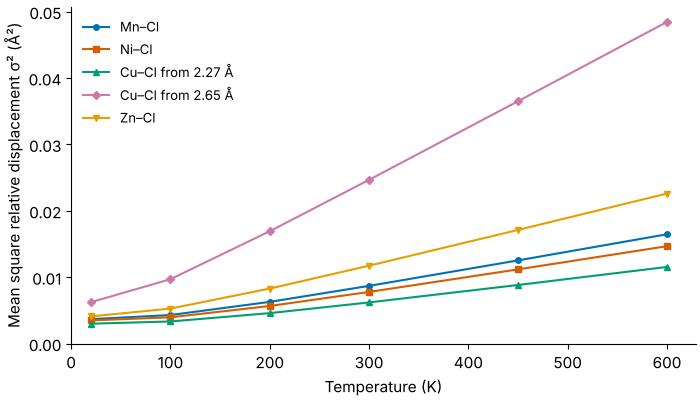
The mean σ² of each kind of near contact in ordering F1-589. A stiff bond has a small value that rises slowly.

#### Pair distribution

Every pair within 13.5 Å adds a Gaussian of variance σ² at its distance. With ρᵢⱼ(r) the pairs of two elements per Å and per atom, each counted from both of its atoms, ρ the atoms per Å³ and w an element's weight, G(r) = Σ wᵢ·wⱼ·ρᵢⱼ(r)/(⟨w⟩²·r) − 4πr·ρ. Here ρ = 1/20.968. For X-rays w is taken as the atomic number, and for neutrons it is the natural element's scattering length in pymatgen's table. That length is negative for Mn, whose pairs with the other elements give negative peaks. At 300 K, in 1/Å²:

| r (Å) | X-rays | neutrons |
| --- | --- | --- |
| 1.20 | −0.72 | −0.72 |
| 1.30 | −0.78 | −0.78 |
| 1.40 | −0.84 | −0.84 |
| 1.50 | −0.90 | −0.90 |
| 1.60 | −0.96 | −0.96 |
| 1.70 | −1.02 | −1.02 |
| 1.80 | −1.08 | −1.08 |
| 1.90 | −1.14 | −1.14 |
| 2.00 | −1.20 | −1.20 |
| 2.10 | −1.19 | −1.20 |
| 2.20 | −0.40 | −0.41 |
| 2.30 | 1.99 | 1.87 |
| 2.40 | 4.00 | 2.84 |
| 2.50 | 3.30 | 0.83 |
| 2.60 | 0.76 | −0.89 |
| 2.70 | −0.87 | −1.29 |
| 2.80 | −1.37 | −1.42 |
| 2.90 | −1.58 | −1.58 |
| 3.00 | −1.71 | −1.68 |
| 3.10 | −1.65 | −1.46 |
| 3.20 | −1.12 | −0.42 |
| 3.30 | 0.21 | 1.57 |
| 3.40 | 2.23 | 3.79 |
| 3.50 | 3.87 | 4.83 |
| 3.60 | 3.59 | 4.19 |
| 3.70 | 1.50 | 2.41 |
| 3.80 | −0.51 | 0.43 |
| 3.90 | −1.57 | −1.04 |
| 4.00 | −1.83 | −1.73 |
| 4.10 | −1.41 | −1.71 |
| 4.20 | −0.52 | −1.22 |
| 4.30 | 0.10 | −0.78 |
| 4.40 | −0.18 | −0.91 |
| 4.50 | −0.92 | −1.31 |
| 4.60 | −1.25 | −1.42 |
| 4.70 | −0.93 | −1.01 |
| 4.80 | −0.38 | −0.33 |
| 4.90 | −0.21 | 0.07 |
| 5.00 | −0.61 | −0.10 |
| 5.10 | −1.25 | −0.68 |
| 5.20 | −1.64 | −1.20 |
| 5.30 | −1.52 | −1.41 |
| 5.40 | −0.82 | −1.20 |
| 5.50 | 0.27 | −0.65 |
| 5.60 | 0.95 | −0.23 |
| 5.70 | 0.77 | −0.12 |
| 5.80 | 0.44 | 0.16 |
| 5.90 | 0.78 | 1.13 |
| 6.00 | 1.61 | 2.48 |
| 6.10 | 2.00 | 3.17 |
| 6.20 | 1.29 | 2.51 |
| 6.30 | −0.17 | 0.90 |
| 6.40 | −1.28 | −0.57 |
| 6.50 | −1.36 | −1.01 |
| 6.60 | −0.45 | −0.27 |
| 6.70 | 0.84 | 0.94 |
| 6.80 | 1.80 | 1.66 |
| 6.90 | 2.10 | 1.54 |
| 7.00 | 1.94 | 0.96 |
| 7.10 | 1.47 | 0.30 |
| 7.20 | 0.70 | −0.34 |
| 7.30 | 0.01 | −0.82 |
| 7.40 | −0.21 | −1.07 |
| 7.50 | −0.33 | −1.27 |
| 7.60 | −0.92 | −1.61 |
| 7.70 | −1.88 | −1.93 |
| 7.80 | −2.56 | −1.94 |
| 7.90 | −2.64 | −1.66 |
| 8.00 | −2.22 | −1.32 |

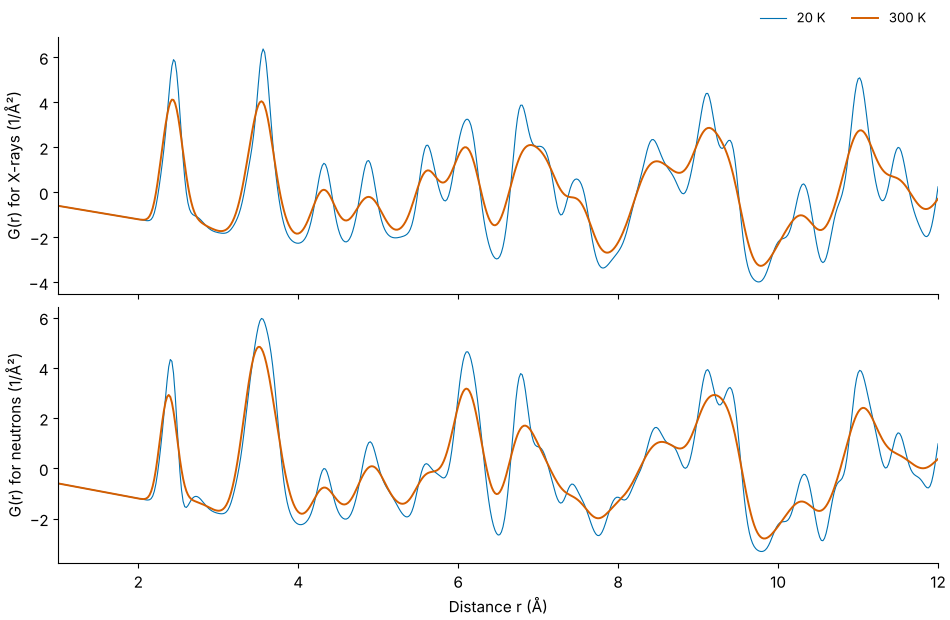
The reduced pair distribution function of ordering F1-589 at 20 and 300 K, weighted for X-rays and for neutrons. The peaks' widths come from harmonic vibration alone, with no instrument's blur.

#### Kinetic energies and isotopes

An atom's kinetic energy K is half of its share of every mode's energy, and its mean force constant is its mass times its mean square angular frequency. K exceeds the classical 3kT/2 by an amount that, when hot, goes as the force constant over the mass, so among one element's sites the stiffest draws the heavy isotopes most. Modes too soft to count elsewhere are given their classical energy here. For a nominal isotope one unit heavier than the element's mean mass m, whether or not it has one, ln β = (K/kT − 3/2)/(m + 1), to first order in the mass. For the first site below at 300 K that is (41.761/25.852 − 1.5)/(35.45 + 1) = 3.17×10⁻³. Between two phases at equilibrium the difference of their 1000 ln β is the vibrational part of the fractionation, per thousand. In the heaviest elements the nucleus's size matters more.

| Element | Atoms | Nearest neighbour (Å) | K at 20 K (meV) | K at 300 K | K at 600 K | Force constant (N/m) | 1000 ln β at 300 K | At 600 K |
| --- | --- | --- | --- | --- | --- | --- | --- | --- |
| Cl | 1 | 2.416 | 17.936 | 41.761 | 79.070 | 85 | 3.17 | 0.80 |
| Cl | 1 | 2.352 | 18.883 | 42.082 | 79.235 | 95 | 3.51 | 0.89 |
| Cl | 1 | 2.397 | 17.869 | 41.740 | 79.059 | 85 | 3.14 | 0.80 |
| Cl | 1 | 2.395 | 18.374 | 41.894 | 79.137 | 89 | 3.31 | 0.84 |
| Cl | 1 | 2.268 | 17.961 | 41.939 | 79.166 | 91 | 3.35 | 0.85 |
| Cl | 1 | 2.436 | 17.521 | 41.639 | 79.007 | 82 | 3.04 | 0.77 |
| Cl | 1 | 2.419 | 17.701 | 41.691 | 79.034 | 83 | 3.09 | 0.78 |
| Cl | 1 | 2.360 | 17.777 | 41.723 | 79.050 | 84 | 3.13 | 0.79 |
| Cl | 1 | 2.400 | 18.359 | 41.892 | 79.137 | 89 | 3.31 | 0.84 |
| Cl | 1 | 2.423 | 17.956 | 41.770 | 79.074 | 86 | 3.17 | 0.81 |
| Cl | 1 | 2.285 | 18.448 | 42.037 | 79.215 | 94 | 3.46 | 0.88 |
| Cl | 1 | 2.451 | 17.516 | 41.634 | 79.005 | 82 | 3.03 | 0.77 |
| Cl | 1 | 2.446 | 17.379 | 41.593 | 78.983 | 81 | 2.99 | 0.76 |
| Cl | 1 | 2.348 | 18.053 | 41.813 | 79.096 | 87 | 3.22 | 0.82 |
| Cl | 1 | 2.421 | 17.685 | 41.684 | 79.030 | 83 | 3.08 | 0.78 |
| Cl | 1 | 2.405 | 18.460 | 41.923 | 79.153 | 90 | 3.34 | 0.85 |
| Cl | 1 | 2.276 | 18.461 | 42.097 | 79.247 | 96 | 3.52 | 0.90 |
| Cl | 1 | 2.409 | 17.817 | 41.725 | 79.051 | 84 | 3.13 | 0.79 |
| Cl | 1 | 2.347 | 18.216 | 41.873 | 79.127 | 89 | 3.28 | 0.83 |
| Cl | 1 | 2.458 | 17.394 | 41.602 | 78.988 | 81 | 3.00 | 0.76 |
| Cl | 1 | 2.357 | 17.954 | 41.832 | 79.108 | 88 | 3.24 | 0.82 |
| Cl | 1 | 2.450 | 17.485 | 41.627 | 79.001 | 82 | 3.02 | 0.77 |
| Cl | 1 | 2.456 | 17.433 | 41.609 | 78.992 | 81 | 3.00 | 0.76 |
| Cl | 1 | 2.268 | 18.578 | 42.181 | 79.292 | 98 | 3.61 | 0.92 |
| Cl | 1 | 2.309 | 17.539 | 41.772 | 79.079 | 86 | 3.18 | 0.81 |
| Cl | 1 | 2.433 | 17.336 | 41.584 | 78.979 | 80 | 2.98 | 0.76 |
| Cl | 1 | 2.437 | 17.835 | 41.736 | 79.057 | 85 | 3.14 | 0.80 |
| Cl | 1 | 2.327 | 17.918 | 41.786 | 79.083 | 86 | 3.19 | 0.81 |
| Cl | 1 | 2.457 | 17.188 | 41.530 | 78.951 | 79 | 2.92 | 0.74 |
| Cl | 1 | 2.277 | 18.237 | 42.021 | 79.208 | 93 | 3.44 | 0.88 |
| Cl | 1 | 2.340 | 18.188 | 41.901 | 79.143 | 90 | 3.31 | 0.84 |
| Cl | 1 | 2.456 | 17.390 | 41.599 | 78.986 | 81 | 2.99 | 0.76 |
| Cl | 1 | 2.338 | 17.444 | 41.636 | 79.006 | 82 | 3.03 | 0.77 |
| Cl | 1 | 2.422 | 17.556 | 41.642 | 79.008 | 82 | 3.04 | 0.77 |
| Cl | 1 | 2.460 | 17.355 | 41.590 | 78.982 | 81 | 2.98 | 0.76 |
| Cl | 1 | 2.286 | 17.910 | 41.908 | 79.149 | 90 | 3.32 | 0.85 |
| Mn | 1 | 2.504 | 14.769 | 41.080 | 78.725 | 102 | 1.59 | 0.40 |
| Mn | 1 | 2.453 | 14.749 | 41.075 | 78.722 | 102 | 1.59 | 0.40 |
| Mn | 1 | 2.457 | 14.712 | 41.084 | 78.728 | 103 | 1.59 | 0.41 |
| Mn | 1 | 2.459 | 14.552 | 41.007 | 78.688 | 99 | 1.54 | 0.39 |
| Ni | 1 | 2.395 | 16.113 | 41.360 | 78.866 | 123 | 1.67 | 0.42 |
| Ni | 1 | 2.365 | 16.236 | 41.401 | 78.888 | 125 | 1.70 | 0.43 |
| Ni | 1 | 2.357 | 16.048 | 41.372 | 78.874 | 123 | 1.68 | 0.43 |
| Ni | 1 | 2.351 | 16.278 | 41.420 | 78.898 | 126 | 1.71 | 0.43 |
| Cu | 1 | 2.268 | 14.271 | 41.136 | 78.759 | 122 | 1.41 | 0.36 |
| Cu | 1 | 2.277 | 14.604 | 41.183 | 78.782 | 124 | 1.44 | 0.37 |
| Cu | 1 | 2.296 | 14.294 | 41.051 | 78.713 | 117 | 1.36 | 0.35 |
| Cu | 1 | 2.276 | 14.808 | 41.262 | 78.824 | 129 | 1.49 | 0.38 |
| Zn | 1 | 2.433 | 11.888 | 40.280 | 78.316 | 79 | 0.88 | 0.22 |
| Zn | 1 | 2.426 | 11.840 | 40.276 | 78.313 | 79 | 0.87 | 0.22 |
| Zn | 1 | 2.437 | 11.857 | 40.280 | 78.316 | 79 | 0.88 | 0.22 |
| Zn | 1 | 2.445 | 11.943 | 40.303 | 78.328 | 80 | 0.89 | 0.22 |
| Zn | 1 | 2.446 | 11.840 | 40.286 | 78.319 | 79 | 0.88 | 0.22 |
| Zn | 1 | 2.433 | 11.827 | 40.277 | 78.314 | 79 | 0.87 | 0.22 |

### Ordering F1-1054

The phonons are the learned potential's, from a supercell of 324 atoms and a mesh of 10×8×4 wave vectors. Distances are those of its static structure, with no thermal expansion.

#### Near contacts

Each row is a set of contacts that symmetry makes equal, in the first shell of its two elements. Two elements are listed if their shortest distance is within 1.25 times the larger of their nearest-neighbour distances. A shell ends at the widest gap in their distances that begins within 1.35 times the shortest. σ² is in Å². The last column is the share of the two atoms' separate motion at 300 K that their moving together removes.

| Pair | Length (Å) | In the primitive cell | σ² at 20 K | σ² at 100 K | σ² at 200 K | σ² at 300 K | σ² at 450 K | σ² at 600 K | Correlation |
| --- | --- | --- | --- | --- | --- | --- | --- | --- | --- |
| Mn–Cl | 2.430 | 1 | 0.0030 | 0.0033 | 0.0044 | 0.0059 | 0.0084 | 0.0110 | 80% |
| Mn–Cl | 2.457 | 1 | 0.0032 | 0.0036 | 0.0050 | 0.0068 | 0.0096 | 0.0126 | 78% |
| Mn–Cl | 2.498 | 1 | 0.0035 | 0.0041 | 0.0059 | 0.0081 | 0.0116 | 0.0153 | 72% |
| Mn–Cl | 2.505 | 1 | 0.0036 | 0.0041 | 0.0059 | 0.0081 | 0.0117 | 0.0153 | 74% |
| Mn–Cl | 2.512 | 1 | 0.0037 | 0.0042 | 0.0061 | 0.0084 | 0.0121 | 0.0159 | 73% |
| Mn–Cl | 2.512 | 1 | 0.0037 | 0.0042 | 0.0062 | 0.0085 | 0.0123 | 0.0162 | 73% |
| Mn–Cl | 2.515 | 1 | 0.0037 | 0.0043 | 0.0063 | 0.0087 | 0.0126 | 0.0165 | 72% |
| Mn–Cl | 2.515 | 1 | 0.0037 | 0.0043 | 0.0063 | 0.0088 | 0.0126 | 0.0166 | 71% |
| Mn–Cl | 2.519 | 1 | 0.0037 | 0.0043 | 0.0063 | 0.0087 | 0.0125 | 0.0164 | 71% |
| Mn–Cl | 2.520 | 1 | 0.0037 | 0.0043 | 0.0063 | 0.0087 | 0.0126 | 0.0166 | 73% |
| Mn–Cl | 2.520 | 1 | 0.0037 | 0.0044 | 0.0064 | 0.0089 | 0.0129 | 0.0169 | 72% |
| Mn–Cl | 2.522 | 1 | 0.0037 | 0.0043 | 0.0063 | 0.0087 | 0.0126 | 0.0165 | 71% |
| Mn–Cl | 2.524 | 1 | 0.0037 | 0.0043 | 0.0063 | 0.0087 | 0.0126 | 0.0166 | 70% |
| Mn–Cl | 2.525 | 1 | 0.0038 | 0.0044 | 0.0064 | 0.0089 | 0.0128 | 0.0168 | 72% |
| Mn–Cl | 2.525 | 1 | 0.0037 | 0.0043 | 0.0062 | 0.0086 | 0.0123 | 0.0162 | 71% |
| Mn–Cl | 2.527 | 1 | 0.0038 | 0.0045 | 0.0067 | 0.0093 | 0.0134 | 0.0176 | 72% |
| Mn–Cl | 2.530 | 1 | 0.0038 | 0.0045 | 0.0066 | 0.0091 | 0.0132 | 0.0174 | 71% |
| Mn–Cl | 2.530 | 1 | 0.0038 | 0.0045 | 0.0067 | 0.0093 | 0.0134 | 0.0177 | 69% |
| Mn–Cl | 2.530 | 1 | 0.0038 | 0.0045 | 0.0067 | 0.0094 | 0.0136 | 0.0178 | 70% |
| Mn–Cl | 2.532 | 1 | 0.0038 | 0.0045 | 0.0067 | 0.0093 | 0.0135 | 0.0177 | 71% |
| Mn–Cl | 2.535 | 1 | 0.0038 | 0.0045 | 0.0067 | 0.0093 | 0.0135 | 0.0177 | 70% |
| Mn–Cl | 2.536 | 1 | 0.0039 | 0.0045 | 0.0067 | 0.0093 | 0.0135 | 0.0178 | 70% |
| Mn–Cl | 2.547 | 1 | 0.0039 | 0.0047 | 0.0070 | 0.0097 | 0.0141 | 0.0186 | 70% |
| Mn–Cl | 2.572 | 1 | 0.0041 | 0.0049 | 0.0075 | 0.0105 | 0.0152 | 0.0201 | 67% |
| Ni–Cl | 2.366 | 1 | 0.0031 | 0.0034 | 0.0047 | 0.0063 | 0.0089 | 0.0117 | 75% |
| Ni–Cl | 2.367 | 1 | 0.0032 | 0.0035 | 0.0048 | 0.0064 | 0.0091 | 0.0120 | 75% |
| Ni–Cl | 2.386 | 1 | 0.0033 | 0.0037 | 0.0051 | 0.0070 | 0.0100 | 0.0131 | 71% |
| Ni–Cl | 2.391 | 1 | 0.0033 | 0.0037 | 0.0052 | 0.0071 | 0.0101 | 0.0132 | 72% |
| Ni–Cl | 2.391 | 1 | 0.0033 | 0.0037 | 0.0052 | 0.0071 | 0.0101 | 0.0133 | 70% |
| Ni–Cl | 2.394 | 1 | 0.0033 | 0.0037 | 0.0051 | 0.0070 | 0.0100 | 0.0131 | 72% |
| Ni–Cl | 2.398 | 1 | 0.0033 | 0.0037 | 0.0052 | 0.0071 | 0.0102 | 0.0133 | 72% |
| Ni–Cl | 2.398 | 1 | 0.0033 | 0.0037 | 0.0052 | 0.0071 | 0.0101 | 0.0132 | 70% |
| Ni–Cl | 2.399 | 1 | 0.0033 | 0.0037 | 0.0053 | 0.0072 | 0.0103 | 0.0135 | 71% |
| Ni–Cl | 2.399 | 1 | 0.0034 | 0.0038 | 0.0053 | 0.0072 | 0.0104 | 0.0136 | 71% |
| Ni–Cl | 2.403 | 1 | 0.0034 | 0.0038 | 0.0054 | 0.0073 | 0.0105 | 0.0137 | 71% |
| Ni–Cl | 2.409 | 1 | 0.0035 | 0.0039 | 0.0056 | 0.0077 | 0.0111 | 0.0146 | 72% |
| Ni–Cl | 2.409 | 1 | 0.0034 | 0.0038 | 0.0055 | 0.0075 | 0.0107 | 0.0140 | 70% |
| Ni–Cl | 2.410 | 1 | 0.0035 | 0.0040 | 0.0057 | 0.0079 | 0.0113 | 0.0149 | 69% |
| Ni–Cl | 2.411 | 1 | 0.0035 | 0.0039 | 0.0056 | 0.0076 | 0.0110 | 0.0144 | 72% |
| Ni–Cl | 2.412 | 1 | 0.0035 | 0.0040 | 0.0057 | 0.0079 | 0.0113 | 0.0148 | 71% |
| Ni–Cl | 2.412 | 1 | 0.0035 | 0.0039 | 0.0056 | 0.0077 | 0.0111 | 0.0146 | 69% |
| Ni–Cl | 2.412 | 1 | 0.0036 | 0.0040 | 0.0058 | 0.0080 | 0.0114 | 0.0150 | 69% |
| Ni–Cl | 2.423 | 1 | 0.0037 | 0.0042 | 0.0061 | 0.0084 | 0.0121 | 0.0159 | 68% |
| Ni–Cl | 2.428 | 1 | 0.0037 | 0.0043 | 0.0062 | 0.0086 | 0.0125 | 0.0164 | 69% |
| Ni–Cl | 2.431 | 1 | 0.0037 | 0.0042 | 0.0061 | 0.0084 | 0.0122 | 0.0160 | 70% |
| Ni–Cl | 2.432 | 1 | 0.0037 | 0.0043 | 0.0063 | 0.0088 | 0.0126 | 0.0166 | 69% |
| Ni–Cl | 2.456 | 1 | 0.0040 | 0.0047 | 0.0071 | 0.0099 | 0.0143 | 0.0189 | 66% |
| Ni–Cl | 2.459 | 1 | 0.0041 | 0.0049 | 0.0074 | 0.0104 | 0.0151 | 0.0199 | 65% |
| Cu–Cl | 2.279 | 1 | 0.0027 | 0.0030 | 0.0039 | 0.0052 | 0.0073 | 0.0096 | 80% |
| Cu–Cl | 2.281 | 1 | 0.0027 | 0.0029 | 0.0039 | 0.0052 | 0.0073 | 0.0094 | 81% |
| Cu–Cl | 2.287 | 1 | 0.0028 | 0.0030 | 0.0040 | 0.0053 | 0.0074 | 0.0097 | 79% |
| Cu–Cl | 2.289 | 1 | 0.0028 | 0.0030 | 0.0040 | 0.0054 | 0.0076 | 0.0099 | 80% |
| Cu–Cl | 2.296 | 1 | 0.0028 | 0.0031 | 0.0042 | 0.0056 | 0.0079 | 0.0103 | 79% |
| Cu–Cl | 2.301 | 1 | 0.0029 | 0.0032 | 0.0044 | 0.0059 | 0.0084 | 0.0110 | 78% |
| Cu–Cl | 2.302 | 1 | 0.0029 | 0.0031 | 0.0042 | 0.0056 | 0.0080 | 0.0104 | 78% |
| Cu–Cl | 2.314 | 1 | 0.0030 | 0.0033 | 0.0045 | 0.0060 | 0.0086 | 0.0112 | 77% |
| Cu–Cl | 2.314 | 1 | 0.0030 | 0.0033 | 0.0046 | 0.0062 | 0.0089 | 0.0116 | 78% |
| Cu–Cl | 2.326 | 1 | 0.0031 | 0.0035 | 0.0049 | 0.0067 | 0.0096 | 0.0125 | 76% |
| Cu–Cl | 2.328 | 1 | 0.0031 | 0.0035 | 0.0049 | 0.0067 | 0.0096 | 0.0125 | 76% |
| Cu–Cl | 2.331 | 1 | 0.0032 | 0.0036 | 0.0052 | 0.0071 | 0.0101 | 0.0133 | 74% |
| Cu–Cl | 2.340 | 1 | 0.0032 | 0.0036 | 0.0051 | 0.0070 | 0.0100 | 0.0131 | 74% |
| Cu–Cl | 2.350 | 1 | 0.0033 | 0.0038 | 0.0055 | 0.0076 | 0.0110 | 0.0144 | 72% |
| Cu–Cl | 2.350 | 1 | 0.0034 | 0.0039 | 0.0056 | 0.0077 | 0.0111 | 0.0146 | 71% |
| Cu–Cl | 2.356 | 1 | 0.0033 | 0.0038 | 0.0054 | 0.0075 | 0.0107 | 0.0141 | 72% |
| Cu–Cl | 2.673 | 1 | 0.0058 | 0.0086 | 0.0147 | 0.0213 | 0.0314 | 0.0417 | 44% |
| Cu–Cl | 2.675 | 1 | 0.0058 | 0.0087 | 0.0149 | 0.0217 | 0.0320 | 0.0425 | 40% |
| Cu–Cl | 2.706 | 1 | 0.0060 | 0.0092 | 0.0158 | 0.0231 | 0.0341 | 0.0452 | 40% |
| Cu–Cl | 2.710 | 1 | 0.0060 | 0.0091 | 0.0157 | 0.0228 | 0.0337 | 0.0447 | 38% |
| Cu–Cl | 2.714 | 1 | 0.0064 | 0.0102 | 0.0180 | 0.0262 | 0.0389 | 0.0516 | 37% |
| Cu–Cl | 2.719 | 1 | 0.0059 | 0.0090 | 0.0156 | 0.0227 | 0.0335 | 0.0445 | 40% |
| Cu–Cl | 2.767 | 1 | 0.0068 | 0.0112 | 0.0198 | 0.0290 | 0.0430 | 0.0571 | 32% |
| Cu–Cl | 2.791 | 1 | 0.0065 | 0.0102 | 0.0180 | 0.0262 | 0.0389 | 0.0516 | 33% |
| Zn–Cl | 2.358 | 1 | 0.0032 | 0.0036 | 0.0052 | 0.0071 | 0.0102 | 0.0133 | 76% |
| Zn–Cl | 2.366 | 1 | 0.0033 | 0.0038 | 0.0054 | 0.0075 | 0.0107 | 0.0141 | 76% |
| Zn–Cl | 2.367 | 1 | 0.0032 | 0.0038 | 0.0055 | 0.0075 | 0.0109 | 0.0142 | 75% |
| Zn–Cl | 2.369 | 1 | 0.0032 | 0.0038 | 0.0055 | 0.0075 | 0.0108 | 0.0142 | 75% |
| Zn–Cl | 2.373 | 1 | 0.0032 | 0.0038 | 0.0054 | 0.0075 | 0.0107 | 0.0140 | 76% |
| Zn–Cl | 2.380 | 1 | 0.0033 | 0.0039 | 0.0056 | 0.0078 | 0.0112 | 0.0147 | 75% |
| Zn–Cl | 2.409 | 1 | 0.0036 | 0.0044 | 0.0066 | 0.0093 | 0.0134 | 0.0177 | 69% |
| Zn–Cl | 2.416 | 1 | 0.0035 | 0.0042 | 0.0063 | 0.0087 | 0.0126 | 0.0165 | 69% |
| Zn–Cl | 2.427 | 1 | 0.0038 | 0.0048 | 0.0075 | 0.0105 | 0.0153 | 0.0202 | 69% |
| Zn–Cl | 2.432 | 1 | 0.0038 | 0.0048 | 0.0074 | 0.0103 | 0.0150 | 0.0198 | 67% |
| Zn–Cl | 2.442 | 1 | 0.0039 | 0.0050 | 0.0078 | 0.0110 | 0.0160 | 0.0210 | 64% |
| Zn–Cl | 2.443 | 1 | 0.0041 | 0.0052 | 0.0081 | 0.0114 | 0.0166 | 0.0219 | 68% |
| Zn–Cl | 2.446 | 1 | 0.0040 | 0.0052 | 0.0081 | 0.0115 | 0.0167 | 0.0221 | 64% |
| Zn–Cl | 2.447 | 1 | 0.0040 | 0.0049 | 0.0076 | 0.0107 | 0.0156 | 0.0206 | 66% |
| Zn–Cl | 2.451 | 1 | 0.0039 | 0.0051 | 0.0079 | 0.0112 | 0.0163 | 0.0215 | 63% |
| Zn–Cl | 2.453 | 1 | 0.0041 | 0.0053 | 0.0084 | 0.0118 | 0.0173 | 0.0228 | 65% |
| Zn–Cl | 2.455 | 1 | 0.0040 | 0.0050 | 0.0078 | 0.0110 | 0.0160 | 0.0211 | 64% |
| Zn–Cl | 2.456 | 1 | 0.0041 | 0.0052 | 0.0081 | 0.0115 | 0.0168 | 0.0221 | 65% |
| Zn–Cl | 2.456 | 1 | 0.0040 | 0.0050 | 0.0078 | 0.0110 | 0.0160 | 0.0211 | 66% |
| Zn–Cl | 2.459 | 1 | 0.0041 | 0.0051 | 0.0080 | 0.0113 | 0.0165 | 0.0218 | 67% |
| Zn–Cl | 2.462 | 1 | 0.0041 | 0.0055 | 0.0087 | 0.0124 | 0.0181 | 0.0238 | 62% |
| Zn–Cl | 2.469 | 1 | 0.0043 | 0.0056 | 0.0089 | 0.0126 | 0.0184 | 0.0243 | 63% |
| Zn–Cl | 2.473 | 1 | 0.0042 | 0.0053 | 0.0084 | 0.0119 | 0.0174 | 0.0229 | 63% |
| Zn–Cl | 2.473 | 1 | 0.0045 | 0.0064 | 0.0106 | 0.0152 | 0.0223 | 0.0296 | 67% |
| Zn–Cl | 2.473 | 1 | 0.0044 | 0.0058 | 0.0094 | 0.0133 | 0.0195 | 0.0258 | 61% |
| Zn–Cl | 2.478 | 1 | 0.0042 | 0.0055 | 0.0087 | 0.0124 | 0.0181 | 0.0240 | 60% |
| Zn–Cl | 2.482 | 1 | 0.0044 | 0.0058 | 0.0094 | 0.0134 | 0.0196 | 0.0260 | 59% |
| Zn–Cl | 2.487 | 1 | 0.0045 | 0.0062 | 0.0101 | 0.0145 | 0.0212 | 0.0281 | 57% |
| Zn–Cl | 2.489 | 1 | 0.0046 | 0.0064 | 0.0106 | 0.0152 | 0.0223 | 0.0295 | 62% |
| Zn–Cl | 2.489 | 1 | 0.0047 | 0.0066 | 0.0109 | 0.0156 | 0.0229 | 0.0303 | 62% |
| Zn–Cl | 2.496 | 1 | 0.0046 | 0.0063 | 0.0103 | 0.0147 | 0.0216 | 0.0286 | 59% |
| Zn–Cl | 2.538 | 1 | 0.0052 | 0.0078 | 0.0132 | 0.0191 | 0.0281 | 0.0373 | 52% |
| Zn–Cl | 2.547 | 1 | 0.0055 | 0.0084 | 0.0144 | 0.0209 | 0.0308 | 0.0409 | 53% |
| Zn–Cl | 2.563 | 1 | 0.0056 | 0.0089 | 0.0154 | 0.0224 | 0.0331 | 0.0439 | 49% |
| Zn–Cl | 2.565 | 1 | 0.0054 | 0.0082 | 0.0140 | 0.0203 | 0.0300 | 0.0398 | 51% |
| Zn–Cl | 2.672 | 1 | 0.0074 | 0.0140 | 0.0255 | 0.0375 | 0.0557 | 0.0741 | 24% |

Where a shell is narrow, a measurement sees its thermal σ² and the static variance of its lengths added together. By kind, and split at any gap of over 0.2 Å, these are:

| Pair | Contacts in the primitive cell | Mean length (Å) | Static variance (Å²) | Thermal σ² at 20 K (Å²) | At 300 K | Range of lengths (Å) | Range of σ² at 300 K |
| --- | --- | --- | --- | --- | --- | --- | --- |
| Mn–Cl | 24 | 2.518 | 0.0007 | 0.0037 | 0.0087 | 2.430 to 2.572 | 0.0059 to 0.0105 |
| Ni–Cl | 24 | 2.408 | 0.0005 | 0.0035 | 0.0077 | 2.366 to 2.459 | 0.0063 to 0.0104 |
| Cu–Cl from 2.28 Å | 16 | 2.315 | 0.0006 | 0.0030 | 0.0063 | 2.279 to 2.356 | 0.0052 to 0.0077 |
| Cu–Cl from 2.67 Å | 8 | 2.719 | 0.0015 | 0.0061 | 0.0241 | 2.673 to 2.791 | 0.0213 to 0.0290 |
| Zn–Cl | 36 | 2.460 | 0.0040 | 0.0042 | 0.0130 | 2.358 to 2.672 | 0.0071 to 0.0375 |

#### Pair distribution

Every pair within 13.5 Å adds a Gaussian of variance σ² at its distance. With ρᵢⱼ(r) the pairs of two elements per Å and per atom, each counted from both of its atoms, ρ the atoms per Å³ and w an element's weight, G(r) = Σ wᵢ·wⱼ·ρᵢⱼ(r)/(⟨w⟩²·r) − 4πr·ρ. Here ρ = 1/21.031. For X-rays w is taken as the atomic number, and for neutrons it is the natural element's scattering length in pymatgen's table. That length is negative for Mn, whose pairs with the other elements give negative peaks. At 300 K, in 1/Å²:

| r (Å) | X-rays | neutrons |
| --- | --- | --- |
| 1.20 | −0.72 | −0.72 |
| 1.30 | −0.78 | −0.78 |
| 1.40 | −0.84 | −0.84 |
| 1.50 | −0.90 | −0.90 |
| 1.60 | −0.96 | −0.96 |
| 1.70 | −1.02 | −1.02 |
| 1.80 | −1.08 | −1.08 |
| 1.90 | −1.14 | −1.14 |
| 2.00 | −1.19 | −1.19 |
| 2.10 | −1.19 | −1.19 |
| 2.20 | −0.39 | −0.42 |
| 2.30 | 2.18 | 2.01 |
| 2.40 | 3.98 | 2.90 |
| 2.50 | 2.98 | 0.61 |
| 2.60 | 0.73 | −0.96 |
| 2.70 | −0.76 | −1.21 |
| 2.80 | −1.30 | −1.37 |
| 2.90 | −1.55 | −1.56 |
| 3.00 | −1.70 | −1.69 |
| 3.10 | −1.65 | −1.47 |
| 3.20 | −1.09 | −0.39 |
| 3.30 | 0.29 | 1.66 |
| 3.40 | 2.32 | 3.94 |
| 3.50 | 3.75 | 5.05 |
| 3.60 | 3.33 | 4.19 |
| 3.70 | 1.44 | 2.31 |
| 3.80 | −0.42 | 0.46 |
| 3.90 | −1.48 | −0.93 |
| 4.00 | −1.77 | −1.60 |
| 4.10 | −1.34 | −1.49 |
| 4.20 | −0.46 | −0.95 |
| 4.30 | 0.07 | −0.73 |
| 4.40 | −0.24 | −1.09 |
| 4.50 | −0.91 | −1.47 |
| 4.60 | −1.19 | −1.40 |
| 4.70 | −0.92 | −0.92 |
| 4.80 | −0.48 | −0.36 |
| 4.90 | −0.38 | −0.13 |
| 5.00 | −0.72 | −0.31 |
| 5.10 | −1.24 | −0.76 |
| 5.20 | −1.51 | −1.11 |
| 5.30 | −1.20 | −1.03 |
| 5.40 | −0.47 | −0.65 |
| 5.50 | 0.22 | −0.46 |
| 5.60 | 0.51 | −0.60 |
| 5.70 | 0.50 | −0.48 |
| 5.80 | 0.57 | 0.29 |
| 5.90 | 1.02 | 1.47 |
| 6.00 | 1.62 | 2.44 |
| 6.10 | 1.73 | 2.66 |
| 6.20 | 1.05 | 2.02 |
| 6.30 | −0.09 | 0.82 |
| 6.40 | −1.03 | −0.31 |
| 6.50 | −1.18 | −0.71 |
| 6.60 | −0.47 | −0.18 |
| 6.70 | 0.69 | 0.85 |
| 6.80 | 1.67 | 1.62 |
| 6.90 | 2.05 | 1.64 |
| 7.00 | 1.87 | 1.00 |
| 7.10 | 1.41 | 0.22 |
| 7.20 | 0.79 | −0.38 |
| 7.30 | 0.19 | −0.80 |
| 7.40 | −0.16 | −1.05 |
| 7.50 | −0.37 | −1.19 |
| 7.60 | −0.87 | −1.40 |
| 7.70 | −1.72 | −1.75 |
| 7.80 | −2.47 | −2.01 |
| 7.90 | −2.62 | −1.90 |
| 8.00 | −2.16 | −1.43 |

#### Kinetic energies and isotopes

An atom's kinetic energy K is half of its share of every mode's energy, and its mean force constant is its mass times its mean square angular frequency. K exceeds the classical 3kT/2 by an amount that, when hot, goes as the force constant over the mass, so among one element's sites the stiffest draws the heavy isotopes most. Modes too soft to count elsewhere are given their classical energy here. For a nominal isotope one unit heavier than the element's mean mass m, whether or not it has one, ln β = (K/kT − 3/2)/(m + 1), to first order in the mass. For the first site below at 300 K that is (42.003/25.852 − 1.5)/(35.45 + 1) = 3.42×10⁻³. Between two phases at equilibrium the difference of their 1000 ln β is the vibrational part of the fractionation, per thousand. In the heaviest elements the nucleus's size matters more.

| Element | Atoms | Nearest neighbour (Å) | K at 20 K (meV) | K at 300 K | K at 600 K | Force constant (N/m) | 1000 ln β at 300 K | At 600 K |
| --- | --- | --- | --- | --- | --- | --- | --- | --- |
| Cl | 1 | 2.287 | 18.338 | 42.003 | 79.197 | 93 | 3.42 | 0.87 |
| Cl | 1 | 2.391 | 18.321 | 41.883 | 79.132 | 89 | 3.30 | 0.84 |
| Cl | 1 | 2.394 | 18.813 | 42.033 | 79.209 | 93 | 3.45 | 0.88 |
| Cl | 1 | 2.314 | 18.468 | 41.962 | 79.173 | 91 | 3.38 | 0.86 |
| Cl | 1 | 2.512 | 17.283 | 41.562 | 78.967 | 80 | 2.95 | 0.75 |
| Cl | 1 | 2.386 | 18.228 | 41.861 | 79.121 | 88 | 3.27 | 0.83 |
| Cl | 1 | 2.350 | 17.645 | 41.699 | 79.038 | 84 | 3.10 | 0.79 |
| Cl | 1 | 2.428 | 17.470 | 41.610 | 78.992 | 81 | 3.01 | 0.76 |
| Cl | 1 | 2.356 | 18.382 | 41.921 | 79.152 | 90 | 3.34 | 0.85 |
| Cl | 1 | 2.399 | 18.353 | 41.890 | 79.136 | 89 | 3.30 | 0.84 |
| Cl | 1 | 2.412 | 17.806 | 41.721 | 79.049 | 84 | 3.12 | 0.79 |
| Cl | 1 | 2.328 | 18.024 | 41.836 | 79.110 | 88 | 3.25 | 0.82 |
| Cl | 1 | 2.403 | 18.584 | 41.968 | 79.176 | 92 | 3.39 | 0.86 |
| Cl | 1 | 2.423 | 17.664 | 41.675 | 79.025 | 83 | 3.07 | 0.78 |
| Cl | 1 | 2.367 | 17.902 | 41.841 | 79.113 | 88 | 3.25 | 0.83 |
| Cl | 1 | 2.398 | 18.908 | 42.061 | 79.223 | 94 | 3.48 | 0.88 |
| Cl | 1 | 2.410 | 17.706 | 41.685 | 79.030 | 83 | 3.09 | 0.78 |
| Cl | 1 | 2.279 | 18.289 | 42.010 | 79.201 | 93 | 3.43 | 0.87 |
| Cl | 1 | 2.456 | 17.274 | 41.564 | 78.969 | 80 | 2.96 | 0.75 |
| Cl | 1 | 2.358 | 17.674 | 41.798 | 79.091 | 87 | 3.20 | 0.81 |
| Cl | 1 | 2.350 | 17.497 | 41.657 | 79.017 | 83 | 3.06 | 0.78 |
| Cl | 1 | 2.366 | 17.478 | 41.707 | 79.044 | 84 | 3.11 | 0.79 |
| Cl | 1 | 2.296 | 18.058 | 41.929 | 79.159 | 91 | 3.34 | 0.85 |
| Cl | 1 | 2.473 | 17.063 | 41.512 | 78.942 | 78 | 2.90 | 0.74 |
| Cl | 1 | 2.453 | 17.163 | 41.530 | 78.951 | 79 | 2.92 | 0.74 |
| Cl | 1 | 2.314 | 17.814 | 41.790 | 79.086 | 86 | 3.20 | 0.81 |
| Cl | 1 | 2.443 | 17.343 | 41.589 | 78.981 | 80 | 2.98 | 0.76 |
| Cl | 1 | 2.289 | 17.788 | 41.884 | 79.137 | 89 | 3.30 | 0.84 |
| Cl | 1 | 2.326 | 17.508 | 41.767 | 79.076 | 86 | 3.17 | 0.81 |
| Cl | 1 | 2.469 | 16.999 | 41.477 | 78.924 | 77 | 2.86 | 0.73 |
| Cl | 1 | 2.409 | 17.363 | 41.599 | 78.987 | 81 | 2.99 | 0.76 |
| Cl | 1 | 2.281 | 18.304 | 42.073 | 79.236 | 95 | 3.50 | 0.89 |
| Cl | 1 | 2.340 | 17.931 | 41.793 | 79.087 | 86 | 3.20 | 0.81 |
| Cl | 1 | 2.301 | 17.798 | 41.790 | 79.086 | 86 | 3.20 | 0.81 |
| Cl | 1 | 2.427 | 17.508 | 41.646 | 79.011 | 82 | 3.04 | 0.77 |
| Cl | 1 | 2.447 | 17.426 | 41.608 | 78.991 | 81 | 3.00 | 0.76 |
| Mn | 1 | 2.498 | 14.619 | 41.032 | 78.700 | 100 | 1.56 | 0.40 |
| Mn | 1 | 2.505 | 14.735 | 41.063 | 78.716 | 102 | 1.58 | 0.40 |
| Mn | 1 | 2.457 | 14.783 | 41.093 | 78.732 | 103 | 1.60 | 0.41 |
| Mn | 1 | 2.430 | 14.676 | 41.053 | 78.712 | 101 | 1.57 | 0.40 |
| Ni | 1 | 2.366 | 16.166 | 41.373 | 78.874 | 123 | 1.68 | 0.43 |
| Ni | 1 | 2.367 | 16.201 | 41.400 | 78.887 | 125 | 1.70 | 0.43 |
| Ni | 1 | 2.394 | 16.089 | 41.339 | 78.856 | 122 | 1.66 | 0.42 |
| Ni | 1 | 2.391 | 16.103 | 41.346 | 78.860 | 122 | 1.66 | 0.42 |
| Cu | 1 | 2.279 | 14.374 | 41.085 | 78.731 | 119 | 1.38 | 0.35 |
| Cu | 1 | 2.281 | 14.366 | 41.130 | 78.755 | 122 | 1.41 | 0.36 |
| Cu | 1 | 2.287 | 14.609 | 41.177 | 78.779 | 124 | 1.44 | 0.37 |
| Cu | 1 | 2.289 | 14.748 | 41.241 | 78.812 | 127 | 1.48 | 0.38 |
| Zn | 1 | 2.358 | 11.940 | 40.401 | 78.379 | 86 | 0.95 | 0.24 |
| Zn | 1 | 2.366 | 11.840 | 40.369 | 78.363 | 84 | 0.93 | 0.24 |
| Zn | 1 | 2.442 | 11.744 | 40.254 | 78.302 | 78 | 0.86 | 0.22 |
| Zn | 1 | 2.380 | 11.814 | 40.305 | 78.329 | 80 | 0.89 | 0.23 |
| Zn | 1 | 2.373 | 12.017 | 40.362 | 78.358 | 84 | 0.92 | 0.23 |
| Zn | 1 | 2.447 | 11.813 | 40.261 | 78.306 | 78 | 0.86 | 0.22 |

### Ordering F1-1

The phonons are the learned potential's, from a supercell of 324 atoms and a mesh of 10×8×4 wave vectors. Distances are those of its static structure, with no thermal expansion.

#### Near contacts

Each row is a set of contacts that symmetry makes equal, in the first shell of its two elements. Two elements are listed if their shortest distance is within 1.25 times the larger of their nearest-neighbour distances. A shell ends at the widest gap in their distances that begins within 1.35 times the shortest. σ² is in Å². The last column is the share of the two atoms' separate motion at 300 K that their moving together removes.

| Pair | Length (Å) | In the primitive cell | σ² at 20 K | σ² at 100 K | σ² at 200 K | σ² at 300 K | σ² at 450 K | σ² at 600 K | Correlation |
| --- | --- | --- | --- | --- | --- | --- | --- | --- | --- |
| Mn–Cl | 2.508 | 1 | 0.0036 | 0.0042 | 0.0061 | 0.0085 | 0.0122 | 0.0161 | 71% |
| Mn–Cl | 2.508 | 1 | 0.0035 | 0.0041 | 0.0059 | 0.0081 | 0.0116 | 0.0152 | 73% |
| Mn–Cl | 2.509 | 1 | 0.0037 | 0.0042 | 0.0062 | 0.0085 | 0.0123 | 0.0161 | 73% |
| Mn–Cl | 2.509 | 1 | 0.0036 | 0.0042 | 0.0060 | 0.0083 | 0.0120 | 0.0157 | 72% |
| Mn–Cl | 2.513 | 1 | 0.0037 | 0.0043 | 0.0064 | 0.0088 | 0.0127 | 0.0167 | 72% |
| Mn–Cl | 2.514 | 1 | 0.0037 | 0.0042 | 0.0061 | 0.0084 | 0.0121 | 0.0159 | 73% |
| Mn–Cl | 2.514 | 1 | 0.0037 | 0.0043 | 0.0062 | 0.0085 | 0.0123 | 0.0162 | 71% |
| Mn–Cl | 2.514 | 1 | 0.0037 | 0.0043 | 0.0063 | 0.0088 | 0.0126 | 0.0166 | 72% |
| Mn–Cl | 2.514 | 1 | 0.0037 | 0.0043 | 0.0062 | 0.0086 | 0.0124 | 0.0163 | 71% |
| Mn–Cl | 2.515 | 1 | 0.0037 | 0.0043 | 0.0063 | 0.0087 | 0.0125 | 0.0164 | 71% |
| Mn–Cl | 2.516 | 1 | 0.0037 | 0.0043 | 0.0063 | 0.0088 | 0.0127 | 0.0167 | 73% |
| Mn–Cl | 2.518 | 1 | 0.0037 | 0.0043 | 0.0062 | 0.0086 | 0.0124 | 0.0164 | 72% |
| Mn–Cl | 2.519 | 1 | 0.0037 | 0.0042 | 0.0062 | 0.0085 | 0.0122 | 0.0161 | 71% |
| Mn–Cl | 2.521 | 1 | 0.0037 | 0.0044 | 0.0064 | 0.0089 | 0.0128 | 0.0169 | 72% |
| Mn–Cl | 2.521 | 1 | 0.0037 | 0.0044 | 0.0064 | 0.0089 | 0.0129 | 0.0170 | 72% |
| Mn–Cl | 2.522 | 1 | 0.0037 | 0.0044 | 0.0064 | 0.0089 | 0.0128 | 0.0169 | 72% |
| Mn–Cl | 2.523 | 1 | 0.0037 | 0.0044 | 0.0065 | 0.0090 | 0.0130 | 0.0171 | 71% |
| Mn–Cl | 2.525 | 1 | 0.0038 | 0.0044 | 0.0065 | 0.0089 | 0.0129 | 0.0170 | 72% |
| Mn–Cl | 2.526 | 1 | 0.0038 | 0.0045 | 0.0067 | 0.0093 | 0.0135 | 0.0177 | 71% |
| Mn–Cl | 2.527 | 1 | 0.0038 | 0.0045 | 0.0067 | 0.0093 | 0.0134 | 0.0176 | 71% |
| Mn–Cl | 2.528 | 1 | 0.0038 | 0.0045 | 0.0066 | 0.0092 | 0.0133 | 0.0175 | 72% |
| Mn–Cl | 2.529 | 1 | 0.0038 | 0.0045 | 0.0066 | 0.0092 | 0.0133 | 0.0174 | 71% |
| Mn–Cl | 2.532 | 1 | 0.0039 | 0.0046 | 0.0068 | 0.0095 | 0.0137 | 0.0180 | 70% |
| Mn–Cl | 2.544 | 1 | 0.0040 | 0.0048 | 0.0072 | 0.0101 | 0.0146 | 0.0192 | 70% |
| Ni–Cl | 2.349 | 1 | 0.0030 | 0.0032 | 0.0043 | 0.0057 | 0.0081 | 0.0106 | 75% |
| Ni–Cl | 2.354 | 1 | 0.0030 | 0.0033 | 0.0044 | 0.0059 | 0.0083 | 0.0108 | 76% |
| Ni–Cl | 2.355 | 1 | 0.0030 | 0.0033 | 0.0044 | 0.0059 | 0.0083 | 0.0109 | 75% |
| Ni–Cl | 2.356 | 1 | 0.0030 | 0.0033 | 0.0045 | 0.0060 | 0.0085 | 0.0111 | 77% |
| Ni–Cl | 2.385 | 1 | 0.0033 | 0.0036 | 0.0050 | 0.0068 | 0.0098 | 0.0128 | 72% |
| Ni–Cl | 2.393 | 1 | 0.0033 | 0.0037 | 0.0052 | 0.0071 | 0.0102 | 0.0134 | 71% |
| Ni–Cl | 2.396 | 1 | 0.0033 | 0.0037 | 0.0052 | 0.0071 | 0.0102 | 0.0134 | 70% |
| Ni–Cl | 2.399 | 1 | 0.0034 | 0.0038 | 0.0054 | 0.0074 | 0.0106 | 0.0140 | 71% |
| Ni–Cl | 2.400 | 1 | 0.0034 | 0.0038 | 0.0054 | 0.0074 | 0.0106 | 0.0139 | 72% |
| Ni–Cl | 2.407 | 1 | 0.0034 | 0.0039 | 0.0055 | 0.0076 | 0.0108 | 0.0142 | 70% |
| Ni–Cl | 2.407 | 1 | 0.0034 | 0.0038 | 0.0054 | 0.0074 | 0.0106 | 0.0139 | 71% |
| Ni–Cl | 2.408 | 1 | 0.0034 | 0.0039 | 0.0055 | 0.0076 | 0.0109 | 0.0143 | 70% |
| Ni–Cl | 2.408 | 1 | 0.0035 | 0.0039 | 0.0056 | 0.0077 | 0.0110 | 0.0144 | 70% |
| Ni–Cl | 2.413 | 1 | 0.0035 | 0.0040 | 0.0057 | 0.0078 | 0.0113 | 0.0148 | 68% |
| Ni–Cl | 2.416 | 1 | 0.0036 | 0.0041 | 0.0059 | 0.0082 | 0.0117 | 0.0154 | 70% |
| Ni–Cl | 2.418 | 1 | 0.0036 | 0.0041 | 0.0060 | 0.0082 | 0.0118 | 0.0155 | 70% |
| Ni–Cl | 2.418 | 1 | 0.0036 | 0.0041 | 0.0059 | 0.0082 | 0.0118 | 0.0155 | 68% |
| Ni–Cl | 2.420 | 1 | 0.0036 | 0.0041 | 0.0059 | 0.0082 | 0.0118 | 0.0155 | 68% |
| Ni–Cl | 2.432 | 1 | 0.0037 | 0.0043 | 0.0063 | 0.0087 | 0.0125 | 0.0164 | 69% |
| Ni–Cl | 2.435 | 1 | 0.0038 | 0.0044 | 0.0064 | 0.0089 | 0.0129 | 0.0169 | 68% |
| Ni–Cl | 2.445 | 1 | 0.0039 | 0.0046 | 0.0069 | 0.0096 | 0.0138 | 0.0182 | 67% |
| Ni–Cl | 2.446 | 1 | 0.0040 | 0.0046 | 0.0070 | 0.0097 | 0.0141 | 0.0185 | 67% |
| Ni–Cl | 2.447 | 1 | 0.0039 | 0.0045 | 0.0067 | 0.0093 | 0.0135 | 0.0177 | 67% |
| Ni–Cl | 2.467 | 1 | 0.0041 | 0.0050 | 0.0075 | 0.0106 | 0.0154 | 0.0203 | 65% |
| Cu–Cl | 2.276 | 1 | 0.0027 | 0.0029 | 0.0038 | 0.0051 | 0.0071 | 0.0093 | 82% |
| Cu–Cl | 2.276 | 1 | 0.0027 | 0.0029 | 0.0037 | 0.0050 | 0.0070 | 0.0091 | 82% |
| Cu–Cl | 2.280 | 1 | 0.0027 | 0.0029 | 0.0039 | 0.0051 | 0.0072 | 0.0094 | 81% |
| Cu–Cl | 2.283 | 1 | 0.0027 | 0.0029 | 0.0038 | 0.0051 | 0.0072 | 0.0093 | 82% |
| Cu–Cl | 2.284 | 1 | 0.0027 | 0.0029 | 0.0039 | 0.0051 | 0.0072 | 0.0094 | 81% |
| Cu–Cl | 2.285 | 1 | 0.0027 | 0.0029 | 0.0039 | 0.0052 | 0.0073 | 0.0095 | 82% |
| Cu–Cl | 2.289 | 1 | 0.0028 | 0.0030 | 0.0040 | 0.0054 | 0.0076 | 0.0099 | 80% |
| Cu–Cl | 2.302 | 1 | 0.0029 | 0.0031 | 0.0042 | 0.0056 | 0.0079 | 0.0103 | 77% |
| Cu–Cl | 2.318 | 1 | 0.0030 | 0.0034 | 0.0048 | 0.0065 | 0.0093 | 0.0122 | 77% |
| Cu–Cl | 2.331 | 1 | 0.0031 | 0.0035 | 0.0049 | 0.0067 | 0.0095 | 0.0125 | 74% |
| Cu–Cl | 2.332 | 1 | 0.0032 | 0.0036 | 0.0051 | 0.0070 | 0.0100 | 0.0131 | 74% |
| Cu–Cl | 2.335 | 1 | 0.0031 | 0.0035 | 0.0050 | 0.0068 | 0.0097 | 0.0127 | 73% |
| Cu–Cl | 2.338 | 1 | 0.0031 | 0.0035 | 0.0050 | 0.0068 | 0.0097 | 0.0127 | 73% |
| Cu–Cl | 2.340 | 1 | 0.0032 | 0.0037 | 0.0052 | 0.0071 | 0.0102 | 0.0134 | 74% |
| Cu–Cl | 2.341 | 1 | 0.0032 | 0.0036 | 0.0051 | 0.0069 | 0.0099 | 0.0130 | 72% |
| Cu–Cl | 2.346 | 1 | 0.0032 | 0.0036 | 0.0050 | 0.0068 | 0.0097 | 0.0127 | 72% |
| Cu–Cl | 2.692 | 1 | 0.0057 | 0.0083 | 0.0141 | 0.0205 | 0.0303 | 0.0401 | 45% |
| Cu–Cl | 2.694 | 1 | 0.0060 | 0.0092 | 0.0159 | 0.0232 | 0.0343 | 0.0455 | 40% |
| Cu–Cl | 2.700 | 1 | 0.0059 | 0.0089 | 0.0153 | 0.0222 | 0.0329 | 0.0436 | 42% |
| Cu–Cl | 2.711 | 1 | 0.0062 | 0.0096 | 0.0167 | 0.0243 | 0.0360 | 0.0478 | 38% |
| Cu–Cl | 2.723 | 1 | 0.0062 | 0.0098 | 0.0170 | 0.0248 | 0.0368 | 0.0488 | 38% |
| Cu–Cl | 2.763 | 1 | 0.0064 | 0.0100 | 0.0176 | 0.0257 | 0.0380 | 0.0504 | 35% |
| Cu–Cl | 2.789 | 1 | 0.0068 | 0.0113 | 0.0200 | 0.0293 | 0.0435 | 0.0578 | 31% |
| Cu–Cl | 2.804 | 1 | 0.0065 | 0.0101 | 0.0178 | 0.0259 | 0.0384 | 0.0510 | 33% |
| Zn–Cl | 2.363 | 1 | 0.0032 | 0.0037 | 0.0053 | 0.0073 | 0.0105 | 0.0138 | 76% |
| Zn–Cl | 2.364 | 1 | 0.0032 | 0.0036 | 0.0052 | 0.0071 | 0.0102 | 0.0134 | 75% |
| Zn–Cl | 2.368 | 1 | 0.0032 | 0.0037 | 0.0052 | 0.0071 | 0.0102 | 0.0134 | 75% |
| Zn–Cl | 2.377 | 1 | 0.0033 | 0.0039 | 0.0056 | 0.0077 | 0.0111 | 0.0146 | 76% |
| Zn–Cl | 2.418 | 1 | 0.0036 | 0.0044 | 0.0066 | 0.0093 | 0.0134 | 0.0177 | 69% |
| Zn–Cl | 2.422 | 1 | 0.0036 | 0.0043 | 0.0065 | 0.0090 | 0.0131 | 0.0172 | 70% |
| Zn–Cl | 2.434 | 1 | 0.0038 | 0.0047 | 0.0073 | 0.0102 | 0.0148 | 0.0196 | 65% |
| Zn–Cl | 2.442 | 1 | 0.0039 | 0.0050 | 0.0077 | 0.0109 | 0.0159 | 0.0209 | 66% |
| Zn–Cl | 2.443 | 1 | 0.0040 | 0.0051 | 0.0079 | 0.0112 | 0.0163 | 0.0215 | 66% |
| Zn–Cl | 2.448 | 1 | 0.0040 | 0.0050 | 0.0078 | 0.0111 | 0.0161 | 0.0213 | 65% |
| Zn–Cl | 2.448 | 1 | 0.0040 | 0.0051 | 0.0080 | 0.0113 | 0.0165 | 0.0217 | 65% |
| Zn–Cl | 2.450 | 1 | 0.0040 | 0.0050 | 0.0078 | 0.0110 | 0.0160 | 0.0211 | 65% |
| Zn–Cl | 2.450 | 1 | 0.0039 | 0.0049 | 0.0076 | 0.0107 | 0.0156 | 0.0205 | 66% |
| Zn–Cl | 2.452 | 1 | 0.0040 | 0.0051 | 0.0079 | 0.0112 | 0.0163 | 0.0214 | 65% |
| Zn–Cl | 2.455 | 1 | 0.0041 | 0.0052 | 0.0082 | 0.0116 | 0.0170 | 0.0224 | 63% |
| Zn–Cl | 2.456 | 1 | 0.0040 | 0.0051 | 0.0081 | 0.0114 | 0.0166 | 0.0219 | 64% |
| Zn–Cl | 2.461 | 1 | 0.0040 | 0.0051 | 0.0080 | 0.0113 | 0.0164 | 0.0217 | 65% |
| Zn–Cl | 2.464 | 1 | 0.0041 | 0.0053 | 0.0084 | 0.0118 | 0.0173 | 0.0228 | 63% |
| Zn–Cl | 2.464 | 1 | 0.0041 | 0.0052 | 0.0082 | 0.0116 | 0.0169 | 0.0223 | 63% |
| Zn–Cl | 2.464 | 1 | 0.0042 | 0.0055 | 0.0088 | 0.0125 | 0.0182 | 0.0240 | 64% |
| Zn–Cl | 2.466 | 1 | 0.0042 | 0.0055 | 0.0088 | 0.0124 | 0.0182 | 0.0240 | 62% |
| Zn–Cl | 2.466 | 1 | 0.0042 | 0.0054 | 0.0084 | 0.0120 | 0.0175 | 0.0231 | 62% |
| Zn–Cl | 2.469 | 1 | 0.0044 | 0.0061 | 0.0098 | 0.0140 | 0.0206 | 0.0272 | 66% |
| Zn–Cl | 2.472 | 1 | 0.0041 | 0.0053 | 0.0083 | 0.0118 | 0.0172 | 0.0227 | 65% |
| Zn–Cl | 2.476 | 1 | 0.0043 | 0.0058 | 0.0093 | 0.0133 | 0.0195 | 0.0257 | 59% |
| Zn–Cl | 2.477 | 1 | 0.0043 | 0.0057 | 0.0091 | 0.0129 | 0.0189 | 0.0250 | 62% |
| Zn–Cl | 2.477 | 1 | 0.0043 | 0.0056 | 0.0090 | 0.0127 | 0.0186 | 0.0246 | 63% |
| Zn–Cl | 2.478 | 1 | 0.0044 | 0.0058 | 0.0094 | 0.0133 | 0.0195 | 0.0258 | 61% |
| Zn–Cl | 2.481 | 1 | 0.0043 | 0.0057 | 0.0091 | 0.0129 | 0.0189 | 0.0249 | 62% |
| Zn–Cl | 2.486 | 1 | 0.0045 | 0.0059 | 0.0095 | 0.0136 | 0.0199 | 0.0263 | 60% |
| Zn–Cl | 2.486 | 1 | 0.0042 | 0.0055 | 0.0088 | 0.0125 | 0.0182 | 0.0241 | 62% |
| Zn–Cl | 2.487 | 1 | 0.0043 | 0.0057 | 0.0092 | 0.0130 | 0.0191 | 0.0252 | 63% |
| Zn–Cl | 2.494 | 1 | 0.0046 | 0.0062 | 0.0101 | 0.0144 | 0.0212 | 0.0280 | 57% |
| Zn–Cl | 2.528 | 1 | 0.0049 | 0.0069 | 0.0114 | 0.0163 | 0.0240 | 0.0318 | 55% |
| Zn–Cl | 2.528 | 1 | 0.0049 | 0.0069 | 0.0114 | 0.0164 | 0.0241 | 0.0319 | 55% |
| Zn–Cl | 2.645 | 1 | 0.0068 | 0.0119 | 0.0214 | 0.0314 | 0.0466 | 0.0620 | 32% |

Where a shell is narrow, a measurement sees its thermal σ² and the static variance of its lengths added together. By kind, and split at any gap of over 0.2 Å, these are:

| Pair | Contacts in the primitive cell | Mean length (Å) | Static variance (Å²) | Thermal σ² at 20 K (Å²) | At 300 K | Range of lengths (Å) | Range of σ² at 300 K |
| --- | --- | --- | --- | --- | --- | --- | --- |
| Mn–Cl | 24 | 2.520 | 0.0001 | 0.0037 | 0.0088 | 2.508 to 2.544 | 0.0081 to 0.0101 |
| Ni–Cl | 24 | 2.407 | 0.0009 | 0.0035 | 0.0078 | 2.349 to 2.467 | 0.0057 to 0.0106 |
| Cu–Cl from 2.28 Å | 16 | 2.310 | 0.0007 | 0.0029 | 0.0060 | 2.276 to 2.346 | 0.0050 to 0.0071 |
| Cu–Cl from 2.69 Å | 8 | 2.735 | 0.0017 | 0.0062 | 0.0245 | 2.692 to 2.804 | 0.0205 to 0.0293 |
| Zn–Cl | 36 | 2.460 | 0.0024 | 0.0041 | 0.0122 | 2.363 to 2.645 | 0.0071 to 0.0314 |

#### Pair distribution

Every pair within 13.5 Å adds a Gaussian of variance σ² at its distance. With ρᵢⱼ(r) the pairs of two elements per Å and per atom, each counted from both of its atoms, ρ the atoms per Å³ and w an element's weight, G(r) = Σ wᵢ·wⱼ·ρᵢⱼ(r)/(⟨w⟩²·r) − 4πr·ρ. Here ρ = 1/20.990. For X-rays w is taken as the atomic number, and for neutrons it is the natural element's scattering length in pymatgen's table. That length is negative for Mn, whose pairs with the other elements give negative peaks. At 300 K, in 1/Å²:

| r (Å) | X-rays | neutrons |
| --- | --- | --- |
| 1.20 | −0.72 | −0.72 |
| 1.30 | −0.78 | −0.78 |
| 1.40 | −0.84 | −0.84 |
| 1.50 | −0.90 | −0.90 |
| 1.60 | −0.96 | −0.96 |
| 1.70 | −1.02 | −1.02 |
| 1.80 | −1.08 | −1.08 |
| 1.90 | −1.14 | −1.14 |
| 2.00 | −1.20 | −1.20 |
| 2.10 | −1.19 | −1.19 |
| 2.20 | −0.35 | −0.37 |
| 2.30 | 2.15 | 2.04 |
| 2.40 | 3.84 | 2.78 |
| 2.50 | 3.11 | 0.63 |
| 2.60 | 0.80 | −0.94 |
| 2.70 | −0.82 | −1.24 |
| 2.80 | −1.33 | −1.38 |
| 2.90 | −1.55 | −1.56 |
| 3.00 | −1.70 | −1.68 |
| 3.10 | −1.64 | −1.46 |
| 3.20 | −1.04 | −0.34 |
| 3.30 | 0.35 | 1.77 |
| 3.40 | 2.16 | 3.92 |
| 3.50 | 3.57 | 4.95 |
| 3.60 | 3.45 | 4.34 |
| 3.70 | 1.62 | 2.56 |
| 3.80 | −0.37 | 0.55 |
| 3.90 | −1.51 | −0.96 |
| 4.00 | −1.80 | −1.63 |
| 4.10 | −1.39 | −1.51 |
| 4.20 | −0.55 | −1.00 |
| 4.30 | 0.04 | −0.75 |
| 4.40 | −0.18 | −1.08 |
| 4.50 | −0.86 | −1.48 |
| 4.60 | −1.18 | −1.47 |
| 4.70 | −0.90 | −1.01 |
| 4.80 | −0.43 | −0.40 |
| 4.90 | −0.30 | −0.06 |
| 5.00 | −0.65 | −0.15 |
| 5.10 | −1.20 | −0.58 |
| 5.20 | −1.49 | −0.97 |
| 5.30 | −1.36 | −1.11 |
| 5.40 | −0.81 | −0.97 |
| 5.50 | 0.05 | −0.64 |
| 5.60 | 0.69 | −0.37 |
| 5.70 | 0.79 | −0.11 |
| 5.80 | 0.69 | 0.43 |
| 5.90 | 0.95 | 1.36 |
| 6.00 | 1.46 | 2.32 |
| 6.10 | 1.65 | 2.70 |
| 6.20 | 1.11 | 2.15 |
| 6.30 | −0.02 | 0.90 |
| 6.40 | −1.00 | −0.29 |
| 6.50 | −1.12 | −0.61 |
| 6.60 | −0.31 | 0.13 |
| 6.70 | 0.88 | 1.23 |
| 6.80 | 1.69 | 1.75 |
| 6.90 | 1.87 | 1.44 |
| 7.00 | 1.70 | 0.80 |
| 7.10 | 1.40 | 0.24 |
| 7.20 | 0.84 | −0.22 |
| 7.30 | 0.15 | −0.68 |
| 7.40 | −0.26 | −1.08 |
| 7.50 | −0.48 | −1.39 |
| 7.60 | −0.94 | −1.70 |
| 7.70 | −1.75 | −1.98 |
| 7.80 | −2.42 | −1.99 |
| 7.90 | −2.50 | −1.63 |
| 8.00 | −2.03 | −1.12 |

#### Kinetic energies and isotopes

An atom's kinetic energy K is half of its share of every mode's energy, and its mean force constant is its mass times its mean square angular frequency. K exceeds the classical 3kT/2 by an amount that, when hot, goes as the force constant over the mass, so among one element's sites the stiffest draws the heavy isotopes most. Modes too soft to count elsewhere are given their classical energy here. For a nominal isotope one unit heavier than the element's mean mass m, whether or not it has one, ln β = (K/kT − 3/2)/(m + 1), to first order in the mass. For the first site below at 300 K that is (41.516/25.852 − 1.5)/(35.45 + 1) = 2.91×10⁻³. Between two phases at equilibrium the difference of their 1000 ln β is the vibrational part of the fractionation, per thousand. In the heaviest elements the nucleus's size matters more.

| Element | Atoms | Nearest neighbour (Å) | K at 20 K (meV) | K at 300 K | K at 600 K | Force constant (N/m) | 1000 ln β at 300 K | At 600 K |
| --- | --- | --- | --- | --- | --- | --- | --- | --- |
| Cl | 1 | 2.486 | 17.109 | 41.516 | 78.944 | 78 | 2.91 | 0.74 |
| Cl | 1 | 2.416 | 17.966 | 41.770 | 79.074 | 86 | 3.18 | 0.81 |
| Cl | 1 | 2.420 | 17.729 | 41.696 | 79.036 | 84 | 3.10 | 0.79 |
| Cl | 1 | 2.466 | 17.169 | 41.531 | 78.952 | 79 | 2.92 | 0.74 |
| Cl | 1 | 2.408 | 18.475 | 41.930 | 79.156 | 90 | 3.34 | 0.85 |
| Cl | 1 | 2.448 | 17.048 | 41.486 | 78.928 | 77 | 2.87 | 0.73 |
| Cl | 1 | 2.518 | 17.100 | 41.505 | 78.938 | 78 | 2.89 | 0.73 |
| Cl | 1 | 2.393 | 17.922 | 41.759 | 79.068 | 85 | 3.16 | 0.80 |
| Cl | 1 | 2.452 | 17.373 | 41.595 | 78.984 | 81 | 2.99 | 0.76 |
| Cl | 1 | 2.418 | 17.677 | 41.680 | 79.028 | 83 | 3.08 | 0.78 |
| Cl | 1 | 2.385 | 18.408 | 41.910 | 79.146 | 90 | 3.32 | 0.84 |
| Cl | 1 | 2.455 | 17.311 | 41.573 | 78.973 | 80 | 2.97 | 0.75 |
| Cl | 1 | 2.494 | 17.088 | 41.520 | 78.946 | 78 | 2.91 | 0.74 |
| Cl | 1 | 2.396 | 18.414 | 41.909 | 79.145 | 90 | 3.32 | 0.84 |
| Cl | 1 | 2.466 | 17.209 | 41.542 | 78.957 | 79 | 2.93 | 0.74 |
| Cl | 1 | 2.418 | 17.501 | 41.623 | 78.999 | 81 | 3.02 | 0.77 |
| Cl | 1 | 2.418 | 18.056 | 41.800 | 79.090 | 87 | 3.21 | 0.81 |
| Cl | 1 | 2.477 | 17.142 | 41.525 | 78.948 | 79 | 2.91 | 0.74 |
| Cl | 1 | 2.284 | 18.527 | 42.089 | 79.242 | 95 | 3.51 | 0.89 |
| Cl | 1 | 2.340 | 18.027 | 41.818 | 79.099 | 87 | 3.23 | 0.82 |
| Cl | 1 | 2.285 | 18.534 | 42.082 | 79.238 | 95 | 3.51 | 0.89 |
| Cl | 1 | 2.318 | 17.761 | 41.848 | 79.118 | 88 | 3.26 | 0.83 |
| Cl | 1 | 2.443 | 17.485 | 41.634 | 79.005 | 82 | 3.03 | 0.77 |
| Cl | 1 | 2.338 | 18.123 | 41.858 | 79.121 | 88 | 3.27 | 0.83 |
| Cl | 1 | 2.276 | 18.077 | 41.970 | 79.181 | 92 | 3.39 | 0.86 |
| Cl | 1 | 2.363 | 17.591 | 41.749 | 79.065 | 85 | 3.15 | 0.80 |
| Cl | 1 | 2.276 | 18.520 | 42.173 | 79.288 | 98 | 3.60 | 0.92 |
| Cl | 1 | 2.341 | 18.181 | 41.866 | 79.124 | 89 | 3.28 | 0.83 |
| Cl | 1 | 2.413 | 17.807 | 41.717 | 79.047 | 84 | 3.12 | 0.79 |
| Cl | 1 | 2.346 | 18.609 | 41.987 | 79.186 | 92 | 3.41 | 0.86 |
| Cl | 1 | 2.283 | 18.627 | 42.105 | 79.250 | 96 | 3.53 | 0.90 |
| Cl | 1 | 2.399 | 18.091 | 41.811 | 79.095 | 87 | 3.22 | 0.82 |
| Cl | 1 | 2.280 | 18.010 | 41.971 | 79.182 | 92 | 3.39 | 0.86 |
| Cl | 1 | 2.302 | 18.296 | 41.987 | 79.189 | 92 | 3.41 | 0.87 |
| Cl | 1 | 2.332 | 17.768 | 41.750 | 79.065 | 85 | 3.15 | 0.80 |
| Cl | 1 | 2.335 | 18.019 | 41.809 | 79.095 | 87 | 3.22 | 0.82 |
| Mn | 1 | 2.514 | 14.640 | 41.034 | 78.701 | 100 | 1.56 | 0.40 |
| Mn | 1 | 2.513 | 14.718 | 41.063 | 78.716 | 102 | 1.58 | 0.40 |
| Mn | 1 | 2.508 | 14.635 | 41.032 | 78.700 | 100 | 1.56 | 0.40 |
| Mn | 1 | 2.508 | 14.535 | 41.002 | 78.685 | 99 | 1.54 | 0.39 |
| Ni | 1 | 2.354 | 16.267 | 41.420 | 78.898 | 126 | 1.71 | 0.43 |
| Ni | 1 | 2.385 | 16.109 | 41.358 | 78.866 | 122 | 1.67 | 0.42 |
| Ni | 1 | 2.349 | 16.239 | 41.403 | 78.889 | 125 | 1.70 | 0.43 |
| Ni | 1 | 2.355 | 16.196 | 41.418 | 78.898 | 126 | 1.71 | 0.43 |
| Cu | 1 | 2.289 | 14.324 | 41.084 | 78.731 | 119 | 1.38 | 0.35 |
| Cu | 1 | 2.284 | 14.841 | 41.262 | 78.823 | 129 | 1.49 | 0.38 |
| Cu | 1 | 2.276 | 14.613 | 41.233 | 78.809 | 127 | 1.47 | 0.38 |
| Cu | 1 | 2.280 | 14.697 | 41.221 | 78.802 | 126 | 1.46 | 0.37 |
| Zn | 1 | 2.418 | 11.837 | 40.274 | 78.312 | 79 | 0.87 | 0.22 |
| Zn | 1 | 2.422 | 11.852 | 40.266 | 78.309 | 78 | 0.87 | 0.22 |
| Zn | 1 | 2.442 | 11.864 | 40.280 | 78.316 | 79 | 0.88 | 0.22 |
| Zn | 1 | 2.377 | 11.866 | 40.306 | 78.329 | 80 | 0.89 | 0.23 |
| Zn | 1 | 2.363 | 11.925 | 40.378 | 78.367 | 84 | 0.93 | 0.24 |
| Zn | 1 | 2.368 | 11.888 | 40.304 | 78.329 | 80 | 0.89 | 0.23 |

### Limits

As a test, six supercells were drawn from the harmonic phonons' own distribution of displacements, with zero-point motion. This is the rms force that the harmonic constants miss in them, as a share of the whole, at the first of 100, 300 and 600 K where it passes 40%. A large share need not shift an element's mean frequency much.

| T (K) | All atoms of ordering F1-589 | Cl | Zn | Ni | Mn | Cu |
| --- | --- | --- | --- | --- | --- | --- |
| 300 | 32% | 30% | 43% | 30% | 30% | 29% |
| 600 | 45% | 43% | 60% | 42% | 37% | 45% |

| T (K) | All atoms of ordering F1-1054 | Cl | Ni | Cu | Zn | Mn |
| --- | --- | --- | --- | --- | --- | --- |
| 300 | 34% | 33% | 32% | 34% | 43% | 32% |
| 600 | 45% | 44% | 35% | 39% | 58% | 44% |

| T (K) | All atoms of ordering F1-1 | Cl | Mn | Ni | Cu | Zn |
| --- | --- | --- | --- | --- | --- | --- |
| 600 | 48% | 45% | 45% | 42% | 52% | 59% |

The motion is harmonic, so the peaks are symmetric. These values have no error bar of their own. The potential has no spins, so magnetic order, its heat capacity and its coupling to the lattice are left out. In ordering F1-589 45% of the rms force at 600 K isn't harmonic, so its values at that temperature and above are rough. For Zn in ordering F1-589 43% of the rms force isn't harmonic at 300 K, so that element's motion is rough from there. In ordering F1-1054 45% of the rms force at 600 K isn't harmonic, so its values at that temperature and above are rough. For Zn in ordering F1-1054 43% of the rms force isn't harmonic at 300 K, so that element's motion is rough from there. In ordering F1-1 48% of the rms force at 600 K isn't harmonic, so its values at that temperature and above are rough. No separate long-range electric term is added to the phonons, so the splitting of longitudinal from transverse optical modes is missing at Γ and rough near it.

## Optical properties of Mn2Zn3Cu2Ni2Cl18 in polymorph F1

Values are weighted means over 3 orderings of this polymorph, ordering F1-589 (P1) (53%), ordering F1-1054 (P1) (19%) and ordering F1-1 (P1) (17%), which together stand for 89% of its weight at 300 K. Each one's share includes the orderings that it stands for, which have no DFT of their own. Their spin orders differ, so the means and the spread mix the effect of that with the effect of the atoms' order.

### Ordering F1-589 (P1)

#### Set-up

The cell has 54 atoms, and these vectors in Å, which fix the axes x, y and z and all fractional coordinates: a₁ = (6.8298, 0.0113, -0.0256); a₂ = (-1.1175, 9.0394, -0.0105); a₃ = (-0.4627, -0.2220, 18.2681). The ground state is that of r²SCAN+rVV10 in VASP, at 600 eV on a 3×2×1 mesh, with 532 valence electrons. A Hubbard U − J of 1.7 eV on the d shell of Mn, 2.3 eV on the d shell of Ni and 3.3 eV on the d shell of Cu is added, as calculated in VASP for this composition (for Mn chosen within the range tried to match half of HSE06's gap; for Ni and Cu chosen within the range tried to match HSE06's moment), and the structure is kept as it was relaxed, without a U and with the relaxation's own spins. The spins are parallel, as in the relaxation, which need not be the lowest order.

```
       N       E                     dE             d eps       ncg     rms          rms(c)
DAV:   1     0.129661405878E+05    0.12966E+05   -0.21936E+05  7875   0.308E+03
DAV:   2     0.365360888423E+04   -0.93125E+04   -0.84308E+04  7665   0.121E+03
DAV:   3     0.449056625737E+03   -0.32046E+04   -0.29525E+04  9540   0.714E+02
DAV:   4    -0.385947341309E+03   -0.83500E+03   -0.74076E+03 11040   0.468E+02
DAV:   5    -0.563040451014E+03   -0.17709E+03   -0.16466E+03 10920   0.282E+02
DAV:   6    -0.608160021916E+03   -0.45120E+02   -0.44076E+02 11040   0.155E+02    0.617E+01
DAV:   7    -0.473047763750E+03    0.13511E+03   -0.44820E+02 10395   0.240E+02    0.643E+01
DAV:   8    -0.460610327018E+03    0.12437E+02   -0.82256E+01 10245   0.166E+02    0.208E+01
DAV:   9    -0.466777966889E+03   -0.61676E+01   -0.26660E+01 10995   0.503E+01    0.150E+01
DAV:  10    -0.468544460639E+03   -0.17665E+01   -0.10766E+01 10860   0.537E+01    0.802E+00
DAV:  11    -0.469266744710E+03   -0.72228E+00   -0.85106E+00 10920   0.290E+01    0.503E+00
DAV:  12    -0.469738884318E+03   -0.47214E+00   -0.25389E+00 10050   0.240E+01    0.295E+00
DAV:  13    -0.469850394384E+03   -0.11151E+00   -0.59245E-01 10815   0.703E+00    0.175E+00
DAV:  14    -0.469843932008E+03    0.64624E-02   -0.16641E-01 10920   0.373E+00    0.956E-01
DAV:  15    -0.469849568913E+03   -0.56369E-02   -0.72152E-02 11040   0.186E+00    0.512E-01
DAV:  16    -0.469849195631E+03    0.37328E-03   -0.18816E-02 10710   0.222E+00    0.275E-01
DAV:  17    -0.469848838072E+03    0.35756E-03   -0.74827E-03 11040   0.112E+00    0.155E-01
DAV:  18    -0.469848963864E+03   -0.12579E-03   -0.26808E-03 10785   0.521E-01    0.105E-01
DAV:  19    -0.469848824972E+03    0.13889E-03   -0.79120E-04  9390   0.237E-01    0.635E-02
DAV:  20    -0.469848790450E+03    0.34522E-04   -0.36283E-04  8580   0.341E-01    0.298E-02
DAV:  21    -0.469848838354E+03   -0.47904E-04   -0.21637E-04  7770   0.143E-01    0.207E-02
DAV:  22    -0.469848879054E+03   -0.40700E-04   -0.60240E-05  5355   0.100E-01    0.135E-02
DAV:  23    -0.469848884153E+03   -0.50988E-05   -0.24402E-05  5010   0.765E-02
   1 F= -.46984888E+03 E0= -.46984888E+03  d E =-.287043E-96  mag=    31.9999
```

Its density was then held while many empty bands were found on other meshes. ε₂ is the sum of the squared dipoles of all the vertical transitions at each energy, broadened by Gaussians of 0.1 eV, since tetrahedra need too much memory in so large a cell. This treats electrons and holes as independent, so it has no excitons, no local fields and no transitions that need a phonon. These are the optical run's main settings.

```
ENCUT = 600
NBANDS = 595
ISMEAR = 0
SIGMA = 0.1
ISPIN = 2
LDAU = True
LDAUL = -1 2 2 2 -1
LDAUU = 0.0 1.7 2.3 3.3 0.0
METAGGA = R2SCAN
LUSE_VDW = True
BPARAM = 11.95
CPARAM = 0.0093
ICHARG = 11
LOPTICS = True
OMEGAMAX = 120
NEDOS = 12001
CSHIFT = 1e-06
```

#### Convergence

On the 2×1×1 mesh VASP's real part begins with the static tensor:

```
  frequency dependent      REAL DIELECTRIC FUNCTION (independent particle, no local field effects) density-density
     E(ev)        X           Y           Z
    0.000000    3.614024    3.892231    3.990367
```

On the 3×2×1 mesh VASP's real part begins with the static tensor:

```
  frequency dependent      REAL DIELECTRIC FUNCTION (independent particle, no local field effects) density-density
     E(ev)        X           Y           Z
    0.000000    3.601133    3.870485    3.986268
```

| Mesh | Distinct points | Bands | Complete to (eV) | Least direct gap (eV) | ε₁(0) along x | Along y | Along z | Mean |
| --- | --- | --- | --- | --- | --- | --- | --- | --- |
| 2×1×1 | 2 | 600 | 23.6 | 1.821 | 3.614 | 3.892 | 3.990 | 3.832 |
| 3×2×1 | 4 | 600 | 23.21 | 1.821 | 3.601 | 3.870 | 3.986 | 3.819 |

A run is complete up to its top band's lowest level, measured from the valence top. VASP rounds the number of bands up to suit its processors, so two meshes can have unlike numbers. The finer mesh is the one used from here on. As a check, the static limit was also summed directly from the dipoles at the mesh's points, as ε = 1 + (8π e²/V) Σ w r²/ΔE, where r² is the squared dipole as a mean over x, y and z, with e² = 14.400 eV Å, V = 1127.91 Å³ and w each point's weight with its spins. That gives 3.819, against 3.819 from VASP. Up to 21 eV, where both runs are complete, this sum is 3.776 on the coarser mesh and 3.762 on the finer. The table shows how this sum and the oscillator strengths build up with the transitions' energy.

| Up to (eV) | ε₁(0) so far | Electrons' worth of strength |
| --- | --- | --- |
| 2 | 1.000 | 0.00 |
| 3 | 1.065 | 0.39 |
| 4 | 1.163 | 1.35 |
| 5 | 1.279 | 3.28 |
| 6 | 1.395 | 6.22 |
| 7 | 1.581 | 12.78 |
| 8 | 1.867 | 26.00 |
| 9 | 2.242 | 48.25 |
| 10 | 2.562 | 71.75 |
| 12 | 3.095 | 124.37 |
| 14 | 3.439 | 171.24 |
| 16 | 3.605 | 201.38 |
| 18 | 3.690 | 221.15 |
| 20 | 3.744 | 237.02 |
| 22 | 3.777 | 249.09 |
| 24 | 3.797 | 257.61 |
| 26 | 3.808 | 262.92 |
| 28 | 3.812 | 265.50 |
| 30 | 3.813 | 265.96 |
| all | 3.819 | 282.20 |

A complete set of bands would give about the cell's 532 electrons, so 250 are missing, all in transitions above 23.21 eV. One electron's strength at the energy ΔE adds (4π e² ħ²/mV)/ΔE² = 1.22 eV²/ΔE² to the static permittivity. So the permittivity here is too low, by at most 250 × 1.22/23.21² = 0.57, and by less as far as those transitions lie higher.

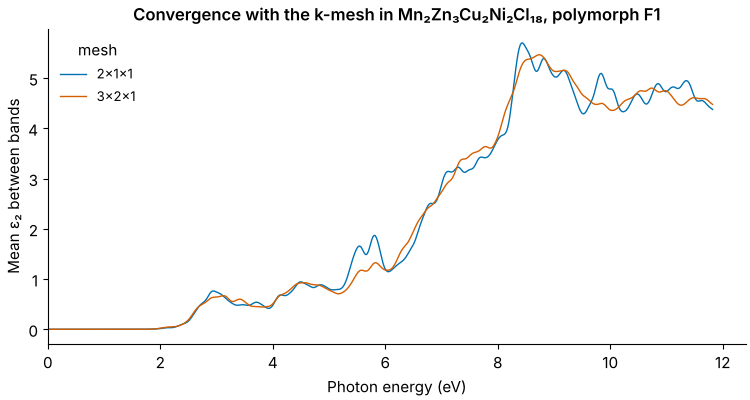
Ordering F1-589 (P1). The mean ε₂ of transitions between bands on each k-mesh, as calculated, with no shift and no further smoothing.

#### The gap

The band edges were sought on the finer mesh and in a further run at the held density, at Γ and at the points where the band edges lay without a U. These are VASP's levels in eV round the gap, where the edges and the least direct gap lie.

```
 spin component 1
 k-point     2 :       0.5000    0.3333    0.0000
  band No.  band energies     occupation
    281       2.2889      1.00000
    282       2.4594      1.00000
    283       6.9234      0.00000
    284       7.0410      0.00000
 spin component 2
 k-point     2 :       0.5000    0.3333    0.0000
  band No.  band energies     occupation
    249       1.5563      1.00000
    250       1.6731      1.00000
    251       3.5855      0.00000
    252       3.7159      0.00000
 spin component 2
 k-point     1 :       0.0000    0.0000    0.0000
  band No.  band energies     occupation
    249       1.6701      1.00000
    250       1.7680      1.00000
    251       3.5892      0.00000
    252       3.6937      0.00000
```

So r²SCAN+rVV10+U has the valence top at (0.5, 0.333, 0), spin 1 and the conduction bottom at (0.5, 0.333, 0), spin 2, and its gap is 3.5855 − 2.4594 = 1.126 eV. The least direct gap is 1.821 eV, at Γ, spin 2.

A semilocal functional tends to make gaps too narrow, so the levels were calculated again in the hybrid HSE06, with no U. A gap needs fewer k-points than a spectrum does. It was run at 500 eV on a 2×2×1 mesh, with the points where the band edges lay without a U added at no weight where the mesh lacks them. r²SCAN+U was run first with the same settings and no rVV10, to give the starting orbitals and a gap to compare with.

```
 spin component 1
 k-point     1 :       0.0000    0.0000    0.0000
  band No.  band energies     occupation
    281       2.2846      1.00000
    282       2.4530      1.00000
    283       6.6694      0.00000
    284       7.0414      0.00000
 k-point     2 :       0.5000    0.0000    0.0000
  band No.  band energies     occupation
    281       2.2807      1.00000
    282       2.4469      1.00000
    283       7.0517      0.00000
    284       7.1129      0.00000
 k-point     3 :       0.0000    0.5000    0.0000
  band No.  band energies     occupation
    281       2.3192      1.00000
    282       2.4393      1.00000
    283       6.9670      0.00000
    284       7.0724      0.00000
 k-point     4 :       0.5000    0.5000    0.0000
  band No.  band energies     occupation
    281       2.2996      1.00000
    282       2.4676      1.00000
    283       6.9099      0.00000
    284       7.0691      0.00000
 k-point     5 :       0.5000    0.3333    0.0000
  band No.  band energies     occupation
    281       2.2922      1.00000
    282       2.4617      1.00000
    283       6.9528      0.00000
    284       7.0679      0.00000
 spin component 2
 k-point     1 :       0.0000    0.0000    0.0000
  band No.  band energies     occupation
    249       1.6758      1.00000
    250       1.7721      1.00000
    251       3.5887      0.00000
    252       3.6930      0.00000
 k-point     2 :       0.5000    0.0000    0.0000
  band No.  band energies     occupation
    249       1.4911      1.00000
    250       1.5908      1.00000
    251       3.5847      0.00000
    252       3.7059      0.00000
 k-point     3 :       0.0000    0.5000    0.0000
  band No.  band energies     occupation
    249       1.6040      1.00000
    250       1.6264      1.00000
    251       3.5942      0.00000
    252       3.6942      0.00000
 k-point     4 :       0.5000    0.5000    0.0000
  band No.  band energies     occupation
    249       1.5764      1.00000
    250       1.7068      1.00000
    251       3.5847      0.00000
    252       3.7176      0.00000
 k-point     5 :       0.5000    0.3333    0.0000
  band No.  band energies     occupation
    249       1.5628      1.00000
    250       1.6782      1.00000
    251       3.5847      0.00000
    252       3.7146      0.00000
```

Its gap is 3.5847 − 2.4676 = 1.117 eV, and its least direct gap among these few points 1.817 eV. The hybrid then took these settings and cycles.

```
ENCUT = 500
NBANDS = 304
ISPIN = 2
GGA = PE
LHFCALC = True
HFSCREEN = 0.20787
PRECFOCK = Fast
```

```
       N       E                     dE             d eps       ncg     rms          rms(c)
DAV:   1    -0.257829698671E+03   -0.25783E+03   -0.50238E+00 10288   0.384E+01    0.335E+00
DAV:   2    -0.258014108736E+03   -0.18441E+00   -0.19743E+00 12000   0.105E+01    0.357E+00
DAV:   3    -0.258015419344E+03   -0.13106E-02   -0.18197E-01 10368   0.727E+00    0.313E+00
DAV:   4    -0.258027673328E+03   -0.12254E-01   -0.10427E-01 10448   0.235E+00    0.245E+00
DAV:   5    -0.258028301424E+03   -0.62810E-03   -0.17785E-02  9104   0.214E+00    0.183E+00
DAV:   6    -0.258027379382E+03    0.92204E-03   -0.35875E-03  5168   0.150E+00    0.137E+00
DAV:   7    -0.258027337009E+03    0.42373E-04   -0.33127E-03  5136   0.641E-01
   1 F= -.25802734E+03 E0= -.25802734E+03  d E =-.481161E-15  mag=    32.0000
```

These are its levels at every point that was run.

```
 spin component 1
 k-point     1 :       0.0000    0.0000    0.0000
  band No.  band energies     occupation
    281       1.6411      1.00000
    282       1.8126      1.00000
    283       6.9172      0.00000
    284       7.4239      0.00000
 k-point     2 :       0.5000    0.0000    0.0000
  band No.  band energies     occupation
    281       1.6379      1.00000
    282       1.8026      1.00000
    283       7.4445      0.00000
    284       7.5094      0.00000
 k-point     3 :       0.0000    0.5000    0.0000
  band No.  band energies     occupation
    281       1.6803      1.00000
    282       1.7941      1.00000
    283       7.3442      0.00000
    284       7.4523      0.00000
 k-point     4 :       0.5000    0.5000    0.0000
  band No.  band energies     occupation
    281       1.6615      1.00000
    282       1.8279      1.00000
    283       7.2847      0.00000
    284       7.4605      0.00000
 k-point     5 :       0.5000    0.3333    0.0000
  band No.  band energies     occupation
    281       1.6535      1.00000
    282       1.8206      1.00000
    283       7.3324      0.00000
    284       7.4586      0.00000
 spin component 2
 k-point     1 :       0.0000    0.0000    0.0000
  band No.  band energies     occupation
    249       1.0878      1.00000
    250       1.1888      1.00000
    251       3.9326      0.00000
    252       4.0379      0.00000
 k-point     2 :       0.5000    0.0000    0.0000
  band No.  band energies     occupation
    249       0.8795      1.00000
    250       0.9905      1.00000
    251       3.9291      0.00000
    252       4.0511      0.00000
 k-point     3 :       0.0000    0.5000    0.0000
  band No.  band energies     occupation
    249       0.9966      1.00000
    250       1.0364      1.00000
    251       3.9403      0.00000
    252       4.0369      0.00000
 k-point     4 :       0.5000    0.5000    0.0000
  band No.  band energies     occupation
    249       0.9760      1.00000
    250       1.1148      1.00000
    251       3.9308      0.00000
    252       4.0622      0.00000
 k-point     5 :       0.5000    0.3333    0.0000
  band No.  band energies     occupation
    249       0.9605      1.00000
    250       1.0840      1.00000
    251       3.9302      0.00000
    252       4.0594      0.00000
```

The valence top lies at (0.5, 0.5, 0) in spin 1 and the conduction bottom at (0.5, 0, 0) in spin 2, so the gap is 3.9291 − 1.8279 = 2.101 eV. Among these points the least direct gap is 2.744 eV, at Γ. At the same settings the hybrid thus changes the gap by +0.984 eV. Those settings, with no rVV10, a lower cutoff and fewer points, take the gap from r²SCAN+rVV10+U's 1.126 to 1.117 eV, which no error bar here covers. Against the gap of the spectrum's own bands, HSE06's lies 2.1012 − 1.1261 = 0.9751 eV higher. Moving all their empty levels up by that puts their least direct gap at 1.821 + 0.975 = 2.80 eV.

HSE06's gap in this composition was used in choosing U, so the two gaps aren't independent.

These are the gaps within each spin, from the levels of those two runs.

| Spin | r²SCAN+U (eV) | HSE06 (eV) | Change |
| --- | --- | --- | --- |
| 1 | 4.202 | 5.089 | +0.887 |
| 2 | 1.813 | 2.740 | +0.927 |

For an error bar both were run again on a 2×1×1 mesh. First r²SCAN+U, then HSE06:

```
 spin component 1
 k-point     3 :       0.5000    0.3333    0.0000
  band No.  band energies     occupation
    281       2.2924      1.00000
    282       2.4604      1.00000
    283       6.9537      0.00000
    284       7.0684      0.00000
 spin component 2
 k-point     2 :       0.5000    0.0000    0.0000
  band No.  band energies     occupation
    249       1.4898      1.00000
    250       1.5905      1.00000
    251       3.5838      0.00000
    252       3.7043      0.00000
```

```
 spin component 1
 k-point     3 :       0.5000    0.3333    0.0000
  band No.  band energies     occupation
    281       1.6586      1.00000
    282       1.8243      1.00000
    283       7.3305      0.00000
    284       7.4567      0.00000
 spin component 2
 k-point     3 :       0.5000    0.3333    0.0000
  band No.  band energies     occupation
    249       0.9634      1.00000
    250       1.0873      1.00000
    251       3.9262      0.00000
    252       4.0545      0.00000
```

Here the gaps are 3.5838 − 2.4604 = 1.123 eV and 3.9262 − 1.8243 = 2.102 eV, so the hybrid's change is +0.979 eV. HSE06's gaps on the two meshes differ by |2.1012 − 2.1019| = 0.0007 eV.

Spin–orbit coupling was left out, since without a U no p, d or f shell of arsenic or a heavier element makes up 5% of either band edge.

#### Which transitions are allowed

A transition's oscillator strength along an axis is f = ΔE |r|² / (ħ²/2m), with r the dipole between its two states, read from VASP's file WAVEDER. It is added up over degenerate levels, for one spin. ħ²/2m is 3.810 eV Å². Here and below, physical constants are CODATA's. V1 is the highest filled band and C1 the lowest empty one. Here a transition counts as allowed if f reaches 0.05 along some axis, as forbidden if it stays under 0.001, and as weak in between. These are the lowest at the points of the further run, among those from at most the 11 highest filled bands to at most the 7 lowest empty ones, with r²SCAN+rVV10+U's own energies.

At Γ:

| ΔE (eV) | Spin | From | To | r² along x, y, z (Å²) | f along x | f along y | f along z | Kind |
| --- | --- | --- | --- | --- | --- | --- | --- | --- |
| 1.821 | 2 | V1 (Cl p 56% and Cu d 40%) | C1 (Cu d 80% and Cl p 18%) | 0.0021, 0.0014, 0.0001 | 0.0010 | 0.0007 | 0.0000 | forbidden |
| 1.919 | 2 | V2 (Cl p 56% and Cu d 40%) | C1 (Cu d 80% and Cl p 18%) | 0.0034, 0.0003, 0.0002 | 0.0017 | 0.0002 | 0.0001 | weak |
| 1.926 | 2 | V1 (Cl p 56% and Cu d 40%) | C2 (Cu d 79% and Cl p 19%) | 0.0008, 0.0004, 0.0001 | 0.0004 | 0.0002 | 0.0000 | forbidden |
| 2.019 | 2 | V3 (Cl p 51% and Cu d 43%) | C1 (Cu d 80% and Cl p 18%) | 0.0000, 0.0027, 0.0006 | 0.0000 | 0.0014 | 0.0003 | weak |
| 2.024 | 2 | V1 (Cl p 56% and Cu d 40%) | C3 (Cu d 79% and Cl p 19%) | 0.0003, 0.0002, 0.0000 | 0.0002 | 0.0001 | 0.0000 | forbidden |
| 2.024 | 2 | V2 (Cl p 56% and Cu d 40%) | C2 (Cu d 79% and Cl p 19%) | 0.0020, 0.0030, 0.0044 | 0.0011 | 0.0016 | 0.0024 | weak |
| 2.088 | 2 | V4 (Cl p 54% and Cu d 40%) | C1 (Cu d 80% and Cl p 18%) | 0.0000, 0.0008, 0.0011 | 0.0000 | 0.0004 | 0.0006 | forbidden |
| 2.114 | 2 | V1 (Cl p 56% and Cu d 40%) | C4 (Cu d 78% and Cl p 20%) | 0.0006, 0.0003, 0.0007 | 0.0004 | 0.0002 | 0.0004 | forbidden |
| 2.122 | 2 | V2 (Cl p 56% and Cu d 40%) | C3 (Cu d 79% and Cl p 19%) | 0.0003, 0.0002, 0.0010 | 0.0002 | 0.0001 | 0.0006 | forbidden |
| 2.124 | 2 | V3 (Cl p 51% and Cu d 43%) | C2 (Cu d 79% and Cl p 19%) | 0.0085, 0.0319, 0.0001 | 0.0047 | 0.0178 | 0.0000 | weak |
| 2.193 | 2 | V4 (Cl p 54% and Cu d 40%) | C2 (Cu d 79% and Cl p 19%) | 0.0013, 0.0000, 0.0000 | 0.0007 | 0.0000 | 0.0000 | forbidden |
| 2.212 | 2 | V2 (Cl p 56% and Cu d 40%) | C4 (Cu d 78% and Cl p 20%) | 0.0000, 0.0001, 0.0005 | 0.0000 | 0.0000 | 0.0003 | forbidden |

At (0.5, 0.333, 0):

| ΔE (eV) | Spin | From | To | r² along x, y, z (Å²) | f along x | f along y | f along z | Kind |
| --- | --- | --- | --- | --- | --- | --- | --- | --- |
| 1.912 | 2 | V1 (Cl p 52% and Cu d 42%) | C1 (Cu d 80% and Cl p 18%) | 0.0001, 0.0004, 0.0014 | 0.0001 | 0.0002 | 0.0007 | forbidden |
| 2.029 | 2 | V2 (Cl p 52% and Cu d 43%) | C1 (Cu d 80% and Cl p 18%) | 0.0007, 0.0037, 0.0004 | 0.0004 | 0.0019 | 0.0002 | weak |
| 2.043 | 2 | V1 (Cl p 52% and Cu d 42%) | C2 (Cu d 78% and Cl p 20%) | 0.0042, 0.0106, 0.0004 | 0.0022 | 0.0057 | 0.0002 | weak |
| 2.124 | 2 | V1 (Cl p 52% and Cu d 42%) | C3 (Cu d 79% and Cl p 19%) | 0.0017, 0.0032, 0.0010 | 0.0010 | 0.0018 | 0.0006 | weak |
| 2.160 | 2 | V2 (Cl p 52% and Cu d 43%) | C2 (Cu d 78% and Cl p 20%) | 0.0002, 0.0081, 0.0005 | 0.0001 | 0.0046 | 0.0003 | weak |
| 2.160 | 2 | V3 (Cl p 49% and Cu d 43%) | C1 (Cu d 80% and Cl p 18%) | 0.0002, 0.0000, 0.0016 | 0.0001 | 0.0000 | 0.0009 | forbidden |
| 2.211 | 2 | V1 (Cl p 52% and Cu d 42%) | C4 (Cu d 78% and Cl p 20%) | 0.0014, 0.0091, 0.0012 | 0.0008 | 0.0053 | 0.0007 | weak |
| 2.241 | 2 | V2 (Cl p 52% and Cu d 43%) | C3 (Cu d 79% and Cl p 19%) | 0.0007, 0.0036, 0.0003 | 0.0004 | 0.0021 | 0.0002 | weak |
| 2.263 | 2 | V4 (Cl p 52% and Cu d 39%) | C1 (Cu d 80% and Cl p 18%) | 0.0005, 0.0019, 0.0002 | 0.0003 | 0.0011 | 0.0001 | weak |
| 2.291 | 2 | V3 (Cl p 49% and Cu d 43%) | C2 (Cu d 78% and Cl p 20%) | 0.0035, 0.0131, 0.0001 | 0.0021 | 0.0079 | 0.0001 | weak |
| 2.328 | 2 | V2 (Cl p 52% and Cu d 43%) | C4 (Cu d 78% and Cl p 20%) | 0.0011, 0.0007, 0.0008 | 0.0007 | 0.0005 | 0.0005 | forbidden |
| 2.372 | 2 | V3 (Cl p 49% and Cu d 43%) | C3 (Cu d 79% and Cl p 19%) | 0.0012, 0.0003, 0.0002 | 0.0007 | 0.0002 | 0.0001 | forbidden |

The lowest transition, at Γ, goes from Cl p 56% and Cu d 40% to Cu d 80% and Cl p 18%. It is forbidden. None of the transitions listed is allowed.

#### The spectrum

These are rows of VASP's imaginary part, every 0.1 eV and then every 0.5, on the 3×2×1 mesh, from just under the gap, before any shift.

```
  frequency dependent IMAGINARY DIELECTRIC FUNCTION (independent particle, no local field effects) density-density
     E(ev)      X         Y         Z
    1.600000    0.000008    0.000005    0.000000
    1.700000    0.000254    0.000173    0.000020
    1.800000    0.001857    0.001181    0.000416
    1.900000    0.008540    0.007235    0.003250
    2.000000    0.022605    0.035228    0.011304
    2.100000    0.032172    0.072190    0.016779
    2.200000    0.036581    0.081509    0.020919
    2.300000    0.039044    0.093973    0.044293
    2.400000    0.074452    0.124439    0.113893
    2.500000    0.107762    0.140678    0.322116
    2.600000    0.121106    0.207810    0.697278
    2.700000    0.128952    0.381238    0.876071
    2.800000    0.149310    0.647722    0.798313
    2.900000    0.164804    0.855979    0.848634
    3.000000    0.173393    0.868507    0.910671
    3.100000    0.172907    0.814806    0.982995
    3.200000    0.175437    0.687930    0.996853
    3.300000    0.152952    0.654006    0.871582
    3.400000    0.161432    0.699458    0.930808
    3.500000    0.164679    0.545142    0.913574
    3.600000    0.175896    0.495748    0.732836
    3.700000    0.203064    0.511527    0.647798
    3.800000    0.205873    0.560328    0.568635
    3.900000    0.193392    0.616308    0.538759
    4.000000    0.300414    0.640958    0.576382
    4.100000    0.447976    0.777581    0.716130
    4.200000    0.444005    0.921454    0.745953
    4.300000    0.472227    0.966730    0.920368
    4.400000    0.492436    0.994496    1.168583
    4.500000    0.509109    1.095856    1.160725
    4.600000    0.528978    1.101750    1.122516
    4.700000    0.516734    1.067673    1.092438
    4.800000    0.524283    0.998715    1.123189
    4.900000    0.570698    0.911910    1.034824
    5.000000    0.616382    0.808490    0.921257
    5.100000    0.634204    0.714287    0.838032
    5.200000    0.664045    0.660978    0.812179
    5.300000    0.746974    0.754504    0.838822
    5.400000    0.918170    0.871939    0.968383
    5.500000    1.092322    1.022071    1.208739
    5.600000    1.070876    1.179205    1.285295
    5.700000    0.990904    1.259094    1.324408
    5.800000    0.983930    1.377092    1.554758
    5.900000    1.036157    1.315220    1.434985
    6.000000    1.052926    1.182154    1.300549
    6.100000    1.069238    1.241822    1.281830
    6.200000    1.232599    1.450854    1.395725
    6.300000    1.398898    1.571916    1.781047
    6.400000    1.478911    1.655117    2.035260
    6.500000    1.659322    1.853200    2.340107
    6.600000    1.888089    2.138393    2.494613
    6.700000    2.109746    2.426289    2.466959
    6.800000    2.226059    2.600694    2.507222
    6.900000    2.336635    2.596896    2.741167
    7.000000    2.608510    2.733754    2.857730
    7.100000    2.654591    3.059229    3.016755
    7.200000    2.794318    3.129046    3.157240
    7.300000    2.854052    3.404246    3.592085
    7.400000    2.799081    3.502101    3.840160
    7.500000    3.082136    3.419890    3.892309
    7.600000    3.276574    3.415456    3.894020
    7.700000    3.284795    3.512929    3.955828
    7.800000    3.242422    3.623078    4.009840
    7.900000    3.332053    3.621310    3.888148
    8.000000    3.610670    3.766406    4.096631
    8.100000    3.913409    4.068191    4.623782
    8.200000    4.255208    4.284510    5.066797
    8.300000    4.660379    4.513413    5.230295
    8.400000    4.977417    5.113159    5.449165
    8.500000    4.933266    5.460435    5.671270
    8.600000    4.740788    5.715058    5.735092
    8.700000    4.934786    5.545497    5.910247
    8.800000    5.085468    5.437920    5.773260
    8.900000    4.960250    5.257655    5.560173
    9.000000    4.991308    5.075518    5.335309
    9.100000    5.023398    5.044288    5.356298
    9.200000    5.154165    5.074381    5.267670
    9.300000    5.177716    4.988652    4.875631
    9.400000    5.173961    4.708017    4.606611
    9.500000    5.120504    4.449218    4.469860
    9.600000    4.850344    4.334632    4.535245
    9.700000    4.671184    4.338178    4.464980
    9.800000    4.730960    4.360770    4.401029
    9.900000    4.536646    4.371401    4.471540
   10.000000    4.319477    4.342540    4.417430
   10.100000    4.307006    4.467268    4.354085
   10.200000    4.283514    4.685846    4.478713
   10.300000    4.330783    4.849433    4.540405
   10.400000    4.381589    4.884180    4.600102
   10.500000    4.587769    5.005174    4.592912
   10.600000    4.677985    4.994386    4.558774
   10.700000    4.792544    4.958954    4.635143
   10.800000    4.820897    4.780855    4.670922
   10.900000    4.793852    4.749532    4.616476
   11.000000    4.779677    4.802046    4.655070
   11.100000    4.754126    4.643141    4.505127
   11.200000    4.601172    4.501891    4.368125
   11.300000    4.450634    4.532731    4.405488
   11.400000    4.530129    4.678943    4.495317
   11.500000    4.496231    4.824630    4.514784
   11.600000    4.515910    4.703696    4.537197
   11.700000    4.546468    4.659281    4.525391
   11.800000    4.438051    4.525410    4.515220
   12.000000    4.205850    4.471737    4.461373
   12.500000    3.822231    3.743878    3.736195
   13.000000    3.442270    3.546037    3.252804
   13.500000    3.220016    3.246198    3.132126
   14.000000    2.764682    2.831269    2.841699
   14.500000    2.252805    2.131221    2.141358
   15.000000    1.850925    1.944383    1.959115
   15.500000    1.771242    1.627444    1.557755
   16.000000    1.487679    1.346200    1.366071
   16.500000    1.365624    1.261262    1.239334
   17.000000    1.133010    1.119994    1.020244
   17.500000    1.004661    0.968711    0.994491
   18.000000    0.906318    0.873027    0.868058
   18.500000    0.901150    0.851170    0.809498
   19.000000    0.897976    0.788474    0.753712
   19.500000    0.845460    0.742372    0.715582
   20.000000    0.730482    0.660446    0.621214
   20.500000    0.643904    0.603926    0.603911
   21.000000    0.524185    0.547607    0.527517
   21.500000    0.522102    0.524921    0.492079
   22.000000    0.494605    0.465245    0.431715
   22.500000    0.425643    0.399329    0.408637
   23.000000    0.377384    0.340555    0.336402
```

Every transition under 30 eV was moved up by the 0.975 eV that brings the gap to HSE06's, with its dipole kept, and ε₁ was found again. That takes the mean static permittivity from 3.82 to 3.53, with principal values from 3.34 to 3.69.

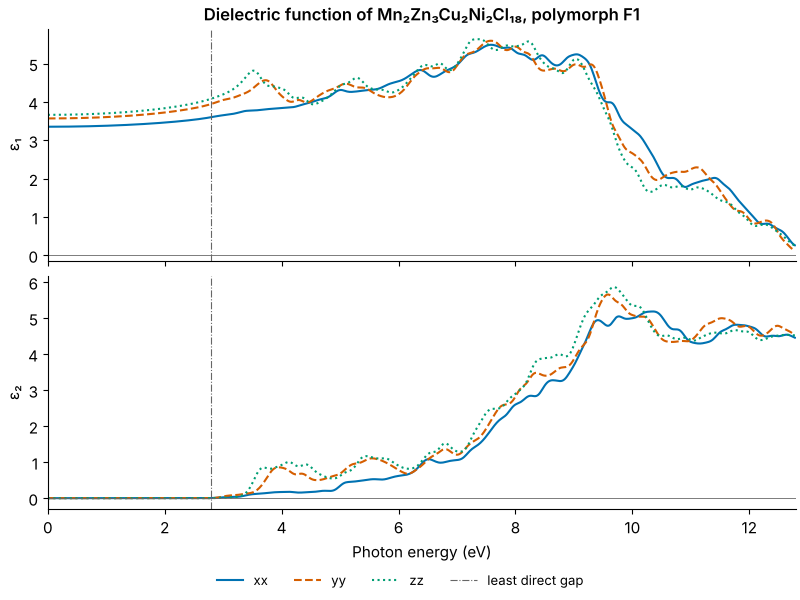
Ordering F1-589 (P1). The real (top) and imaginary (bottom) diagonal parts of the dielectric tensor from independent transitions in r²SCAN+rVV10+U, moved up by 0.98 eV to HSE06's gap, smoothed by 0.05 eV.

The table gives the tensor that results, in the axes above, each value as a mean over 0.02 eV. The complex index is n + ik = √ε, the absorption coefficient is α = 4πk/λ, and the reflectance face on is |(√ε − 1)/(√ε + 1)|². In the table n, k and α are those of the mean of the tensor's diagonal, and R is the mean over its three principal polarisations.

| Energy (eV) | ε₁ xx | ε₁ yy | ε₁ zz | ε₁ xy | ε₁ xz | ε₁ yz | ε₂ xx | ε₂ yy | ε₂ zz | ε₂ xy | ε₂ xz | ε₂ yz | n | k | α (1/µm) | R (%) |
| --- | --- | --- | --- | --- | --- | --- | --- | --- | --- | --- | --- | --- | --- | --- | --- | --- |
| 0.0 | 3.35 | 3.57 | 3.66 | 0.04 | 0.07 | 0.04 | 0.00 | 0.00 | 0.00 | 0.00 | 0.00 | 0.00 | 1.878 | 0.000 | 0.00 | 9.3 |
| 0.5 | 3.36 | 3.58 | 3.67 | 0.04 | 0.07 | 0.04 | 0.00 | 0.00 | 0.00 | 0.00 | 0.00 | 0.00 | 1.881 | 0.000 | 0.00 | 9.3 |
| 1.0 | 3.38 | 3.60 | 3.70 | 0.04 | 0.07 | 0.04 | 0.00 | 0.00 | 0.00 | 0.00 | 0.00 | 0.00 | 1.887 | 0.000 | 0.00 | 9.4 |
| 1.5 | 3.41 | 3.65 | 3.75 | 0.04 | 0.07 | 0.05 | 0.00 | 0.00 | 0.00 | 0.00 | 0.00 | 0.00 | 1.899 | 0.000 | 0.00 | 9.6 |
| 1.8 | 3.44 | 3.69 | 3.80 | 0.04 | 0.08 | 0.05 | 0.00 | 0.00 | 0.00 | 0.00 | 0.00 | 0.00 | 1.909 | 0.000 | 0.00 | 9.8 |
| 1.9 | 3.45 | 3.71 | 3.82 | 0.04 | 0.08 | 0.05 | 0.00 | 0.00 | 0.00 | 0.00 | 0.00 | 0.00 | 1.913 | 0.000 | 0.00 | 9.8 |
| 2.0 | 3.46 | 3.72 | 3.84 | 0.04 | 0.08 | 0.05 | 0.00 | 0.00 | 0.00 | 0.00 | 0.00 | 0.00 | 1.917 | 0.000 | 0.00 | 9.9 |
| 2.1 | 3.47 | 3.74 | 3.86 | 0.04 | 0.09 | 0.05 | 0.00 | 0.00 | 0.00 | 0.00 | 0.00 | 0.00 | 1.921 | 0.000 | 0.00 | 9.9 |
| 2.2 | 3.49 | 3.76 | 3.88 | 0.04 | 0.09 | 0.06 | 0.00 | 0.00 | 0.00 | 0.00 | 0.00 | 0.00 | 1.926 | 0.000 | 0.00 | 10.0 |
| 2.3 | 3.50 | 3.79 | 3.91 | 0.04 | 0.09 | 0.06 | 0.00 | 0.00 | 0.00 | 0.00 | 0.00 | 0.00 | 1.932 | 0.000 | 0.00 | 10.1 |
| 2.4 | 3.52 | 3.81 | 3.93 | 0.04 | 0.10 | 0.06 | 0.00 | 0.00 | 0.00 | 0.00 | 0.00 | 0.00 | 1.937 | 0.000 | 0.00 | 10.2 |
| 2.5 | 3.54 | 3.84 | 3.96 | 0.04 | 0.10 | 0.06 | 0.00 | 0.00 | 0.00 | 0.00 | 0.00 | 0.00 | 1.944 | 0.000 | 0.00 | 10.3 |
| 2.6 | 3.56 | 3.87 | 4.00 | 0.04 | 0.11 | 0.07 | 0.00 | 0.00 | 0.00 | 0.00 | 0.00 | 0.00 | 1.951 | 0.000 | 0.00 | 10.4 |
| 2.7 | 3.58 | 3.90 | 4.04 | 0.04 | 0.11 | 0.07 | 0.00 | 0.00 | 0.00 | 0.00 | 0.00 | 0.00 | 1.960 | 0.000 | 0.00 | 10.5 |
| 2.8 | 3.60 | 3.95 | 4.08 | 0.04 | 0.12 | 0.08 | 0.00 | 0.00 | 0.00 | 0.00 | 0.00 | 0.00 | 1.969 | 0.000 | 0.01 | 10.6 |
| 2.9 | 3.63 | 4.00 | 4.14 | 0.04 | 0.13 | 0.08 | 0.01 | 0.01 | 0.00 | 0.00 | 0.00 | 0.00 | 1.981 | 0.002 | 0.07 | 10.8 |
| 3.0 | 3.65 | 4.05 | 4.20 | 0.05 | 0.14 | 0.09 | 0.03 | 0.05 | 0.01 | 0.02 | 0.00 | 0.00 | 1.992 | 0.007 | 0.22 | 11.0 |
| 3.1 | 3.67 | 4.08 | 4.26 | 0.03 | 0.15 | 0.10 | 0.03 | 0.08 | 0.02 | 0.04 | 0.01 | 0.01 | 2.001 | 0.011 | 0.34 | 11.1 |
| 3.2 | 3.70 | 4.12 | 4.36 | 0.01 | 0.17 | 0.10 | 0.04 | 0.08 | 0.02 | 0.04 | 0.01 | 0.02 | 2.015 | 0.012 | 0.38 | 11.3 |
| 3.3 | 3.74 | 4.18 | 4.49 | 0.00 | 0.20 | 0.12 | 0.04 | 0.10 | 0.05 | 0.04 | 0.02 | 0.03 | 2.034 | 0.017 | 0.55 | 11.6 |
| 3.4 | 3.77 | 4.24 | 4.67 | -0.03 | 0.24 | 0.12 | 0.08 | 0.13 | 0.15 | 0.04 | 0.05 | 0.05 | 2.057 | 0.029 | 1.01 | 11.9 |
| 3.5 | 3.77 | 4.34 | 4.85 | -0.06 | 0.26 | 0.13 | 0.11 | 0.15 | 0.41 | 0.01 | 0.11 | 0.06 | 2.079 | 0.053 | 1.89 | 12.3 |
| 3.6 | 3.78 | 4.48 | 4.75 | -0.08 | 0.23 | 0.12 | 0.12 | 0.24 | 0.78 | -0.01 | 0.19 | 0.10 | 2.085 | 0.091 | 3.33 | 12.4 |
| 3.7 | 3.80 | 4.58 | 4.47 | -0.11 | 0.16 | 0.07 | 0.13 | 0.44 | 0.87 | -0.05 | 0.21 | 0.10 | 2.073 | 0.116 | 4.37 | 12.4 |
| 3.8 | 3.82 | 4.54 | 4.41 | -0.10 | 0.14 | 0.09 | 0.15 | 0.72 | 0.79 | -0.14 | 0.19 | 0.04 | 2.067 | 0.134 | 5.17 | 12.3 |
| 3.9 | 3.83 | 4.32 | 4.40 | -0.03 | 0.13 | 0.16 | 0.17 | 0.87 | 0.86 | -0.19 | 0.21 | 0.06 | 2.051 | 0.154 | 6.09 | 12.2 |
| 4.0 | 3.84 | 4.15 | 4.36 | 0.04 | 0.10 | 0.21 | 0.17 | 0.85 | 0.91 | -0.19 | 0.22 | 0.16 | 2.035 | 0.159 | 6.43 | 12.0 |
| 4.1 | 3.85 | 4.03 | 4.26 | 0.08 | 0.09 | 0.11 | 0.18 | 0.80 | 1.02 | -0.16 | 0.24 | 0.29 | 2.019 | 0.165 | 6.88 | 11.8 |
| 4.2 | 3.86 | 3.99 | 4.08 | 0.09 | 0.03 | -0.02 | 0.17 | 0.66 | 0.96 | -0.12 | 0.24 | 0.24 | 2.000 | 0.148 | 6.32 | 11.5 |
| 4.3 | 3.90 | 4.08 | 4.13 | 0.08 | 0.03 | -0.02 | 0.15 | 0.68 | 0.86 | -0.14 | 0.20 | 0.20 | 2.014 | 0.140 | 6.09 | 11.6 |
| 4.4 | 3.95 | 3.97 | 4.10 | 0.12 | 0.03 | -0.06 | 0.16 | 0.67 | 0.96 | -0.14 | 0.24 | 0.21 | 2.007 | 0.149 | 6.63 | 11.6 |
| 4.5 | 3.99 | 4.01 | 3.92 | 0.12 | -0.04 | -0.12 | 0.17 | 0.53 | 0.88 | -0.10 | 0.24 | 0.17 | 1.998 | 0.131 | 5.98 | 11.4 |
| 4.6 | 4.04 | 4.13 | 3.95 | 0.10 | -0.06 | -0.15 | 0.18 | 0.49 | 0.70 | -0.12 | 0.20 | 0.08 | 2.014 | 0.114 | 5.31 | 11.5 |
| 4.7 | 4.08 | 4.23 | 4.03 | 0.14 | -0.07 | -0.09 | 0.21 | 0.52 | 0.63 | -0.14 | 0.18 | 0.01 | 2.031 | 0.111 | 5.29 | 11.7 |
| 4.8 | 4.12 | 4.30 | 4.13 | 0.17 | -0.09 | -0.03 | 0.20 | 0.57 | 0.56 | -0.13 | 0.15 | 0.02 | 2.049 | 0.108 | 5.26 | 12.0 |
| 4.9 | 4.23 | 4.35 | 4.27 | 0.22 | -0.10 | -0.03 | 0.21 | 0.62 | 0.54 | -0.10 | 0.11 | 0.04 | 2.073 | 0.110 | 5.46 | 12.3 |
| 5.0 | 4.33 | 4.43 | 4.44 | 0.22 | -0.07 | -0.01 | 0.35 | 0.67 | 0.61 | -0.02 | 0.04 | 0.02 | 2.102 | 0.129 | 6.52 | 12.8 |
| 5.1 | 4.27 | 4.49 | 4.47 | 0.15 | 0.03 | 0.03 | 0.45 | 0.82 | 0.74 | 0.00 | 0.01 | 0.06 | 2.106 | 0.159 | 8.22 | 12.9 |
| 5.2 | 4.26 | 4.43 | 4.56 | 0.15 | 0.11 | 0.01 | 0.45 | 0.95 | 0.77 | -0.05 | 0.10 | 0.11 | 2.109 | 0.171 | 9.02 | 13.0 |
| 5.3 | 4.27 | 4.37 | 4.66 | 0.17 | 0.07 | -0.04 | 0.47 | 0.96 | 0.99 | -0.04 | 0.23 | 0.10 | 2.115 | 0.191 | 10.25 | 13.2 |
| 5.4 | 4.30 | 4.38 | 4.50 | 0.16 | -0.05 | -0.04 | 0.49 | 1.02 | 1.19 | -0.04 | 0.24 | 0.08 | 2.107 | 0.214 | 11.70 | 13.2 |
| 5.5 | 4.32 | 4.31 | 4.36 | 0.18 | -0.08 | -0.04 | 0.52 | 1.11 | 1.15 | -0.06 | 0.16 | 0.08 | 2.092 | 0.221 | 12.33 | 13.0 |
| 5.6 | 4.32 | 4.21 | 4.32 | 0.21 | -0.04 | -0.04 | 0.53 | 1.10 | 1.11 | -0.03 | 0.13 | 0.09 | 2.081 | 0.220 | 12.48 | 12.8 |
| 5.7 | 4.36 | 4.15 | 4.33 | 0.22 | -0.01 | -0.06 | 0.51 | 1.06 | 1.09 | -0.01 | 0.18 | 0.09 | 2.080 | 0.213 | 12.33 | 12.8 |
| 5.8 | 4.45 | 4.12 | 4.27 | 0.21 | -0.08 | -0.09 | 0.53 | 0.98 | 1.12 | 0.04 | 0.24 | 0.08 | 2.079 | 0.211 | 12.38 | 12.8 |
| 5.9 | 4.50 | 4.12 | 4.23 | 0.16 | -0.17 | -0.11 | 0.59 | 0.89 | 1.00 | 0.06 | 0.18 | 0.06 | 2.080 | 0.198 | 11.84 | 12.7 |
| 6.0 | 4.54 | 4.20 | 4.31 | 0.11 | -0.15 | -0.11 | 0.62 | 0.78 | 0.90 | 0.00 | 0.12 | 0.03 | 2.093 | 0.183 | 11.15 | 12.8 |
| 6.1 | 4.60 | 4.32 | 4.43 | 0.14 | -0.15 | -0.12 | 0.63 | 0.69 | 0.82 | -0.03 | 0.11 | 0.01 | 2.116 | 0.169 | 10.46 | 13.1 |
| 6.2 | 4.70 | 4.54 | 4.60 | 0.12 | -0.14 | -0.10 | 0.68 | 0.68 | 0.81 | -0.03 | 0.07 | -0.04 | 2.154 | 0.168 | 10.54 | 13.6 |
| 6.3 | 4.81 | 4.71 | 4.78 | 0.12 | -0.12 | -0.05 | 0.78 | 0.78 | 0.86 | -0.12 | 0.06 | -0.07 | 2.191 | 0.184 | 11.78 | 14.2 |
| 6.4 | 4.85 | 4.82 | 4.96 | 0.22 | -0.07 | -0.01 | 0.98 | 0.90 | 1.03 | -0.18 | 0.06 | -0.05 | 2.219 | 0.218 | 14.17 | 14.8 |
| 6.5 | 4.72 | 4.89 | 4.96 | 0.34 | -0.07 | 0.01 | 1.11 | 1.08 | 1.25 | -0.18 | 0.16 | -0.04 | 2.219 | 0.258 | 16.99 | 14.9 |
| 6.6 | 4.64 | 4.87 | 4.91 | 0.46 | -0.18 | 0.05 | 1.04 | 1.18 | 1.27 | -0.06 | 0.13 | -0.02 | 2.207 | 0.263 | 17.62 | 14.7 |
| 6.7 | 4.70 | 4.91 | 5.05 | 0.44 | -0.17 | 0.06 | 0.98 | 1.28 | 1.38 | 0.07 | 0.09 | 0.09 | 2.228 | 0.272 | 18.48 | 15.0 |
| 6.8 | 4.81 | 4.81 | 4.89 | 0.35 | -0.23 | -0.10 | 1.00 | 1.39 | 1.58 | 0.14 | 0.05 | 0.07 | 2.219 | 0.298 | 20.55 | 15.1 |
| 6.9 | 4.87 | 4.75 | 4.80 | 0.28 | -0.16 | -0.04 | 1.04 | 1.28 | 1.39 | 0.10 | -0.03 | -0.03 | 2.210 | 0.280 | 19.57 | 14.9 |
| 7.0 | 4.95 | 4.94 | 4.98 | 0.30 | -0.12 | 0.00 | 1.06 | 1.18 | 1.29 | 0.04 | -0.01 | -0.01 | 2.242 | 0.262 | 18.60 | 15.2 |
| 7.1 | 5.13 | 5.18 | 5.23 | 0.35 | -0.11 | 0.04 | 1.09 | 1.29 | 1.28 | 0.03 | 0.00 | 0.01 | 2.291 | 0.267 | 19.18 | 15.9 |
| 7.2 | 5.26 | 5.27 | 5.56 | 0.40 | -0.09 | 0.01 | 1.29 | 1.49 | 1.48 | 0.02 | 0.00 | 0.10 | 2.336 | 0.304 | 22.20 | 16.7 |
| 7.3 | 5.28 | 5.31 | 5.64 | 0.52 | -0.07 | -0.06 | 1.42 | 1.59 | 1.86 | 0.05 | 0.03 | 0.06 | 2.351 | 0.345 | 25.55 | 17.1 |
| 7.4 | 5.38 | 5.44 | 5.65 | 0.58 | -0.10 | -0.04 | 1.53 | 1.70 | 2.09 | 0.17 | 0.09 | 0.08 | 2.373 | 0.373 | 28.01 | 17.5 |
| 7.5 | 5.47 | 5.58 | 5.56 | 0.63 | -0.18 | -0.10 | 1.71 | 1.93 | 2.40 | 0.30 | 0.09 | 0.09 | 2.391 | 0.421 | 31.98 | 18.1 |
| 7.6 | 5.50 | 5.60 | 5.37 | 0.58 | -0.23 | -0.18 | 1.94 | 2.20 | 2.49 | 0.52 | 0.03 | 0.04 | 2.388 | 0.463 | 35.67 | 18.3 |
| 7.7 | 5.46 | 5.53 | 5.35 | 0.35 | -0.21 | -0.16 | 2.14 | 2.49 | 2.48 | 0.65 | -0.07 | -0.08 | 2.386 | 0.496 | 38.74 | 18.5 |
| 7.8 | 5.39 | 5.35 | 5.47 | 0.12 | -0.11 | -0.09 | 2.24 | 2.60 | 2.55 | 0.52 | -0.04 | -0.10 | 2.381 | 0.518 | 40.95 | 18.6 |
| 7.9 | 5.44 | 5.35 | 5.46 | 0.14 | -0.15 | -0.02 | 2.43 | 2.61 | 2.79 | 0.31 | 0.02 | -0.12 | 2.391 | 0.545 | 43.68 | 18.9 |
| 8.0 | 5.29 | 5.49 | 5.45 | 0.32 | -0.21 | 0.01 | 2.62 | 2.81 | 2.89 | 0.25 | 0.00 | -0.01 | 2.397 | 0.579 | 46.91 | 19.2 |
| 8.1 | 5.25 | 5.33 | 5.46 | 0.45 | -0.26 | -0.10 | 2.66 | 3.09 | 3.03 | 0.37 | -0.03 | -0.04 | 2.392 | 0.612 | 50.27 | 19.4 |
| 8.2 | 5.20 | 5.30 | 5.60 | 0.47 | -0.28 | -0.01 | 2.83 | 3.18 | 3.23 | 0.56 | -0.15 | -0.13 | 2.403 | 0.641 | 53.26 | 19.8 |
| 8.3 | 5.06 | 5.13 | 5.51 | 0.34 | -0.20 | 0.03 | 2.84 | 3.49 | 3.70 | 0.73 | -0.18 | -0.03 | 2.392 | 0.699 | 58.78 | 20.2 |
| 8.4 | 5.20 | 4.84 | 5.16 | 0.16 | -0.21 | -0.05 | 2.84 | 3.47 | 3.87 | 0.75 | -0.22 | -0.03 | 2.363 | 0.718 | 61.11 | 20.1 |
| 8.5 | 5.22 | 4.81 | 4.98 | 0.06 | -0.17 | -0.07 | 3.15 | 3.39 | 3.89 | 0.67 | -0.28 | -0.10 | 2.356 | 0.738 | 63.61 | 20.2 |
| 8.6 | 5.02 | 4.85 | 4.89 | 0.07 | -0.05 | 0.02 | 3.28 | 3.42 | 3.89 | 0.63 | -0.36 | -0.21 | 2.343 | 0.753 | 65.67 | 20.2 |
| 8.7 | 4.93 | 4.88 | 4.86 | 0.07 | 0.12 | 0.17 | 3.27 | 3.56 | 3.99 | 0.66 | -0.23 | -0.12 | 2.341 | 0.770 | 67.88 | 20.4 |
| 8.8 | 5.00 | 4.78 | 4.71 | 0.00 | 0.00 | 0.14 | 3.23 | 3.64 | 3.98 | 0.67 | -0.04 | 0.07 | 2.331 | 0.776 | 69.26 | 20.4 |
| 8.9 | 5.20 | 4.85 | 4.88 | 0.03 | -0.18 | -0.06 | 3.42 | 3.63 | 3.91 | 0.65 | -0.15 | 0.09 | 2.361 | 0.773 | 69.77 | 20.6 |
| 9.0 | 5.23 | 5.00 | 5.15 | 0.04 | -0.14 | -0.17 | 3.67 | 3.84 | 4.23 | 0.71 | -0.33 | -0.07 | 2.406 | 0.814 | 74.21 | 21.5 |
| 9.1 | 5.24 | 4.95 | 5.09 | 0.04 | 0.01 | -0.09 | 4.03 | 4.15 | 4.74 | 0.82 | -0.34 | -0.30 | 2.425 | 0.888 | 81.86 | 22.5 |
| 9.2 | 5.13 | 4.89 | 4.78 | -0.09 | -0.05 | 0.16 | 4.34 | 4.29 | 5.14 | 0.94 | -0.35 | -0.34 | 2.416 | 0.950 | 88.55 | 23.2 |
| 9.3 | 4.91 | 5.03 | 4.47 | -0.20 | 0.09 | 0.38 | 4.77 | 4.64 | 5.28 | 1.00 | -0.52 | -0.20 | 2.415 | 1.014 | 95.58 | 24.0 |
| 9.4 | 4.40 | 4.77 | 4.24 | -0.36 | 0.30 | 0.32 | 4.98 | 5.24 | 5.52 | 1.04 | -0.49 | 0.08 | 2.384 | 1.100 | 104.84 | 24.8 |
| 9.5 | 4.03 | 4.29 | 3.84 | -0.55 | 0.49 | 0.19 | 4.87 | 5.56 | 5.68 | 1.17 | -0.39 | 0.00 | 2.322 | 1.157 | 111.36 | 25.2 |
| 9.6 | 3.99 | 3.67 | 3.58 | -1.02 | 0.60 | 0.35 | 4.73 | 5.71 | 5.77 | 1.08 | -0.13 | 0.07 | 2.272 | 1.189 | 115.72 | 25.6 |
| 9.7 | 3.93 | 3.25 | 3.09 | -1.19 | 0.45 | 0.20 | 5.02 | 5.46 | 5.91 | 0.67 | 0.08 | 0.25 | 2.221 | 1.229 | 120.84 | 25.9 |
| 9.8 | 3.53 | 3.00 | 2.66 | -1.16 | 0.37 | 0.12 | 5.05 | 5.42 | 5.71 | 0.39 | 0.05 | 0.18 | 2.153 | 1.253 | 124.49 | 25.8 |
| 9.9 | 3.41 | 2.72 | 2.38 | -1.10 | 0.40 | 0.10 | 4.96 | 5.19 | 5.51 | 0.23 | 0.13 | 0.20 | 2.095 | 1.245 | 124.96 | 25.3 |
| 10.0 | 3.28 | 2.67 | 2.30 | -1.06 | 0.34 | 0.08 | 5.00 | 5.08 | 5.31 | 0.04 | 0.25 | 0.17 | 2.070 | 1.239 | 125.57 | 24.9 |
| 10.1 | 3.17 | 2.54 | 2.12 | -0.95 | 0.20 | 0.07 | 5.04 | 5.03 | 5.36 | -0.07 | 0.35 | 0.20 | 2.047 | 1.256 | 128.61 | 25.0 |
| 10.2 | 2.98 | 2.39 | 1.75 | -0.86 | -0.02 | 0.04 | 5.17 | 5.06 | 5.19 | -0.14 | 0.31 | 0.20 | 2.004 | 1.282 | 132.54 | 25.2 |
| 10.3 | 2.72 | 2.08 | 1.63 | -0.79 | -0.11 | 0.02 | 5.18 | 4.93 | 4.80 | -0.19 | 0.09 | 0.22 | 1.944 | 1.279 | 133.47 | 24.8 |
| 10.4 | 2.46 | 1.94 | 1.70 | -0.70 | 0.02 | -0.04 | 5.19 | 4.65 | 4.56 | -0.25 | -0.02 | 0.19 | 1.904 | 1.261 | 132.94 | 24.2 |
| 10.5 | 2.14 | 2.01 | 1.86 | -0.66 | 0.05 | 0.02 | 5.06 | 4.40 | 4.48 | -0.19 | 0.01 | 0.16 | 1.879 | 1.237 | 131.62 | 23.6 |
| 10.6 | 1.99 | 2.11 | 1.81 | -0.72 | 0.07 | -0.01 | 4.79 | 4.34 | 4.54 | -0.28 | -0.08 | 0.28 | 1.862 | 1.224 | 131.48 | 23.3 |
| 10.7 | 2.03 | 2.16 | 1.76 | -0.61 | 0.23 | -0.17 | 4.67 | 4.34 | 4.44 | -0.36 | -0.06 | 0.26 | 1.855 | 1.207 | 130.93 | 22.9 |
| 10.8 | 1.92 | 2.19 | 1.82 | -0.61 | 0.25 | -0.17 | 4.71 | 4.36 | 4.41 | -0.38 | 0.07 | 0.13 | 1.855 | 1.211 | 132.52 | 23.0 |
| 10.9 | 1.74 | 2.16 | 1.76 | -0.55 | 0.23 | -0.15 | 4.47 | 4.36 | 4.48 | -0.50 | 0.11 | 0.15 | 1.832 | 1.211 | 133.83 | 22.9 |
| 11.0 | 1.85 | 2.25 | 1.69 | -0.40 | 0.24 | -0.19 | 4.33 | 4.36 | 4.38 | -0.57 | 0.17 | 0.10 | 1.830 | 1.191 | 132.73 | 22.4 |
| 11.1 | 1.89 | 2.31 | 1.79 | -0.26 | 0.18 | -0.17 | 4.29 | 4.52 | 4.38 | -0.52 | 0.25 | 0.08 | 1.847 | 1.190 | 133.92 | 22.4 |
| 11.2 | 1.95 | 2.24 | 1.75 | -0.21 | 0.11 | -0.20 | 4.30 | 4.75 | 4.49 | -0.44 | 0.24 | 0.06 | 1.858 | 1.214 | 137.84 | 22.9 |
| 11.3 | 1.97 | 2.02 | 1.67 | -0.22 | 0.12 | -0.20 | 4.33 | 4.85 | 4.56 | -0.41 | 0.26 | 0.03 | 1.850 | 1.238 | 141.82 | 23.3 |
| 11.4 | 2.04 | 1.90 | 1.54 | -0.18 | 0.04 | -0.23 | 4.42 | 4.91 | 4.61 | -0.44 | 0.33 | -0.01 | 1.847 | 1.258 | 145.34 | 23.7 |
| 11.5 | 1.95 | 1.69 | 1.43 | -0.12 | -0.09 | -0.19 | 4.63 | 5.01 | 4.58 | -0.42 | 0.28 | -0.09 | 1.833 | 1.293 | 150.74 | 24.4 |
| 11.6 | 1.80 | 1.46 | 1.40 | -0.09 | -0.12 | -0.15 | 4.68 | 4.98 | 4.56 | -0.41 | 0.18 | -0.11 | 1.808 | 1.310 | 154.05 | 24.7 |
| 11.7 | 1.67 | 1.25 | 1.32 | 0.00 | -0.13 | -0.11 | 4.81 | 4.93 | 4.66 | -0.38 | 0.09 | -0.18 | 1.791 | 1.339 | 158.83 | 25.2 |
| 11.8 | 1.45 | 1.15 | 1.13 | -0.01 | -0.01 | 0.03 | 4.81 | 4.75 | 4.66 | -0.27 | -0.02 | -0.16 | 1.753 | 1.353 | 161.82 | 25.5 |
| 11.9 | 1.29 | 1.14 | 1.04 | -0.05 | 0.16 | 0.05 | 4.81 | 4.78 | 4.62 | -0.29 | 0.09 | -0.07 | 1.737 | 1.364 | 164.47 | 25.7 |
| 12.0 | 1.11 | 0.92 | 0.87 | -0.02 | 0.08 | 0.05 | 4.76 | 4.78 | 4.63 | -0.28 | 0.25 | -0.02 | 1.702 | 1.388 | 168.85 | 26.2 |
| 12.1 | 0.95 | 0.80 | 0.74 | 0.00 | 0.00 | 0.02 | 4.73 | 4.59 | 4.45 | -0.26 | 0.23 | 0.01 | 1.658 | 1.385 | 169.82 | 26.1 |
| 12.2 | 0.79 | 0.88 | 0.80 | -0.01 | -0.04 | 0.02 | 4.55 | 4.49 | 4.37 | -0.22 | 0.25 | 0.01 | 1.639 | 1.364 | 168.70 | 25.7 |
| 12.3 | 0.85 | 0.92 | 0.81 | -0.07 | -0.09 | 0.01 | 4.47 | 4.56 | 4.43 | -0.22 | 0.20 | 0.05 | 1.647 | 1.363 | 169.89 | 25.7 |
| 12.4 | 0.76 | 0.85 | 0.71 | -0.08 | -0.06 | -0.08 | 4.53 | 4.73 | 4.50 | -0.29 | 0.20 | 0.06 | 1.647 | 1.392 | 174.98 | 26.3 |
| 12.5 | 0.68 | 0.55 | 0.60 | -0.06 | -0.13 | -0.08 | 4.48 | 4.81 | 4.51 | -0.36 | 0.24 | -0.07 | 1.620 | 1.420 | 179.95 | 27.0 |
| 12.6 | 0.59 | 0.36 | 0.48 | 0.04 | -0.19 | 0.03 | 4.54 | 4.69 | 4.54 | -0.43 | 0.17 | -0.06 | 1.595 | 1.439 | 183.71 | 27.5 |
| 12.7 | 0.37 | 0.20 | 0.33 | 0.19 | -0.16 | 0.03 | 4.53 | 4.63 | 4.53 | -0.43 | 0.10 | 0.03 | 1.561 | 1.462 | 188.19 | 28.1 |
| 13.0 | 0.04 | -0.21 | -0.21 | 0.28 | -0.17 | -0.09 | 4.19 | 4.43 | 4.41 | -0.11 | 0.07 | 0.10 | 1.453 | 1.495 | 196.98 | 29.6 |
| 13.5 | -0.23 | -0.43 | -0.52 | 0.06 | -0.23 | 0.01 | 3.82 | 3.73 | 3.71 | 0.06 | -0.06 | 0.00 | 1.300 | 1.444 | 197.51 | 29.6 |
| 14.0 | -0.42 | -0.51 | -0.68 | -0.12 | -0.07 | -0.03 | 3.44 | 3.53 | 3.23 | 0.07 | 0.00 | -0.02 | 1.206 | 1.411 | 200.17 | 29.7 |
| 14.5 | -0.64 | -1.06 | -0.77 | 0.04 | -0.05 | -0.02 | 3.21 | 3.19 | 3.12 | -0.13 | -0.10 | 0.04 | 1.109 | 1.432 | 210.42 | 31.8 |
| 15.0 | -0.93 | -1.17 | -1.06 | 0.10 | 0.06 | -0.03 | 2.76 | 2.80 | 2.82 | -0.07 | -0.02 | -0.01 | 0.983 | 1.422 | 216.16 | 33.9 |
| 15.5 | -1.11 | -1.16 | -1.13 | 0.03 | -0.06 | -0.02 | 2.21 | 2.11 | 2.12 | -0.01 | 0.09 | -0.07 | 0.804 | 1.334 | 209.61 | 36.1 |
| 16.0 | -0.86 | -0.91 | -1.01 | -0.04 | -0.06 | 0.01 | 1.83 | 1.96 | 1.94 | -0.01 | -0.07 | -0.02 | 0.774 | 1.235 | 200.21 | 33.7 |
| 16.5 | -0.86 | -1.05 | -0.89 | -0.07 | -0.03 | 0.05 | 1.74 | 1.58 | 1.55 | -0.05 | -0.07 | 0.01 | 0.687 | 1.184 | 198.06 | 35.5 |
| 17.0 | -0.67 | -0.75 | -0.80 | 0.02 | 0.02 | 0.01 | 1.48 | 1.34 | 1.35 | -0.10 | 0.04 | -0.03 | 0.646 | 1.075 | 185.26 | 33.3 |
| 17.5 | -0.63 | -0.65 | -0.70 | 0.00 | -0.07 | 0.01 | 1.36 | 1.25 | 1.22 | -0.04 | 0.02 | 0.01 | 0.624 | 1.025 | 181.72 | 32.3 |
| 18.0 | -0.61 | -0.55 | -0.58 | 0.04 | -0.03 | 0.03 | 1.12 | 1.11 | 1.01 | -0.01 | -0.03 | 0.04 | 0.568 | 0.950 | 173.36 | 32.5 |
| 18.5 | -0.46 | -0.53 | -0.46 | 0.00 | 0.01 | 0.00 | 1.00 | 0.95 | 1.00 | 0.00 | -0.02 | 0.01 | 0.554 | 0.888 | 166.51 | 30.9 |
| 19.0 | -0.29 | -0.38 | -0.40 | 0.01 | -0.01 | 0.00 | 0.91 | 0.87 | 0.87 | 0.02 | -0.01 | 0.02 | 0.547 | 0.809 | 155.76 | 28.3 |
| 19.5 | -0.27 | -0.29 | -0.32 | -0.01 | -0.02 | -0.02 | 0.89 | 0.85 | 0.81 | -0.01 | -0.04 | -0.03 | 0.550 | 0.773 | 152.71 | 26.8 |
| 20.0 | -0.21 | -0.25 | -0.28 | -0.02 | -0.03 | -0.01 | 0.89 | 0.79 | 0.75 | -0.05 | -0.01 | 0.00 | 0.548 | 0.740 | 150.02 | 25.8 |
| 20.5 | -0.24 | -0.23 | -0.25 | -0.02 | 0.00 | -0.04 | 0.84 | 0.74 | 0.71 | -0.05 | -0.02 | -0.02 | 0.530 | 0.721 | 149.88 | 26.1 |
| 21.0 | -0.25 | -0.21 | -0.18 | 0.07 | -0.01 | 0.00 | 0.73 | 0.66 | 0.62 | -0.06 | -0.01 | -0.02 | 0.495 | 0.677 | 144.20 | 26.4 |
| 21.5 | -0.21 | -0.17 | -0.16 | 0.07 | -0.03 | 0.01 | 0.64 | 0.60 | 0.60 | 0.01 | -0.01 | 0.00 | 0.479 | 0.641 | 139.61 | 26.3 |
| 22.0 | -0.13 | -0.13 | -0.13 | 0.02 | -0.01 | -0.01 | 0.52 | 0.55 | 0.52 | 0.04 | -0.02 | -0.01 | 0.456 | 0.582 | 129.82 | 26.0 |
| 22.5 | -0.08 | -0.08 | -0.10 | 0.00 | 0.00 | 0.01 | 0.52 | 0.52 | 0.49 | 0.01 | -0.01 | -0.01 | 0.465 | 0.549 | 125.15 | 24.0 |
| 23.0 | -0.06 | -0.06 | -0.05 | 0.00 | 0.00 | 0.00 | 0.49 | 0.46 | 0.43 | 0.02 | -0.02 | 0.00 | 0.452 | 0.512 | 119.29 | 23.8 |
| 23.5 | -0.03 | -0.05 | -0.04 | -0.02 | 0.00 | 0.01 | 0.43 | 0.39 | 0.40 | 0.01 | 0.00 | -0.02 | 0.429 | 0.475 | 113.05 | 24.3 |
| 24.0 | 0.02 | 0.00 | 0.01 | -0.02 | 0.00 | 0.01 | 0.38 | 0.34 | 0.34 | -0.02 | -0.02 | 0.00 | 0.424 | 0.413 | 100.57 | 23.0 |

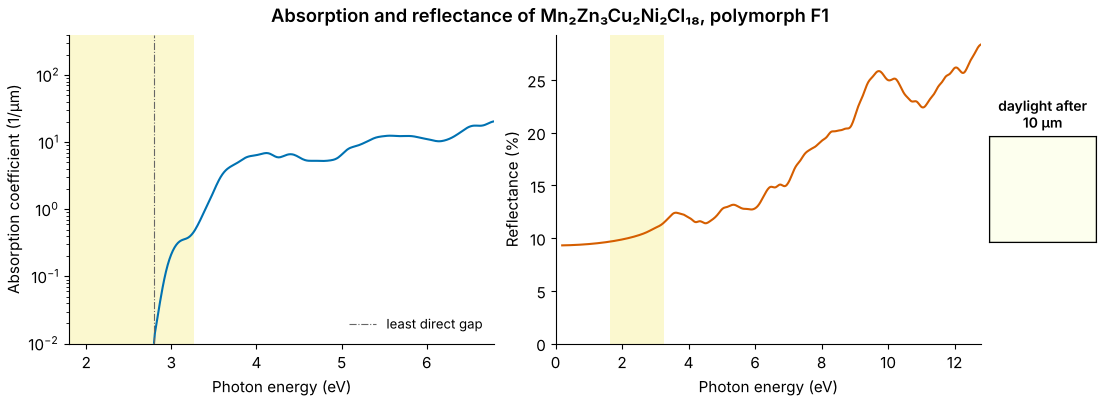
Ordering F1-589 (P1). The absorption coefficient of the mean permittivity (left), and the reflectance face on as a mean over polarisations, smoothed by 0.05 eV (middle), moved up by 0.98 eV to HSE06's gap. Yellow marks the visible range. The square is the colour of daylight after 10 µm of the crystal, with no loss to reflection.

Daylight that has passed 10 µm of the crystal has the CIELAB coordinates L* 100, a* -5, b* 9, which is pale yellow-green. With no shift it has L* 38, a* 48, b* 65, which is dark orange. Daylight and the eye are the CIE's standards, D65 and the observer of 1931.

These are the most prominent peaks of the mean ε₂ between bands below 13 eV, after smoothing by 0.1 eV. The shares are those of the transitions within 0.25 eV of each, by the shells on which they start and end.

| Energy (eV) | ε₂ | Largest shares |
| --- | --- | --- |
| 4.04 | 0.64 | Cl p → Cu d 49%, Ni d → Cu d 20% and Cl p → Cl p 12% |
| 5.54 | 0.91 | Cl p → Ni d 38%, Ni d → Ni d 14% and Cl p → Cu d 12% |
| 9.68 | 5.41 | Cl p → Cl p 12%, Cl p → Zn p 10% and Cl p → Cl s 9% |

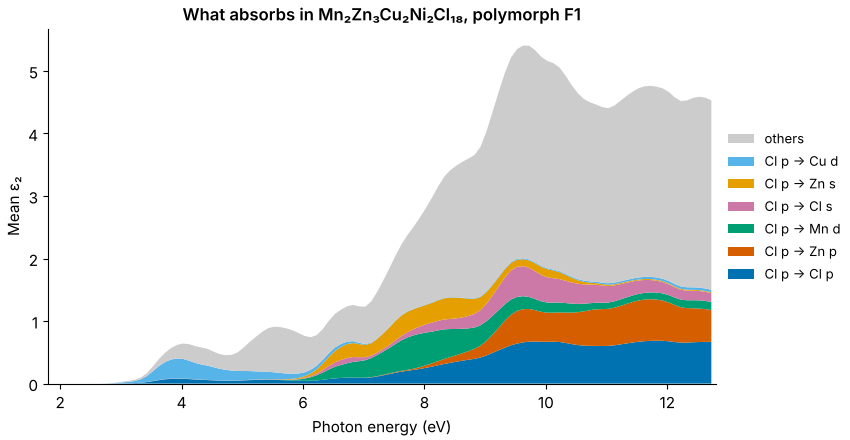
Ordering F1-589 (P1). The mean ε₂, moved up by 0.98 eV to HSE06's gap, smoothed by 0.1 eV and split by the shells on which its transitions start and end. The shares are those at the coarser mesh's points, by the states' weights in the atoms' spheres.

#### Energy loss and films

A fast electron loses energy in proportion to −Im(1/ε), which peaks at a plasmon, where ε₁ passes through zero. A peak at which ε₁ stays far from zero comes from transitions between bands, and the main plasmon can lie above the range shown. Local fields, which are left out, move such peaks, and transitions above 30 eV count here only by their static part. The curve is highest near the end of its range, and isn't reliable there, since local fields can damp such a rise strongly and the calculated bands are running out.

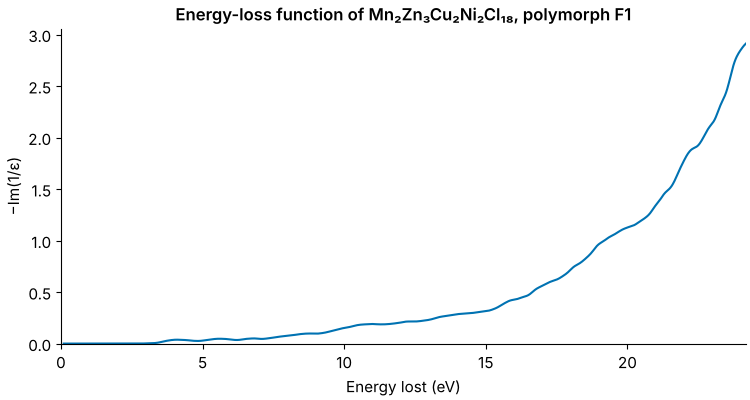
Ordering F1-589 (P1). The loss function of the mean permittivity, as fast electrons would see it at small angles, moved up by 0.98 eV to HSE06's gap, smoothed by 0.1 eV.

A free-standing film of thickness d passes the share |(1 − r²) e^(iδ) / (1 − r² e^(2iδ))|² of the light, with r = (√ε − 1)/(√ε + 1) and δ = 2π √ε d/λ. The table gives it in %, for the mean permittivity.

| Wavelength (nm) | 50 nm | 200 nm | 1000 nm |
| --- | --- | --- | --- |
| 193 | 36.6 | 3.7 | 0.0 |
| 248 | 62.6 | 19.6 | 0.1 |
| 355 | 58.7 | 48.4 | 12.5 |
| 405 | 63.3 | 92.5 | 65.4 |
| 486 | 68.2 | 68.4 | 99.9 |
| 589 | 73.6 | 75.3 | 67.2 |
| 656 | 76.7 | 89.3 | 88.9 |
| 1064 | 88.5 | 77.6 | 68.9 |
| 1550 | 94.0 | 68.6 | 69.6 |
| 2500 | 97.6 | 77.0 | 68.7 |

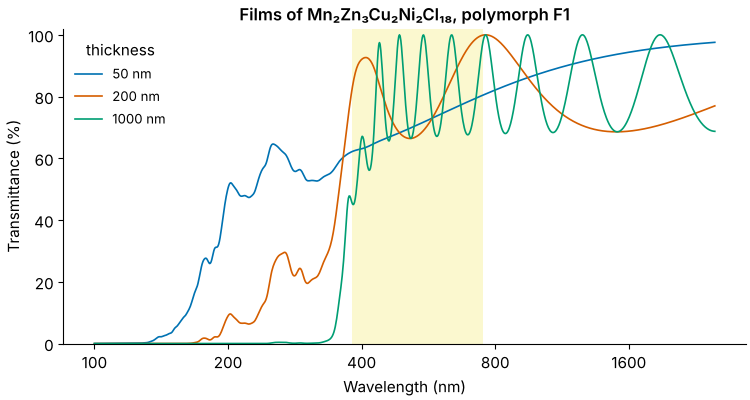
Ordering F1-589 (P1). The transmittance of free-standing films of fine grains, with their interference fringes, moved up by 0.98 eV to HSE06's gap. Yellow marks the visible range.

#### Refractive index

Under the gap the principal indices are the roots of the tensor's eigenvalues, and the birefringence is the greatest less the least. The lattice's part, which lowers the index in the infrared, is left out.

| Wavelength (nm) | Least | Middle | Greatest | Mean | Birefringence |
| --- | --- | --- | --- | --- | --- |
| 486 | 1.876 | 1.956 | 2.008 | 1.947 | 0.132 |
| 589 | 1.859 | 1.929 | 1.975 | 1.921 | 0.116 |
| 656 | 1.852 | 1.920 | 1.963 | 1.912 | 0.111 |
| 1064 | 1.836 | 1.898 | 1.936 | 1.890 | 0.101 |
| 1550 | 1.831 | 1.891 | 1.929 | 1.884 | 0.098 |
| 2500 | 1.828 | 1.888 | 1.925 | 1.880 | 0.096 |
| 5000 | 1.827 | 1.886 | 1.923 | 1.879 | 0.096 |

The Abbe number is (n₅₈₉ − 1)/(n₄₈₆ − n₆₅₆) = 0.9209/0.03524 = 26. Infrared phonons and excitons, which are missing, would both lower it.

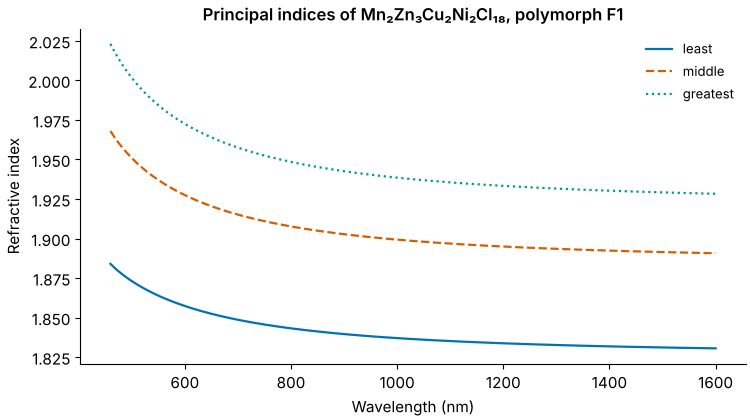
Ordering F1-589 (P1). The three principal refractive indices where the crystal doesn't absorb by direct transitions, moved up by 0.98 eV to HSE06's gap. The lattice's part is left out.

Up to 2.10 eV the mean permittivity fits Sellmeier's form n² = 2.4981 + 1.0304 λ²/(λ² − 0.04748), with λ in µm, and misses by 6.0e-05 as a root mean square. From it come the group index, n − λ dn/dλ, and the dispersion of the group velocity, λ³/(2πc²) d²n/dλ². The lattice's part, which turns the dispersion negative in the infrared, is left out.

| Wavelength (nm) | Index | Group index | Dispersion (fs²/mm) |
| --- | --- | --- | --- |
| 656 | 1.912 | 1.987 | 302 |
| 1064 | 1.890 | 1.915 | 148 |
| 1550 | 1.884 | 1.895 | 95 |
| 2500 | 1.881 | 1.885 | 57 |

#### As a solar absorber

A film of thickness d with a mirror behind it absorbs the share 1 − exp(−2αd) of each energy in the standard spectrum AM1.5G (ASTM G173, 1000 W/m²), which gives its short-circuit current J. Its dark current is taken as the emission of a perfect absorber with its gap of 2.1012 eV, without spin–orbit coupling, at 300 K: J₀ = 2πq (kT)³ (x² + 2x + 2) exp(−x)/(h³c²) = 9.31e-30 mA/cm², with q the electron's charge and x the gap over kT. So a weak edge lowers the current, and isn't allowed to raise the open-circuit voltage, V = kT ln(J/J₀ + 1)/q. The efficiency is the greatest power on the diode's curve, J × V × the fill factor, over the sunlight's. All the sunlight above the gap would give 12.5 mA/cm² and 20.7%, which is Shockley and Queisser's limit. Defects, reflection and transport are left out.

| Thickness (nm) | J (mA/cm²) | Share of the light above the gap (%) | V (V) | Fill factor | Efficiency (%) |
| --- | --- | --- | --- | --- | --- |
| 50 | 0.22 | 2 | 1.689 | 0.922 | 0.3 |
| 100 | 0.39 | 3 | 1.704 | 0.922 | 0.6 |
| 200 | 0.64 | 5 | 1.716 | 0.923 | 1.0 |
| 500 | 1.05 | 8 | 1.729 | 0.923 | 1.7 |
| 1000 | 1.45 | 12 | 1.738 | 0.923 | 2.3 |
| 2000 | 1.90 | 15 | 1.745 | 0.924 | 3.1 |
| 5000 | 2.42 | 19 | 1.751 | 0.924 | 3.9 |

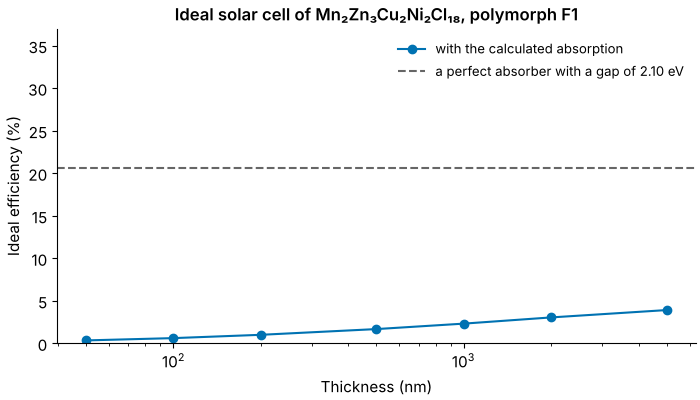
Ordering F1-589 (P1). An ideal solar cell's efficiency against the film's thickness, with two passes of the light and a perfect absorber's dark current.

#### Error bars

Each value was found again from the coarser mesh's spectrum, and with the gap raised by its own error bar. Its error bar is the root of the sum of the two changes' squares. That covers the sampling of the Brillouin zone alone, and not along a₃, where both meshes have the same count. The last column has each value with r²SCAN+rVV10+U's own gap. Neither covers excitons, local fields or the lattice's motion.

|  | Finer mesh | Coarser mesh | Gap raised by its error bar | ± | With no shift |
| --- | --- | --- | --- | --- | --- |
| Mean electronic permittivity after the shift | 3.528 | 3.540 | 3.528 | 0.011 | 3.819 |
| Least principal permittivity | 3.336 | 3.348 | 3.336 | 0.012 | 3.580 |
| Greatest principal permittivity | 3.694 | 3.702 | 3.694 | 0.008 | 4.026 |
| Mean index at 589 nm | 1.9209 | 1.9242 | 1.9208 | 0.0033 | – |
| Birefringence at 589 nm without local fields | 0.1161 | 0.1148 | 0.1161 | 0.0013 | – |
| Abbe number | 26.1 | 26.1 | 26.1 | 0.0 | – |
| Energy at which absorption first reaches 1 per µm (eV) | 3.399 | 3.413 | 3.400 | 0.014 | 2.481 |
| Absorption 0.5 eV above the least direct gap (1/µm) | 0.54 | 0.56 | 0.54 | 0.02 | 0.37 |
| Absorption 1 eV above the least direct gap (1/µm) | 5.13 | 5.54 | 5.13 | 0.40 | 3.75 |
| Ideal solar efficiency of a 500 nm film (%) | 1.68 | 1.52 | 1.68 | 0.16 | 6.07 |
| Ideal solar efficiency of a 2 µm film (%) | 3.05 | 2.75 | 3.05 | 0.30 | 9.27 |
| Solar limit of a perfect absorber with the same gap (%) | 20.66 | 20.66 | 20.65 | 0.01 | 33.42 |
| Reflectance at 589 nm (%) | 9.94 | 9.99 | 9.94 | 0.05 | 11.69 |

The error bar of HSE06's gaps is the 0.0007 eV between its two meshes, and covers the mesh alone.

### Ordering F1-1054 (P1)

#### Set-up

The cell has 54 atoms, and these vectors in Å, which fix the axes x, y and z and all fractional coordinates: a₁ = (6.8713, -0.0045, 0.0042); a₂ = (-1.0879, 9.0422, -0.0039); a₃ = (-0.5779, -0.2787, 18.2441). The ground state is that of r²SCAN+rVV10 in VASP, at 600 eV on a 3×2×1 mesh, with 532 valence electrons. A Hubbard U − J of 1.7 eV on the d shell of Mn, 2.3 eV on the d shell of Ni and 3.3 eV on the d shell of Cu is added, as calculated in VASP for this composition (for Mn chosen within the range tried to match half of HSE06's gap; for Ni and Cu chosen within the range tried to match HSE06's moment), and the structure is kept as it was relaxed, without a U and with the relaxation's own spins. The spins are collinear, with opposed sublattices, as in the relaxation, which need not be the lowest order.

```
       N       E                     dE             d eps       ncg     rms          rms(c)
DAV:   1     0.132892078335E+05    0.13289E+05   -0.22165E+05  7320   0.322E+03
DAV:   2     0.386802339658E+04   -0.94212E+04   -0.86623E+04  7245   0.129E+03
DAV:   3     0.524802323102E+03   -0.33432E+04   -0.31306E+04  9045   0.767E+02
DAV:   4    -0.348209326967E+03   -0.87301E+03   -0.77688E+03 10515   0.507E+02
DAV:   5    -0.545605052024E+03   -0.19740E+03   -0.18439E+03 10470   0.309E+02
DAV:   6    -0.601415540599E+03   -0.55810E+02   -0.54615E+02 10560   0.178E+02    0.605E+01
DAV:   7    -0.470186385636E+03    0.13123E+03   -0.48458E+02 10020   0.253E+02    0.674E+01
DAV:   8    -0.459798885103E+03    0.10388E+02   -0.10012E+02 10020   0.187E+02    0.208E+01
DAV:   9    -0.466536435665E+03   -0.67376E+01   -0.30711E+01 10545   0.589E+01    0.150E+01
DAV:  10    -0.468383259123E+03   -0.18468E+01   -0.13080E+01 10500   0.579E+01    0.839E+00
DAV:  11    -0.469131521182E+03   -0.74826E+00   -0.97305E+00 10440   0.334E+01    0.510E+00
DAV:  12    -0.469671409127E+03   -0.53989E+00   -0.33224E+00  9840   0.272E+01    0.298E+00
DAV:  13    -0.469823604428E+03   -0.15220E+00   -0.85700E-01 10485   0.882E+00    0.191E+00
DAV:  14    -0.469816058811E+03    0.75456E-02   -0.24763E-01 10395   0.528E+00    0.990E-01
DAV:  15    -0.469821773891E+03   -0.57151E-02   -0.10760E-01 10530   0.264E+00    0.595E-01
DAV:  16    -0.469822032076E+03   -0.25819E-03   -0.33685E-02  9975   0.315E+00    0.328E-01
DAV:  17    -0.469821572911E+03    0.45917E-03   -0.12672E-02 10425   0.139E+00    0.189E-01
DAV:  18    -0.469821596520E+03   -0.23608E-04   -0.50993E-03 10140   0.929E-01    0.130E-01
DAV:  19    -0.469821534839E+03    0.61681E-04   -0.21428E-03 10155   0.401E-01    0.850E-02
DAV:  20    -0.469821322632E+03    0.21221E-03   -0.87021E-04  8760   0.483E-01    0.467E-02
DAV:  21    -0.469821316184E+03    0.64478E-05   -0.51201E-04  8415   0.265E-01    0.330E-02
DAV:  22    -0.469821387626E+03   -0.71442E-04   -0.19335E-04  6480   0.274E-01    0.190E-02
DAV:  23    -0.469821425744E+03   -0.38119E-04   -0.66633E-05  4740   0.194E-01    0.158E-02
DAV:  24    -0.469821473029E+03   -0.47285E-04   -0.13982E-04  5835   0.134E-01    0.162E-02
DAV:  25    -0.469821472089E+03    0.94030E-06   -0.15470E-04  7050   0.107E-01
   1 F= -.46982147E+03 E0= -.46982147E+03  d E =-.591634E-61  mag=    29.9990
```

Its density was then held while many empty bands were found on other meshes. ε₂ is the sum of the squared dipoles of all the vertical transitions at each energy, broadened by Gaussians of 0.1 eV, since tetrahedra need too much memory in so large a cell. This treats electrons and holes as independent, so it has no excitons, no local fields and no transitions that need a phonon. These are the optical run's main settings.

```
ENCUT = 600
NBANDS = 596
ISMEAR = 0
SIGMA = 0.1
ISPIN = 2
LDAU = True
LDAUL = -1 2 2 2 -1
LDAUU = 0.0 1.7 2.3 3.3 0.0
METAGGA = R2SCAN
LUSE_VDW = True
BPARAM = 11.95
CPARAM = 0.0093
ICHARG = 11
LOPTICS = True
OMEGAMAX = 120
NEDOS = 12001
CSHIFT = 1e-06
```

#### Convergence

On the 2×1×1 mesh VASP's real part begins with the static tensor:

```
  frequency dependent      REAL DIELECTRIC FUNCTION (independent particle, no local field effects) density-density
     E(ev)        X           Y           Z
    0.000000    3.600577    3.892263    3.986443
```

On the 3×2×1 mesh VASP's real part begins with the static tensor:

```
  frequency dependent      REAL DIELECTRIC FUNCTION (independent particle, no local field effects) density-density
     E(ev)        X           Y           Z
    0.000000    3.588506    3.873063    3.982494
```

| Mesh | Distinct points | Bands | Complete to (eV) | Least direct gap (eV) | ε₁(0) along x | Along y | Along z | Mean |
| --- | --- | --- | --- | --- | --- | --- | --- | --- |
| 2×1×1 | 2 | 600 | 23.58 | 1.328 | 3.600 | 3.892 | 3.986 | 3.826 |
| 3×2×1 | 4 | 600 | 23.14 | 1.314 | 3.588 | 3.873 | 3.982 | 3.814 |

A run is complete up to its top band's lowest level, measured from the valence top. VASP rounds the number of bands up to suit its processors, so two meshes can have unlike numbers. The finer mesh is the one used from here on. As a check, the static limit was also summed directly from the dipoles at the mesh's points, as ε = 1 + (8π e²/V) Σ w r²/ΔE, where r² is the squared dipole as a mean over x, y and z, with e² = 14.400 eV Å, V = 1133.47 Å³ and w each point's weight with its spins. That gives 3.814, against 3.815 from VASP. Up to 21 eV, where both runs are complete, this sum is 3.770 on the coarser mesh and 3.758 on the finer. The table shows how this sum and the oscillator strengths build up with the transitions' energy.

| Up to (eV) | ε₁(0) so far | Electrons' worth of strength |
| --- | --- | --- |
| 2 | 1.007 | 0.01 |
| 3 | 1.075 | 0.41 |
| 4 | 1.175 | 1.42 |
| 5 | 1.296 | 3.41 |
| 6 | 1.401 | 6.11 |
| 7 | 1.588 | 12.72 |
| 8 | 1.871 | 25.86 |
| 9 | 2.245 | 48.13 |
| 10 | 2.563 | 71.69 |
| 12 | 3.094 | 124.21 |
| 14 | 3.436 | 171.23 |
| 16 | 3.601 | 201.28 |
| 18 | 3.685 | 221.05 |
| 20 | 3.739 | 237.03 |
| 22 | 3.773 | 249.10 |
| 24 | 3.793 | 257.61 |
| 26 | 3.803 | 262.91 |
| 28 | 3.807 | 265.43 |
| 30 | 3.808 | 265.85 |
| all | 3.814 | 282.09 |

A complete set of bands would give about the cell's 532 electrons, so 250 are missing, all in transitions above 23.14 eV. One electron's strength at the energy ΔE adds (4π e² ħ²/mV)/ΔE² = 1.22 eV²/ΔE² to the static permittivity. So the permittivity here is too low, by at most 250 × 1.22/23.14² = 0.57, and by less as far as those transitions lie higher.

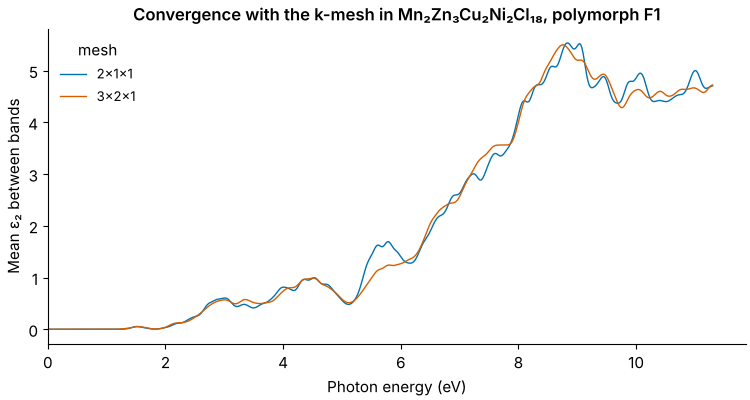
Ordering F1-1054 (P1). The mean ε₂ of transitions between bands on each k-mesh, as calculated, with no shift and no further smoothing.

#### The gap

The band edges were sought on the finer mesh and in a further run at the held density, at Γ and at the points where the band edges lay without a U. These are VASP's levels in eV round the gap, where the edges and the least direct gap lie.

```
 spin component 1
 k-point     2 :       0.5000    0.0000    0.5000
  band No.  band energies     occupation
    280       2.1705      1.00000
    281       2.3178      1.00000
    282       3.6292      0.00000
    283       6.9481      0.00000
 spin component 2
 k-point     3 :       0.5000    0.3333    0.5000
  band No.  band energies     occupation
    250       1.4237      1.00000
    251       1.6595      1.00000
    252       3.5791      0.00000
    253       3.7093      0.00000
```

So r²SCAN+rVV10+U has the valence top at (0.5, 0, 0.5), spin 1 and the conduction bottom at (0.5, 0.333, 0.5), spin 2, and its gap is 3.5791 − 2.3178 = 1.261 eV. The least direct gap is 1.311 eV, at (0.5, 0, 0.5), spin 1.

A semilocal functional tends to make gaps too narrow, so the levels were calculated again in the hybrid HSE06, with no U. A gap needs fewer k-points than a spectrum does. It was run at 500 eV on a 2×2×1 mesh, with the points where the band edges lay without a U added at no weight where the mesh lacks them. r²SCAN+U was run first with the same settings and no rVV10, to give the starting orbitals and a gap to compare with.

```
 spin component 1
 k-point     1 :       0.0000    0.0000    0.0000
  band No.  band energies     occupation
    280       2.2210      1.00000
    281       2.2746      1.00000
    282       3.6252      0.00000
    283       6.6330      0.00000
 k-point     2 :       0.5000    0.0000    0.0000
  band No.  band energies     occupation
    280       2.1756      1.00000
    281       2.3032      1.00000
    282       3.6282      0.00000
    283       6.9913      0.00000
 k-point     3 :       0.0000    0.5000    0.0000
  band No.  band energies     occupation
    280       2.2333      1.00000
    281       2.2985      1.00000
    282       3.6203      0.00000
    283       6.9279      0.00000
 k-point     4 :       0.5000    0.5000    0.0000
  band No.  band energies     occupation
    280       2.2112      1.00000
    281       2.3237      1.00000
    282       3.6342      0.00000
    283       6.9063      0.00000
 k-point     5 :       0.5000    0.0000    0.5000
  band No.  band energies     occupation
    280       2.1744      1.00000
    281       2.3207      1.00000
    282       3.6294      0.00000
    283       6.9761      0.00000
 k-point     6 :       0.5000    0.3333    0.5000
  band No.  band energies     occupation
    280       2.2188      1.00000
    281       2.2976      1.00000
    282       3.6317      0.00000
    283       6.9518      0.00000
 spin component 2
 k-point     1 :       0.0000    0.0000    0.0000
  band No.  band energies     occupation
    250       1.6418      1.00000
    251       1.6689      1.00000
    252       3.5982      0.00000
    253       3.7136      0.00000
 k-point     2 :       0.5000    0.0000    0.0000
  band No.  band energies     occupation
    250       1.4095      1.00000
    251       1.6132      1.00000
    252       3.5853      0.00000
    253       3.6987      0.00000
 k-point     3 :       0.0000    0.5000    0.0000
  band No.  band energies     occupation
    250       1.5799      1.00000
    251       1.6110      1.00000
    252       3.5949      0.00000
    253       3.7076      0.00000
 k-point     4 :       0.5000    0.5000    0.0000
  band No.  band energies     occupation
    250       1.4584      1.00000
    251       1.6811      1.00000
    252       3.5815      0.00000
    253       3.7015      0.00000
 k-point     5 :       0.5000    0.0000    0.5000
  band No.  band energies     occupation
    250       1.4083      1.00000
    251       1.6108      1.00000
    252       3.5863      0.00000
    253       3.6986      0.00000
 k-point     6 :       0.5000    0.3333    0.5000
  band No.  band energies     occupation
    250       1.4306      1.00000
    251       1.6653      1.00000
    252       3.5802      0.00000
    253       3.7105      0.00000
```

Its gap is 3.5802 − 2.3237 = 1.256 eV, and its least direct gap among these few points 1.309 eV. The hybrid then took these settings and cycles.

```
ENCUT = 500
NBANDS = 288
ISPIN = 2
GGA = PE
LHFCALC = True
HFSCREEN = 0.20787
PRECFOCK = Fast
```

```
       N       E                     dE             d eps       ncg     rms          rms(c)
DAV:   1    -0.257823398356E+03   -0.25782E+03   -0.49790E+00 11536   0.427E+01    0.334E+00
DAV:   2    -0.258028400658E+03   -0.20500E+00   -0.21467E+00 13632   0.110E+01    0.358E+00
DAV:   3    -0.258030058438E+03   -0.16578E-02   -0.20195E-01 11840   0.808E+00    0.314E+00
DAV:   4    -0.258042749963E+03   -0.12692E-01   -0.11261E-01 11776   0.281E+00    0.246E+00
DAV:   5    -0.258044007080E+03   -0.12571E-02   -0.21455E-02 10928   0.231E+00    0.183E+00
DAV:   6    -0.258043084986E+03    0.92209E-03   -0.49949E-03  6048   0.179E+00    0.138E+00
DAV:   7    -0.258042934082E+03    0.15090E-03   -0.24467E-03  4944   0.762E-01
   1 F= -.25804293E+03 E0= -.25804293E+03  d E =-.212857E-16  mag=    30.0000
```

These are its levels at every point that was run.

```
 spin component 1
 k-point     1 :       0.0000    0.0000    0.0000
  band No.  band energies     occupation
    280       1.5843      1.00000
    281       1.6288      1.00000
    282       3.9760      0.00000
    283       6.8881      0.00000
 k-point     2 :       0.5000    0.0000    0.0000
  band No.  band energies     occupation
    280       1.5304      1.00000
    281       1.6609      1.00000
    282       3.9799      0.00000
    283       7.3787      0.00000
 k-point     3 :       0.0000    0.5000    0.0000
  band No.  band energies     occupation
    280       1.5908      1.00000
    281       1.6561      1.00000
    282       3.9719      0.00000
    283       7.3017      0.00000
 k-point     4 :       0.5000    0.5000    0.0000
  band No.  band energies     occupation
    280       1.5772      1.00000
    281       1.6906      1.00000
    282       3.9858      0.00000
    283       7.2801      0.00000
 k-point     5 :       0.5000    0.0000    0.5000
  band No.  band energies     occupation
    280       1.5296      1.00000
    281       1.6838      1.00000
    282       3.9807      0.00000
    283       7.3608      0.00000
 k-point     6 :       0.5000    0.3333    0.5000
  band No.  band energies     occupation
    280       1.5803      1.00000
    281       1.6560      1.00000
    282       3.9836      0.00000
    283       7.3307      0.00000
 spin component 2
 k-point     1 :       0.0000    0.0000    0.0000
  band No.  band energies     occupation
    250       1.0461      1.00000
    251       1.0750      1.00000
    252       3.9347      0.00000
    253       4.0749      0.00000
 k-point     2 :       0.5000    0.0000    0.0000
  band No.  band energies     occupation
    250       0.8366      1.00000
    251       1.0193      1.00000
    252       3.9223      0.00000
    253       4.0517      0.00000
 k-point     3 :       0.0000    0.5000    0.0000
  band No.  band energies     occupation
    250       0.9850      1.00000
    251       1.0112      1.00000
    252       3.9333      0.00000
    253       4.0671      0.00000
 k-point     4 :       0.5000    0.5000    0.0000
  band No.  band energies     occupation
    250       0.8902      1.00000
    251       1.0901      1.00000
    252       3.9198      0.00000
    253       4.0599      0.00000
 k-point     5 :       0.5000    0.0000    0.5000
  band No.  band energies     occupation
    250       0.8344      1.00000
    251       1.0165      1.00000
    252       3.9232      0.00000
    253       4.0516      0.00000
 k-point     6 :       0.5000    0.3333    0.5000
  band No.  band energies     occupation
    250       0.8619      1.00000
    251       1.0737      1.00000
    252       3.9177      0.00000
    253       4.0702      0.00000
```

The valence top lies at (0.5, 0.5, 0) in spin 1 and the conduction bottom at (0.5, 0.333, 0.5) in spin 2, so the gap is 3.9177 − 1.6906 = 2.227 eV. Among these points the least direct gap is 2.295 eV, at (0.5, 0.5, 0). At the same settings the hybrid thus changes the gap by +0.971 eV. Those settings, with no rVV10, a lower cutoff and fewer points, take the gap from r²SCAN+rVV10+U's 1.261 to 1.256 eV, which no error bar here covers. Against the gap of the spectrum's own bands, HSE06's lies 2.2271 − 1.2613 = 0.9658 eV higher. Moving all their empty levels up by that puts their least direct gap at 1.311 + 0.966 = 2.28 eV.

HSE06's gap in this composition was used in choosing U, so the two gaps aren't independent.

These are the gaps within each spin, from the levels of those two runs.

| Spin | r²SCAN+U (eV) | HSE06 (eV) | Change |
| --- | --- | --- | --- |
| 1 | 1.297 | 2.281 | +0.984 |
| 2 | 1.899 | 2.827 | +0.928 |

For an error bar both were run again on a 2×1×1 mesh. First r²SCAN+U, then HSE06:

```
 spin component 1
 k-point     3 :       0.5000    0.0000    0.5000
  band No.  band energies     occupation
    280       2.1741      1.00000
    281       2.3200      1.00000
    282       3.6297      0.00000
    283       6.9759      0.00000
 spin component 2
 k-point     4 :       0.5000    0.3333    0.5000
  band No.  band energies     occupation
    250       1.4310      1.00000
    251       1.6664      1.00000
    252       3.5799      0.00000
    253       3.7105      0.00000
```

```
 spin component 1
 k-point     3 :       0.5000    0.0000    0.5000
  band No.  band energies     occupation
    280       1.5197      1.00000
    281       1.6749      1.00000
    282       3.9851      0.00000
    283       7.3633      0.00000
 spin component 2
 k-point     4 :       0.5000    0.3333    0.5000
  band No.  band energies     occupation
    250       0.8670      1.00000
    251       1.0782      1.00000
    252       3.9135      0.00000
    253       4.0664      0.00000
```

Here the gaps are 3.5799 − 2.3200 = 1.260 eV and 3.9135 − 1.6749 = 2.239 eV, so the hybrid's change is +0.979 eV. HSE06's gaps on the two meshes differ by |2.2271 − 2.2386| = 0.0115 eV.

Spin–orbit coupling was left out, since without a U no p, d or f shell of arsenic or a heavier element makes up 5% of either band edge.

#### Which transitions are allowed

A transition's oscillator strength along an axis is f = ΔE |r|² / (ħ²/2m), with r the dipole between its two states, read from VASP's file WAVEDER. It is added up over degenerate levels, for one spin. ħ²/2m is 3.810 eV Å². Here and below, physical constants are CODATA's. V1 is the highest filled band and C1 the lowest empty one. Here a transition counts as allowed if f reaches 0.05 along some axis, as forbidden if it stays under 0.001, and as weak in between. These are the lowest at the points of the further run, among those from at most the 11 highest filled bands to at most the 7 lowest empty ones, with r²SCAN+rVV10+U's own energies.

At (0.333, 0.5, 0):

| ΔE (eV) | Spin | From | To | r² along x, y, z (Å²) | f along x | f along y | f along z | Kind |
| --- | --- | --- | --- | --- | --- | --- | --- | --- |
| 1.314 | 1 | V1 (Mn d 58% and Cl p 40%) | C1 (Cu d 79% and Cl p 20%) | 0.0001, 0.0063, 0.0043 | 0.0000 | 0.0022 | 0.0015 | weak |
| 1.441 | 1 | V2 (Mn d 59% and Cl p 40%) | C1 (Cu d 79% and Cl p 20%) | 0.0004, 0.0014, 0.0000 | 0.0002 | 0.0005 | 0.0000 | forbidden |
| 1.466 | 1 | V3 (Mn d 59% and Cl p 40%) | C1 (Cu d 79% and Cl p 20%) | 0.0007, 0.0030, 0.0115 | 0.0003 | 0.0012 | 0.0044 | weak |
| 1.560 | 1 | V4 (Mn d 62% and Cl p 37%) | C1 (Cu d 79% and Cl p 20%) | 0.0031, 0.0004, 0.0162 | 0.0013 | 0.0002 | 0.0066 | weak |
| 1.585 | 1 | V5 (Mn d 61% and Cl p 37%) | C1 (Cu d 79% and Cl p 20%) | 0.0007, 0.0015, 0.0078 | 0.0003 | 0.0006 | 0.0032 | weak |
| 1.610 | 1 | V6 (Mn d 58% and Cl p 39%) | C1 (Cu d 79% and Cl p 20%) | 0.0001, 0.0002, 0.0025 | 0.0000 | 0.0001 | 0.0011 | weak |
| 1.676 | 1 | V7 (Mn d 60% and Cl p 37%) | C1 (Cu d 79% and Cl p 20%) | 0.0000, 0.0012, 0.0072 | 0.0000 | 0.0005 | 0.0032 | weak |
| 1.744 | 1 | V8 (Mn d 61% and Cl p 36%) | C1 (Cu d 79% and Cl p 20%) | 0.0003, 0.0004, 0.0005 | 0.0001 | 0.0002 | 0.0002 | forbidden |
| 1.923 | 2 | V1 (Cl p 54% and Cu d 41%) | C1 (Cu d 80% and Cl p 18%) | 0.0015, 0.0056, 0.0014 | 0.0008 | 0.0028 | 0.0007 | weak |
| 2.042 | 2 | V1 (Cl p 54% and Cu d 41%) | C2 (Cu d 80% and Cl p 19%) | 0.0004, 0.0008, 0.0055 | 0.0002 | 0.0004 | 0.0029 | weak |
| 2.071 | 1 | V9 (Cl p 64% and Ni d 25%) | C1 (Cu d 79% and Cl p 20%) | 0.0065, 0.0006, 0.0213 | 0.0035 | 0.0003 | 0.0116 | weak |
| 2.101 | 2 | V1 (Cl p 54% and Cu d 41%) | C3 (Cu d 79% and Cl p 20%) | 0.0079, 0.0070, 0.0028 | 0.0044 | 0.0038 | 0.0015 | weak |

At (0.5, 0, 0.5):

| ΔE (eV) | Spin | From | To | r² along x, y, z (Å²) | f along x | f along y | f along z | Kind |
| --- | --- | --- | --- | --- | --- | --- | --- | --- |
| 1.311 | 1 | V1 (Mn d 58% and Cl p 40%) | C1 (Cu d 79% and Cl p 20%) | 0.0009, 0.0021, 0.0018 | 0.0003 | 0.0007 | 0.0006 | forbidden |
| 1.459 | 1 | V2 (Mn d 60% and Cl p 39%) | C1 (Cu d 79% and Cl p 20%) | 0.0010, 0.0032, 0.0053 | 0.0004 | 0.0012 | 0.0020 | weak |
| 1.504 | 1 | V3 (Mn d 58% and Cl p 40%) | C1 (Cu d 79% and Cl p 20%) | 0.0015, 0.0022, 0.0127 | 0.0006 | 0.0009 | 0.0050 | weak |
| 1.573 | 1 | V4 (Mn d 59% and Cl p 38%) | C1 (Cu d 79% and Cl p 20%) | 0.0000, 0.0008, 0.0002 | 0.0000 | 0.0003 | 0.0001 | forbidden |
| 1.612 | 1 | V5 (Mn d 62% and Cl p 36%) | C1 (Cu d 79% and Cl p 20%) | 0.0010, 0.0004, 0.0115 | 0.0004 | 0.0002 | 0.0049 | weak |
| 1.661 | 1 | V6 (Mn d 59% and Cl p 38%) | C1 (Cu d 79% and Cl p 20%) | 0.0001, 0.0000, 0.0000 | 0.0000 | 0.0000 | 0.0000 | forbidden |
| 1.731 | 1 | V7 (Mn d 64% and Cl p 33%) | C1 (Cu d 79% and Cl p 20%) | 0.0000, 0.0004, 0.0005 | 0.0000 | 0.0002 | 0.0002 | forbidden |
| 1.757 | 1 | V8 (Mn d 63% and Cl p 34%) | C1 (Cu d 79% and Cl p 20%) | 0.0000, 0.0001, 0.0001 | 0.0000 | 0.0001 | 0.0001 | forbidden |
| 1.981 | 2 | V1 (Cl p 53% and Cu d 43%) | C1 (Cu d 80% and Cl p 19%) | 0.0002, 0.0007, 0.0132 | 0.0001 | 0.0004 | 0.0068 | weak |
| 2.080 | 1 | V9 (Cl p 64% and Ni d 26%) | C1 (Cu d 79% and Cl p 20%) | 0.0002, 0.0063, 0.0088 | 0.0001 | 0.0035 | 0.0048 | weak |
| 2.092 | 2 | V1 (Cl p 53% and Cu d 43%) | C2 (Cu d 79% and Cl p 19%) | 0.0000, 0.0000, 0.0103 | 0.0000 | 0.0000 | 0.0056 | weak |
| 2.146 | 1 | V10 (Cl p 64% and Ni d 19%) | C1 (Cu d 79% and Cl p 20%) | 0.0001, 0.0037, 0.0043 | 0.0001 | 0.0021 | 0.0024 | weak |

At (0.5, 0.333, 0.5):

| ΔE (eV) | Spin | From | To | r² along x, y, z (Å²) | f along x | f along y | f along z | Kind |
| --- | --- | --- | --- | --- | --- | --- | --- | --- |
| 1.337 | 1 | V1 (Mn d 59% and Cl p 39%) | C1 (Cu d 79% and Cl p 20%) | 0.0006, 0.0027, 0.0063 | 0.0002 | 0.0009 | 0.0022 | weak |
| 1.416 | 1 | V2 (Mn d 58% and Cl p 40%) | C1 (Cu d 79% and Cl p 20%) | 0.0003, 0.0064, 0.0083 | 0.0001 | 0.0024 | 0.0031 | weak |
| 1.497 | 1 | V3 (Mn d 59% and Cl p 39%) | C1 (Cu d 79% and Cl p 20%) | 0.0016, 0.0007, 0.0006 | 0.0006 | 0.0003 | 0.0002 | forbidden |
| 1.552 | 1 | V4 (Mn d 61% and Cl p 38%) | C1 (Cu d 79% and Cl p 20%) | 0.0024, 0.0039, 0.0312 | 0.0010 | 0.0016 | 0.0127 | weak |
| 1.581 | 1 | V5 (Mn d 60% and Cl p 38%) | C1 (Cu d 79% and Cl p 20%) | 0.0009, 0.0022, 0.0129 | 0.0004 | 0.0009 | 0.0054 | weak |
| 1.655 | 1 | V6 (Mn d 60% and Cl p 37%) | C1 (Cu d 79% and Cl p 20%) | 0.0023, 0.0010, 0.0178 | 0.0010 | 0.0004 | 0.0077 | weak |
| 1.689 | 1 | V7 (Mn d 60% and Cl p 37%) | C1 (Cu d 79% and Cl p 20%) | 0.0003, 0.0019, 0.0029 | 0.0001 | 0.0008 | 0.0013 | weak |
| 1.754 | 1 | V8 (Mn d 62% and Cl p 35%) | C1 (Cu d 79% and Cl p 20%) | 0.0002, 0.0014, 0.0041 | 0.0001 | 0.0007 | 0.0019 | weak |
| 1.920 | 2 | V1 (Cl p 54% and Cu d 42%) | C1 (Cu d 80% and Cl p 18%) | 0.0001, 0.0055, 0.0072 | 0.0001 | 0.0028 | 0.0036 | weak |
| 2.050 | 2 | V1 (Cl p 54% and Cu d 42%) | C2 (Cu d 79% and Cl p 19%) | 0.0001, 0.0036, 0.0045 | 0.0000 | 0.0019 | 0.0024 | weak |
| 2.067 | 1 | V9 (Cl p 64% and Ni d 26%) | C1 (Cu d 79% and Cl p 20%) | 0.0051, 0.0031, 0.0160 | 0.0028 | 0.0017 | 0.0087 | weak |
| 2.094 | 2 | V1 (Cl p 54% and Cu d 42%) | C3 (Cu d 79% and Cl p 20%) | 0.0004, 0.0084, 0.0055 | 0.0003 | 0.0046 | 0.0030 | weak |

At Γ:

| ΔE (eV) | Spin | From | To | r² along x, y, z (Å²) | f along x | f along y | f along z | Kind |
| --- | --- | --- | --- | --- | --- | --- | --- | --- |
| 1.354 | 1 | V1 (Mn d 59% and Cl p 38%) | C1 (Cu d 79% and Cl p 20%) | 0.0003, 0.0003, 0.0016 | 0.0001 | 0.0001 | 0.0006 | forbidden |
| 1.406 | 1 | V2 (Mn d 58% and Cl p 41%) | C1 (Cu d 79% and Cl p 20%) | 0.0007, 0.0020, 0.0010 | 0.0003 | 0.0007 | 0.0004 | forbidden |
| 1.429 | 1 | V3 (Mn d 60% and Cl p 39%) | C1 (Cu d 79% and Cl p 20%) | 0.0034, 0.0015, 0.0055 | 0.0013 | 0.0006 | 0.0021 | weak |
| 1.508 | 1 | V4 (Mn d 58% and Cl p 40%) | C1 (Cu d 79% and Cl p 20%) | 0.0000, 0.0003, 0.0005 | 0.0000 | 0.0001 | 0.0002 | forbidden |
| 1.532 | 1 | V5 (Mn d 61% and Cl p 37%) | C1 (Cu d 79% and Cl p 20%) | 0.0010, 0.0031, 0.0149 | 0.0004 | 0.0013 | 0.0060 | weak |
| 1.574 | 1 | V6 (Mn d 58% and Cl p 40%) | C1 (Cu d 79% and Cl p 20%) | 0.0002, 0.0002, 0.0006 | 0.0001 | 0.0001 | 0.0003 | forbidden |
| 1.601 | 1 | V7 (Mn d 60% and Cl p 38%) | C1 (Cu d 79% and Cl p 20%) | 0.0003, 0.0004, 0.0019 | 0.0001 | 0.0002 | 0.0008 | forbidden |
| 1.713 | 1 | V8 (Mn d 59% and Cl p 37%) | C1 (Cu d 79% and Cl p 20%) | 0.0001, 0.0002, 0.0012 | 0.0000 | 0.0001 | 0.0005 | forbidden |
| 1.934 | 2 | V1 (Cl p 55% and Cu d 40%) | C1 (Cu d 79% and Cl p 19%) | 0.0003, 0.0014, 0.0005 | 0.0001 | 0.0007 | 0.0002 | forbidden |
| 1.961 | 2 | V2 (Cl p 56% and Cu d 37%) | C1 (Cu d 79% and Cl p 19%) | 0.0056, 0.0018, 0.0002 | 0.0029 | 0.0009 | 0.0001 | weak |
| 2.007 | 1 | V9 (Cl p 64% and Ni d 25%) | C1 (Cu d 79% and Cl p 20%) | 0.0021, 0.0049, 0.0055 | 0.0011 | 0.0026 | 0.0029 | weak |
| 2.044 | 2 | V3 (Cl p 59% and Cu d 38%) | C1 (Cu d 79% and Cl p 19%) | 0.0059, 0.0001, 0.0006 | 0.0032 | 0.0000 | 0.0003 | weak |

The lowest transition, at (0.5, 0, 0.5), goes from Mn d 58% and Cl p 40% to Cu d 79% and Cl p 20%. It is forbidden. None of the transitions listed is allowed.

#### The spectrum

These are rows of VASP's imaginary part, every 0.1 eV and then every 0.5, on the 3×2×1 mesh, from just under the gap, before any shift.

```
  frequency dependent IMAGINARY DIELECTRIC FUNCTION (independent particle, no local field effects) density-density
     E(ev)      X         Y         Z
    1.100000    0.000009    0.000090    0.000097
    1.200000    0.000329    0.002825    0.003028
    1.300000    0.002257    0.015368    0.015836
    1.400000    0.006076    0.024952    0.042954
    1.500000    0.010931    0.026479    0.108109
    1.600000    0.010656    0.017075    0.108543
    1.700000    0.005757    0.008235    0.061329
    1.800000    0.001936    0.003366    0.012799
    1.900000    0.007043    0.010298    0.012014
    2.000000    0.028141    0.028145    0.058941
    2.100000    0.057963    0.072237    0.151810
    2.200000    0.067638    0.102425    0.196818
    2.300000    0.065761    0.121061    0.204445
    2.400000    0.076304    0.177880    0.239952
    2.500000    0.106507    0.254821    0.336581
    2.600000    0.124239    0.397496    0.433550
    2.700000    0.151326    0.556202    0.525226
    2.800000    0.179121    0.651691    0.661098
    2.900000    0.157834    0.707898    0.788332
    3.000000    0.158288    0.742374    0.799975
    3.100000    0.165646    0.679283    0.754422
    3.200000    0.165250    0.610659    0.720227
    3.300000    0.177917    0.559927    0.922318
    3.400000    0.167757    0.529733    0.984589
    3.500000    0.160767    0.576374    0.818347
    3.600000    0.171246    0.633068    0.680213
    3.700000    0.189965    0.649934    0.689815
    3.800000    0.197913    0.646097    0.768683
    3.900000    0.240699    0.768350    0.873447
    4.000000    0.339477    0.941782    0.934553
    4.100000    0.434619    0.976004    0.994867
    4.200000    0.563145    0.918054    0.975090
    4.300000    0.603541    1.028247    1.114972
    4.400000    0.591523    1.104717    1.200308
    4.500000    0.684095    1.158395    1.122656
    4.600000    0.713663    1.059221    1.025020
    4.700000    0.591201    0.961964    1.000654
    4.800000    0.472830    0.932701    0.972001
    4.900000    0.382322    0.852202    0.864746
    5.000000    0.368276    0.691922    0.686096
    5.100000    0.388619    0.579858    0.578559
    5.200000    0.427210    0.625418    0.583974
    5.300000    0.598325    0.716986    0.668547
    5.400000    0.823710    0.836251    0.815988
    5.500000    0.929860    1.049861    0.974012
    5.600000    0.963047    1.253880    1.156592
    5.700000    0.982429    1.177512    1.381861
    5.800000    1.007648    1.193046    1.536936
    5.900000    1.034988    1.232589    1.460990
    6.000000    1.119773    1.241053    1.451778
    6.100000    1.197352    1.335626    1.440927
    6.200000    1.264220    1.383231    1.487325
    6.300000    1.378534    1.506177    1.648243
    6.400000    1.620476    1.751812    1.919854
    6.500000    1.861977    2.060268    2.193500
    6.600000    1.826390    2.391135    2.447427
    6.700000    1.905611    2.463326    2.673510
    6.800000    2.113235    2.414959    2.690193
    6.900000    2.327627    2.425427    2.549329
    7.000000    2.484559    2.561972    2.681053
    7.100000    2.628837    2.827975    2.996840
    7.200000    2.746526    3.118218    3.148795
    7.300000    2.917569    3.388601    3.368679
    7.400000    2.973901    3.446254    3.583182
    7.500000    2.985321    3.540792    3.820723
    7.600000    2.918361    3.672593    4.066374
    7.700000    2.914558    3.561415    4.197170
    7.800000    3.065872    3.594820    4.049594
    7.900000    3.297494    3.647757    3.970318
    8.000000    3.777102    4.072930    4.113779
    8.100000    4.251256    4.518578    4.508196
    8.200000    4.518404    4.471859    4.839291
    8.300000    4.384089    4.632130    5.081076
    8.400000    4.315142    4.905616    5.414311
    8.500000    4.641793    4.982680    5.680632
    8.600000    4.995846    4.975208    5.860094
    8.700000    5.107254    5.217862    6.034932
    8.800000    5.101669    5.419666    5.938581
    8.900000    5.178304    5.270212    5.544986
    9.000000    5.270779    4.966616    5.366806
    9.100000    5.401784    4.925136    5.268331
    9.200000    5.235511    4.868122    4.815917
    9.300000    5.214776    4.670366    4.636663
    9.400000    5.356789    4.571229    4.773496
    9.500000    5.268367    4.518309    4.809388
    9.600000    4.910918    4.227014    4.732390
    9.700000    4.500370    3.981134    4.576807
    9.800000    4.355068    4.041606    4.572975
    9.900000    4.690110    4.285716    4.573239
   10.000000    4.721750    4.607705    4.521358
   10.100000    4.593069    4.675053    4.536844
   10.200000    4.354188    4.696610    4.410212
   10.300000    4.300763    4.775964    4.459219
   10.400000    4.384349    4.869460    4.542736
   10.500000    4.338303    4.866140    4.420797
   10.600000    4.366324    4.815972    4.380365
   10.700000    4.442072    4.845218    4.487338
   10.800000    4.503308    4.864301    4.543588
   10.900000    4.519694    4.895111    4.501073
   11.000000    4.530899    4.887156    4.573335
   11.100000    4.471250    4.792043    4.543059
   11.200000    4.387450    4.837793    4.615037
   11.300000    4.503354    4.940270    4.703371
   11.500000    4.434127    4.780465    4.451213
   12.000000    4.214013    4.441240    4.383618
   12.500000    3.857996    3.682189    3.717908
   13.000000    3.381055    3.419753    3.260940
   13.500000    3.354039    3.310815    2.977110
   14.000000    2.839039    2.654968    2.823426
   14.500000    2.149631    2.193525    2.236453
   15.000000    1.981279    1.869779    1.883032
   15.500000    1.685141    1.525161    1.520855
   16.000000    1.496303    1.334598    1.378305
   16.500000    1.311863    1.237364    1.231128
   17.000000    1.145992    1.079635    1.034106
   17.500000    0.974636    0.961000    0.978447
   18.000000    0.923429    0.876903    0.881905
   18.500000    0.894421    0.845894    0.840383
   19.000000    0.884608    0.793113    0.770698
   19.500000    0.829826    0.733199    0.687911
   20.000000    0.744683    0.684494    0.621497
   20.500000    0.616368    0.598160    0.600738
   21.000000    0.523818    0.512572    0.546304
   21.500000    0.524060    0.484534    0.483632
   22.000000    0.488504    0.452810    0.439482
   22.500000    0.424930    0.401580    0.381013
   23.000000    0.370753    0.337438    0.338967
```

Every transition under 30 eV was moved up by the 0.966 eV that brings the gap to HSE06's, with its dipole kept, and ε₁ was found again. That takes the mean static permittivity from 3.81 to 3.52, with principal values from 3.32 to 3.71.

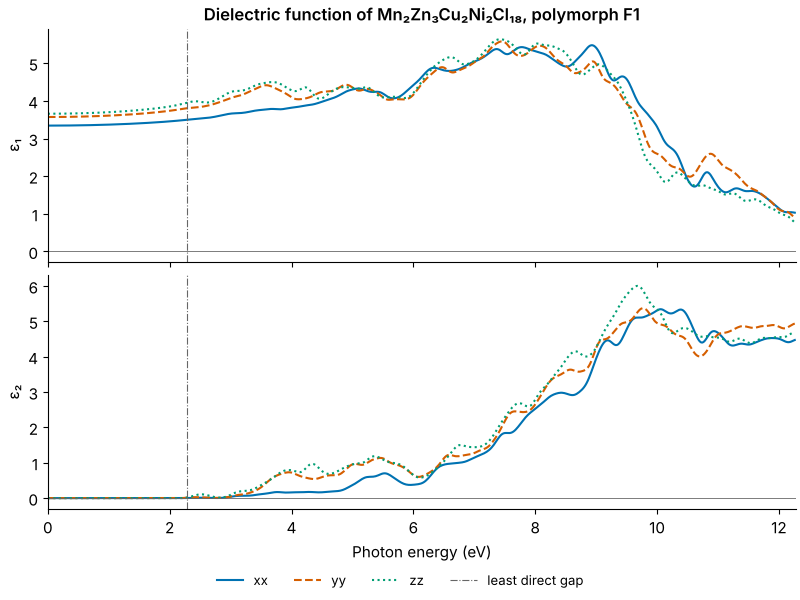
Ordering F1-1054 (P1). The real (top) and imaginary (bottom) diagonal parts of the dielectric tensor from independent transitions in r²SCAN+rVV10+U, moved up by 0.97 eV to HSE06's gap, smoothed by 0.05 eV.

The table gives the tensor that results, in the axes above, each value as a mean over 0.02 eV. The complex index is n + ik = √ε, the absorption coefficient is α = 4πk/λ, and the reflectance face on is |(√ε − 1)/(√ε + 1)|². In the table n, k and α are those of the mean of the tensor's diagonal, and R is the mean over its three principal polarisations.

| Energy (eV) | ε₁ xx | ε₁ yy | ε₁ zz | ε₁ xy | ε₁ xz | ε₁ yz | ε₂ xx | ε₂ yy | ε₂ zz | ε₂ xy | ε₂ xz | ε₂ yz | n | k | α (1/µm) | R (%) |
| --- | --- | --- | --- | --- | --- | --- | --- | --- | --- | --- | --- | --- | --- | --- | --- | --- |
| 0.0 | 3.34 | 3.57 | 3.66 | 0.05 | 0.08 | 0.05 | 0.00 | 0.00 | 0.00 | 0.00 | 0.00 | 0.00 | 1.877 | 0.000 | 0.00 | 9.3 |
| 0.5 | 3.35 | 3.58 | 3.67 | 0.05 | 0.09 | 0.05 | 0.00 | 0.00 | 0.00 | 0.00 | 0.00 | 0.00 | 1.879 | 0.000 | 0.00 | 9.3 |
| 1.0 | 3.37 | 3.61 | 3.70 | 0.05 | 0.09 | 0.05 | 0.00 | 0.00 | 0.00 | 0.00 | 0.00 | 0.00 | 1.886 | 0.000 | 0.00 | 9.4 |
| 1.3 | 3.39 | 3.63 | 3.73 | 0.05 | 0.09 | 0.06 | 0.00 | 0.00 | 0.00 | 0.00 | 0.00 | 0.00 | 1.893 | 0.000 | 0.00 | 9.5 |
| 1.4 | 3.39 | 3.64 | 3.74 | 0.05 | 0.10 | 0.06 | 0.00 | 0.00 | 0.00 | 0.00 | 0.00 | 0.00 | 1.896 | 0.000 | 0.00 | 9.6 |
| 1.5 | 3.40 | 3.66 | 3.75 | 0.05 | 0.10 | 0.06 | 0.00 | 0.00 | 0.00 | 0.00 | 0.00 | 0.00 | 1.898 | 0.000 | 0.00 | 9.6 |
| 1.6 | 3.41 | 3.67 | 3.77 | 0.05 | 0.10 | 0.06 | 0.00 | 0.00 | 0.00 | 0.00 | 0.00 | 0.00 | 1.902 | 0.000 | 0.00 | 9.6 |
| 1.7 | 3.42 | 3.68 | 3.79 | 0.05 | 0.10 | 0.06 | 0.00 | 0.00 | 0.00 | 0.00 | 0.00 | 0.00 | 1.905 | 0.000 | 0.00 | 9.7 |
| 1.8 | 3.43 | 3.70 | 3.80 | 0.05 | 0.10 | 0.07 | 0.00 | 0.00 | 0.00 | 0.00 | 0.00 | 0.00 | 1.909 | 0.000 | 0.00 | 9.8 |
| 1.9 | 3.44 | 3.72 | 3.83 | 0.05 | 0.11 | 0.07 | 0.00 | 0.00 | 0.00 | 0.00 | 0.00 | 0.00 | 1.913 | 0.000 | 0.00 | 9.8 |
| 2.0 | 3.45 | 3.74 | 3.85 | 0.05 | 0.11 | 0.07 | 0.00 | 0.00 | 0.00 | 0.00 | 0.00 | 0.00 | 1.918 | 0.000 | 0.00 | 9.9 |
| 2.1 | 3.47 | 3.76 | 3.88 | 0.05 | 0.12 | 0.08 | 0.00 | 0.00 | 0.00 | 0.00 | 0.00 | 0.00 | 1.924 | 0.000 | 0.00 | 10.0 |
| 2.2 | 3.48 | 3.79 | 3.92 | 0.05 | 0.12 | 0.09 | 0.00 | 0.00 | 0.00 | 0.00 | 0.00 | 0.00 | 1.931 | 0.000 | 0.00 | 10.1 |
| 2.3 | 3.50 | 3.81 | 3.96 | 0.05 | 0.13 | 0.09 | 0.00 | 0.02 | 0.02 | 0.00 | 0.00 | 0.01 | 1.938 | 0.004 | 0.09 | 10.2 |
| 2.4 | 3.52 | 3.82 | 4.00 | 0.06 | 0.14 | 0.10 | 0.01 | 0.03 | 0.07 | 0.00 | 0.02 | 0.03 | 1.944 | 0.009 | 0.21 | 10.3 |
| 2.5 | 3.53 | 3.84 | 3.97 | 0.05 | 0.13 | 0.08 | 0.01 | 0.02 | 0.12 | 0.01 | 0.03 | 0.05 | 1.944 | 0.013 | 0.33 | 10.3 |
| 2.6 | 3.54 | 3.86 | 3.95 | 0.05 | 0.12 | 0.06 | 0.01 | 0.01 | 0.09 | 0.01 | 0.03 | 0.03 | 1.946 | 0.010 | 0.26 | 10.3 |
| 2.7 | 3.56 | 3.90 | 3.97 | 0.05 | 0.12 | 0.06 | 0.00 | 0.01 | 0.04 | 0.00 | 0.01 | 0.01 | 1.953 | 0.004 | 0.12 | 10.4 |
| 2.8 | 3.60 | 3.95 | 4.05 | 0.05 | 0.14 | 0.08 | 0.00 | 0.00 | 0.01 | 0.00 | 0.00 | 0.00 | 1.967 | 0.001 | 0.03 | 10.6 |
| 2.9 | 3.63 | 4.01 | 4.15 | 0.05 | 0.17 | 0.10 | 0.01 | 0.01 | 0.02 | 0.00 | 0.00 | 0.00 | 1.983 | 0.004 | 0.12 | 10.8 |
| 3.0 | 3.66 | 4.08 | 4.24 | 0.06 | 0.19 | 0.12 | 0.04 | 0.04 | 0.09 | 0.01 | 0.02 | 0.02 | 1.999 | 0.014 | 0.43 | 11.1 |
| 3.1 | 3.67 | 4.12 | 4.26 | 0.05 | 0.19 | 0.12 | 0.06 | 0.09 | 0.18 | 0.02 | 0.05 | 0.05 | 2.005 | 0.027 | 0.86 | 11.2 |
| 3.2 | 3.68 | 4.16 | 4.27 | 0.04 | 0.19 | 0.12 | 0.07 | 0.11 | 0.20 | 0.02 | 0.05 | 0.05 | 2.009 | 0.031 | 1.01 | 11.2 |
| 3.3 | 3.71 | 4.24 | 4.32 | 0.03 | 0.21 | 0.13 | 0.07 | 0.14 | 0.21 | 0.01 | 0.04 | 0.05 | 2.023 | 0.034 | 1.15 | 11.4 |
| 3.4 | 3.74 | 4.31 | 4.41 | 0.04 | 0.25 | 0.16 | 0.09 | 0.20 | 0.27 | 0.00 | 0.07 | 0.07 | 2.039 | 0.045 | 1.57 | 11.7 |
| 3.5 | 3.76 | 4.39 | 4.46 | 0.04 | 0.26 | 0.18 | 0.11 | 0.30 | 0.37 | 0.02 | 0.11 | 0.14 | 2.051 | 0.063 | 2.24 | 11.9 |
| 3.6 | 3.78 | 4.43 | 4.49 | 0.01 | 0.27 | 0.10 | 0.13 | 0.46 | 0.46 | 0.04 | 0.15 | 0.20 | 2.059 | 0.085 | 3.10 | 12.0 |
| 3.7 | 3.79 | 4.36 | 4.50 | -0.03 | 0.26 | 0.04 | 0.17 | 0.60 | 0.58 | 0.01 | 0.22 | 0.16 | 2.057 | 0.108 | 4.07 | 12.1 |
| 3.8 | 3.77 | 4.28 | 4.47 | -0.03 | 0.21 | 0.05 | 0.17 | 0.67 | 0.71 | -0.03 | 0.27 | 0.16 | 2.047 | 0.127 | 4.88 | 12.0 |
| 3.9 | 3.79 | 4.21 | 4.37 | -0.02 | 0.17 | -0.01 | 0.15 | 0.72 | 0.80 | -0.07 | 0.27 | 0.14 | 2.035 | 0.137 | 5.41 | 11.9 |
| 4.0 | 3.82 | 4.09 | 4.27 | 0.01 | 0.14 | 0.01 | 0.16 | 0.74 | 0.80 | -0.10 | 0.30 | 0.07 | 2.020 | 0.140 | 5.67 | 11.7 |
| 4.1 | 3.84 | 4.03 | 4.25 | 0.05 | 0.09 | 0.09 | 0.17 | 0.64 | 0.73 | -0.10 | 0.28 | 0.08 | 2.014 | 0.127 | 5.28 | 11.5 |
| 4.2 | 3.87 | 4.05 | 4.38 | 0.07 | 0.11 | 0.10 | 0.17 | 0.59 | 0.76 | -0.08 | 0.28 | 0.15 | 2.029 | 0.125 | 5.31 | 11.8 |
| 4.3 | 3.89 | 4.09 | 4.31 | 0.07 | 0.05 | 0.08 | 0.18 | 0.55 | 0.98 | -0.05 | 0.34 | 0.23 | 2.029 | 0.141 | 6.14 | 11.8 |
| 4.4 | 3.92 | 4.17 | 4.07 | 0.04 | -0.03 | -0.02 | 0.16 | 0.53 | 0.95 | -0.05 | 0.30 | 0.27 | 2.018 | 0.135 | 6.03 | 11.7 |
| 4.5 | 3.98 | 4.25 | 4.05 | 0.03 | -0.04 | -0.12 | 0.16 | 0.60 | 0.75 | -0.09 | 0.24 | 0.22 | 2.026 | 0.125 | 5.70 | 11.7 |
| 4.6 | 4.03 | 4.25 | 4.18 | 0.06 | -0.01 | -0.14 | 0.18 | 0.64 | 0.67 | -0.12 | 0.23 | 0.13 | 2.041 | 0.122 | 5.70 | 11.9 |
| 4.7 | 4.08 | 4.27 | 4.30 | 0.10 | 0.00 | -0.11 | 0.19 | 0.65 | 0.71 | -0.13 | 0.25 | 0.08 | 2.057 | 0.125 | 5.98 | 12.2 |
| 4.8 | 4.16 | 4.37 | 4.36 | 0.13 | -0.03 | -0.08 | 0.20 | 0.66 | 0.80 | -0.13 | 0.26 | 0.11 | 2.078 | 0.134 | 6.52 | 12.5 |
| 4.9 | 4.26 | 4.45 | 4.36 | 0.16 | -0.06 | -0.17 | 0.27 | 0.82 | 0.90 | -0.13 | 0.28 | 0.10 | 2.093 | 0.159 | 7.88 | 12.8 |
| 5.0 | 4.30 | 4.36 | 4.35 | 0.23 | -0.13 | -0.13 | 0.37 | 0.98 | 0.95 | -0.12 | 0.28 | -0.02 | 2.091 | 0.183 | 9.29 | 12.8 |
| 5.1 | 4.34 | 4.25 | 4.31 | 0.27 | -0.19 | -0.05 | 0.47 | 0.95 | 0.99 | -0.02 | 0.19 | 0.01 | 2.082 | 0.193 | 9.97 | 12.7 |
| 5.2 | 4.29 | 4.32 | 4.37 | 0.20 | -0.14 | -0.07 | 0.59 | 0.94 | 1.00 | 0.07 | 0.10 | 0.02 | 2.090 | 0.202 | 10.63 | 12.8 |
| 5.3 | 4.23 | 4.31 | 4.33 | 0.12 | -0.06 | -0.06 | 0.60 | 1.07 | 1.18 | 0.03 | 0.11 | 0.02 | 2.083 | 0.228 | 12.26 | 12.9 |
| 5.4 | 4.25 | 4.22 | 4.16 | 0.14 | -0.07 | -0.07 | 0.62 | 1.12 | 1.19 | -0.02 | 0.18 | 0.01 | 2.065 | 0.236 | 12.93 | 12.7 |
| 5.5 | 4.21 | 4.09 | 4.08 | 0.17 | -0.14 | -0.05 | 0.71 | 1.15 | 1.09 | -0.01 | 0.15 | 0.00 | 2.045 | 0.241 | 13.44 | 12.4 |
| 5.6 | 4.08 | 4.01 | 4.10 | 0.15 | -0.10 | -0.06 | 0.68 | 1.01 | 1.00 | 0.00 | 0.11 | -0.01 | 2.027 | 0.221 | 12.55 | 12.0 |
| 5.7 | 4.06 | 4.05 | 4.11 | 0.17 | -0.09 | -0.02 | 0.55 | 0.96 | 1.00 | -0.01 | 0.14 | -0.04 | 2.029 | 0.206 | 11.89 | 12.0 |
| 5.8 | 4.13 | 4.04 | 4.08 | 0.17 | -0.12 | 0.02 | 0.43 | 0.91 | 0.94 | 0.01 | 0.14 | -0.01 | 2.029 | 0.187 | 11.02 | 11.9 |
| 5.9 | 4.27 | 4.04 | 4.07 | 0.16 | -0.14 | 0.02 | 0.37 | 0.80 | 0.81 | 0.00 | 0.12 | 0.02 | 2.038 | 0.162 | 9.67 | 12.0 |
| 6.0 | 4.42 | 4.15 | 4.20 | 0.17 | -0.14 | 0.00 | 0.38 | 0.64 | 0.64 | -0.01 | 0.08 | 0.05 | 2.067 | 0.133 | 8.10 | 12.3 |
| 6.1 | 4.56 | 4.38 | 4.43 | 0.18 | -0.11 | -0.03 | 0.39 | 0.59 | 0.57 | -0.01 | 0.07 | 0.05 | 2.114 | 0.122 | 7.53 | 12.9 |
| 6.2 | 4.76 | 4.57 | 4.66 | 0.20 | -0.12 | -0.07 | 0.47 | 0.66 | 0.61 | -0.02 | 0.07 | 0.03 | 2.163 | 0.134 | 8.42 | 13.7 |
| 6.3 | 4.89 | 4.72 | 4.85 | 0.22 | -0.11 | -0.06 | 0.68 | 0.76 | 0.72 | 0.00 | 0.03 | -0.02 | 2.201 | 0.163 | 10.40 | 14.3 |
| 6.4 | 4.86 | 4.86 | 5.00 | 0.20 | -0.04 | -0.03 | 0.87 | 0.89 | 0.87 | 0.02 | 0.02 | -0.04 | 2.224 | 0.198 | 12.82 | 14.7 |
| 6.5 | 4.81 | 4.92 | 5.10 | 0.21 | 0.01 | 0.00 | 0.95 | 1.14 | 1.03 | -0.05 | 0.11 | -0.07 | 2.235 | 0.233 | 15.35 | 15.0 |
| 6.6 | 4.79 | 4.74 | 5.17 | 0.35 | -0.04 | 0.10 | 0.98 | 1.25 | 1.24 | -0.02 | 0.19 | -0.06 | 2.229 | 0.259 | 17.31 | 15.0 |
| 6.7 | 4.82 | 4.77 | 5.12 | 0.33 | -0.15 | 0.12 | 0.99 | 1.17 | 1.47 | 0.14 | 0.24 | 0.09 | 2.231 | 0.271 | 18.43 | 15.1 |
| 6.8 | 4.87 | 4.85 | 4.95 | 0.21 | -0.26 | -0.02 | 1.01 | 1.20 | 1.51 | 0.14 | 0.13 | 0.10 | 2.229 | 0.278 | 19.13 | 15.1 |
| 6.9 | 4.97 | 4.91 | 4.98 | 0.20 | -0.21 | -0.02 | 1.06 | 1.24 | 1.44 | 0.06 | 0.04 | 0.03 | 2.243 | 0.278 | 19.44 | 15.3 |
| 7.0 | 5.04 | 5.03 | 5.05 | 0.25 | -0.19 | 0.01 | 1.15 | 1.26 | 1.44 | 0.01 | 0.02 | 0.04 | 2.263 | 0.283 | 20.11 | 15.6 |
| 7.1 | 5.11 | 5.12 | 5.19 | 0.33 | -0.15 | 0.01 | 1.22 | 1.37 | 1.45 | 0.04 | 0.00 | 0.04 | 2.286 | 0.294 | 21.16 | 16.0 |
| 7.2 | 5.21 | 5.25 | 5.38 | 0.33 | -0.13 | 0.05 | 1.30 | 1.40 | 1.53 | 0.07 | 0.03 | 0.04 | 2.318 | 0.304 | 22.21 | 16.5 |
| 7.3 | 5.35 | 5.45 | 5.56 | 0.40 | -0.13 | 0.05 | 1.44 | 1.58 | 1.73 | 0.09 | 0.05 | 0.13 | 2.359 | 0.336 | 24.86 | 17.2 |
| 7.4 | 5.39 | 5.57 | 5.65 | 0.43 | -0.16 | -0.05 | 1.73 | 1.84 | 2.02 | 0.17 | 0.07 | 0.18 | 2.385 | 0.390 | 29.28 | 17.8 |
| 7.5 | 5.23 | 5.59 | 5.62 | 0.43 | -0.19 | -0.17 | 1.87 | 2.19 | 2.29 | 0.24 | 0.05 | 0.10 | 2.382 | 0.443 | 33.71 | 18.1 |
| 7.6 | 5.26 | 5.37 | 5.55 | 0.42 | -0.20 | -0.13 | 1.82 | 2.45 | 2.53 | 0.34 | 0.02 | -0.04 | 2.371 | 0.478 | 36.83 | 18.2 |
| 7.7 | 5.41 | 5.19 | 5.36 | 0.30 | -0.21 | 0.00 | 1.97 | 2.45 | 2.69 | 0.40 | 0.03 | -0.04 | 2.360 | 0.502 | 39.17 | 18.2 |
| 7.8 | 5.44 | 5.19 | 5.20 | 0.20 | -0.26 | 0.00 | 2.20 | 2.43 | 2.67 | 0.33 | -0.02 | 0.06 | 2.354 | 0.517 | 40.85 | 18.2 |
| 7.9 | 5.37 | 5.29 | 5.32 | 0.25 | -0.24 | -0.02 | 2.39 | 2.46 | 2.54 | 0.21 | -0.08 | 0.07 | 2.366 | 0.521 | 41.71 | 18.4 |
| 8.0 | 5.32 | 5.44 | 5.54 | 0.40 | -0.25 | -0.10 | 2.52 | 2.64 | 2.78 | 0.24 | -0.11 | 0.11 | 2.396 | 0.553 | 44.82 | 19.0 |
| 8.1 | 5.27 | 5.47 | 5.50 | 0.48 | -0.19 | -0.14 | 2.67 | 2.93 | 3.06 | 0.37 | -0.21 | 0.03 | 2.403 | 0.600 | 49.28 | 19.4 |
| 8.2 | 5.22 | 5.38 | 5.47 | 0.43 | -0.11 | -0.13 | 2.82 | 3.22 | 3.21 | 0.57 | -0.15 | -0.01 | 2.402 | 0.642 | 53.37 | 19.8 |
| 8.3 | 5.08 | 5.18 | 5.45 | 0.24 | -0.15 | -0.12 | 2.93 | 3.41 | 3.46 | 0.60 | -0.14 | -0.05 | 2.388 | 0.684 | 57.55 | 20.0 |
| 8.4 | 4.98 | 5.03 | 5.37 | 0.25 | -0.11 | -0.06 | 2.99 | 3.47 | 3.64 | 0.52 | -0.18 | -0.07 | 2.373 | 0.709 | 60.40 | 20.1 |
| 8.5 | 4.90 | 4.95 | 5.29 | 0.27 | -0.07 | -0.05 | 2.97 | 3.59 | 3.92 | 0.60 | -0.15 | -0.02 | 2.364 | 0.739 | 63.62 | 20.2 |
| 8.6 | 4.95 | 4.75 | 5.05 | 0.24 | -0.09 | -0.07 | 2.90 | 3.66 | 4.12 | 0.68 | -0.09 | -0.02 | 2.344 | 0.759 | 66.17 | 20.3 |
| 8.7 | 5.13 | 4.74 | 4.74 | 0.11 | -0.20 | -0.14 | 2.96 | 3.55 | 4.17 | 0.75 | -0.11 | -0.02 | 2.334 | 0.763 | 67.24 | 20.3 |
| 8.8 | 5.29 | 4.82 | 4.68 | 0.07 | -0.19 | -0.13 | 3.11 | 3.60 | 3.99 | 0.65 | -0.22 | -0.14 | 2.346 | 0.760 | 67.79 | 20.4 |
| 8.9 | 5.51 | 5.03 | 4.83 | 0.17 | -0.22 | -0.14 | 3.46 | 3.74 | 4.03 | 0.77 | -0.27 | -0.16 | 2.395 | 0.781 | 70.50 | 21.1 |
| 9.0 | 5.44 | 5.04 | 4.97 | -0.02 | -0.15 | -0.07 | 3.96 | 4.29 | 4.23 | 1.00 | -0.44 | -0.32 | 2.426 | 0.858 | 78.27 | 22.2 |
| 9.1 | 5.14 | 4.60 | 4.96 | -0.38 | 0.03 | 0.11 | 4.36 | 4.51 | 4.63 | 0.88 | -0.46 | -0.32 | 2.403 | 0.936 | 86.33 | 23.0 |
| 9.2 | 4.69 | 4.51 | 4.78 | -0.31 | 0.14 | 0.26 | 4.51 | 4.51 | 4.93 | 0.56 | -0.39 | -0.25 | 2.371 | 0.980 | 91.40 | 23.2 |
| 9.3 | 4.49 | 4.41 | 4.61 | -0.09 | 0.13 | 0.27 | 4.30 | 4.72 | 5.18 | 0.65 | -0.30 | -0.03 | 2.349 | 1.007 | 94.95 | 23.2 |
| 9.4 | 4.67 | 4.17 | 4.38 | -0.13 | 0.11 | 0.13 | 4.40 | 4.95 | 5.52 | 0.90 | -0.39 | -0.08 | 2.349 | 1.054 | 100.45 | 23.8 |
| 9.5 | 4.62 | 3.90 | 4.00 | -0.38 | 0.29 | 0.29 | 4.78 | 4.96 | 5.75 | 1.02 | -0.47 | -0.16 | 2.325 | 1.111 | 106.94 | 24.5 |
| 9.6 | 4.26 | 3.81 | 3.59 | -0.62 | 0.49 | 0.43 | 5.10 | 5.06 | 5.95 | 1.04 | -0.35 | 0.05 | 2.293 | 1.170 | 113.88 | 25.2 |
| 9.7 | 3.90 | 3.56 | 3.04 | -0.96 | 0.54 | 0.30 | 5.11 | 5.33 | 6.04 | 0.93 | -0.13 | 0.22 | 2.237 | 1.228 | 120.68 | 25.9 |
| 9.8 | 3.74 | 3.06 | 2.49 | -1.12 | 0.47 | 0.21 | 5.12 | 5.40 | 5.79 | 0.54 | 0.01 | 0.24 | 2.162 | 1.257 | 124.86 | 26.0 |
| 9.9 | 3.53 | 2.67 | 2.29 | -0.98 | 0.41 | 0.13 | 5.21 | 5.15 | 5.46 | 0.35 | 0.08 | 0.25 | 2.099 | 1.256 | 126.01 | 25.4 |
| 10.0 | 3.34 | 2.60 | 2.15 | -1.01 | 0.35 | 0.11 | 5.32 | 4.92 | 5.36 | 0.33 | 0.18 | 0.26 | 2.068 | 1.257 | 127.45 | 25.3 |
| 10.1 | 2.96 | 2.50 | 1.83 | -1.10 | 0.18 | 0.00 | 5.35 | 4.91 | 5.12 | 0.12 | 0.17 | 0.31 | 2.013 | 1.274 | 130.37 | 25.3 |
| 10.2 | 2.77 | 2.29 | 1.87 | -1.02 | 0.14 | -0.08 | 5.20 | 4.80 | 4.67 | -0.10 | 0.05 | 0.20 | 1.965 | 1.244 | 128.66 | 24.4 |
| 10.3 | 2.67 | 2.23 | 2.13 | -0.85 | 0.21 | -0.02 | 5.26 | 4.61 | 4.67 | -0.23 | -0.03 | 0.18 | 1.966 | 1.233 | 128.74 | 24.0 |
| 10.4 | 2.33 | 2.18 | 2.06 | -0.72 | 0.36 | -0.08 | 5.38 | 4.59 | 4.82 | -0.19 | 0.00 | 0.22 | 1.947 | 1.266 | 133.43 | 24.5 |
| 10.5 | 1.88 | 1.97 | 1.87 | -0.76 | 0.40 | -0.13 | 5.16 | 4.44 | 4.80 | -0.21 | 0.18 | 0.15 | 1.881 | 1.277 | 135.85 | 24.5 |
| 10.6 | 1.69 | 2.01 | 1.74 | -0.71 | 0.30 | -0.13 | 4.78 | 4.11 | 4.69 | -0.33 | 0.28 | 0.11 | 1.828 | 1.238 | 132.96 | 23.5 |
| 10.7 | 1.82 | 2.29 | 1.75 | -0.61 | 0.23 | -0.10 | 4.37 | 3.97 | 4.55 | -0.37 | 0.30 | 0.08 | 1.826 | 1.176 | 127.54 | 22.2 |
| 10.8 | 2.17 | 2.54 | 1.75 | -0.57 | 0.14 | -0.09 | 4.47 | 4.10 | 4.59 | -0.43 | 0.36 | 0.07 | 1.877 | 1.169 | 127.97 | 22.2 |
| 10.9 | 1.99 | 2.63 | 1.65 | -0.42 | 0.01 | -0.05 | 4.76 | 4.41 | 4.55 | -0.47 | 0.28 | 0.13 | 1.886 | 1.212 | 133.93 | 23.1 |
| 11.0 | 1.71 | 2.42 | 1.63 | -0.34 | 0.05 | -0.19 | 4.69 | 4.66 | 4.55 | -0.39 | 0.19 | 0.15 | 1.862 | 1.244 | 138.73 | 23.6 |
| 11.1 | 1.55 | 2.24 | 1.49 | -0.33 | 0.09 | -0.21 | 4.50 | 4.67 | 4.49 | -0.36 | 0.23 | 0.01 | 1.823 | 1.249 | 140.50 | 23.6 |
| 11.2 | 1.61 | 2.18 | 1.54 | -0.30 | 0.04 | -0.17 | 4.30 | 4.72 | 4.40 | -0.36 | 0.27 | -0.01 | 1.815 | 1.232 | 139.89 | 23.2 |
| 11.3 | 1.70 | 2.06 | 1.54 | -0.30 | -0.04 | -0.16 | 4.33 | 4.81 | 4.51 | -0.33 | 0.27 | -0.08 | 1.823 | 1.248 | 142.94 | 23.5 |
| 11.4 | 1.62 | 1.87 | 1.36 | -0.31 | -0.07 | -0.07 | 4.38 | 4.88 | 4.51 | -0.38 | 0.17 | -0.11 | 1.801 | 1.275 | 147.31 | 24.0 |
| 11.5 | 1.60 | 1.71 | 1.33 | -0.27 | -0.03 | -0.03 | 4.32 | 4.83 | 4.37 | -0.40 | 0.16 | -0.04 | 1.777 | 1.269 | 147.92 | 23.7 |
| 11.6 | 1.61 | 1.64 | 1.40 | -0.24 | -0.06 | -0.10 | 4.39 | 4.80 | 4.40 | -0.42 | 0.14 | -0.07 | 1.781 | 1.273 | 149.65 | 23.8 |
| 11.7 | 1.53 | 1.55 | 1.33 | -0.21 | -0.03 | 0.00 | 4.46 | 4.88 | 4.53 | -0.47 | 0.04 | -0.17 | 1.778 | 1.300 | 154.14 | 24.4 |
| 11.8 | 1.42 | 1.41 | 1.19 | -0.07 | 0.11 | 0.14 | 4.52 | 4.86 | 4.53 | -0.52 | 0.03 | -0.08 | 1.756 | 1.320 | 157.91 | 24.7 |
| 11.9 | 1.28 | 1.28 | 1.15 | 0.04 | 0.21 | 0.09 | 4.53 | 4.91 | 4.53 | -0.38 | 0.17 | 0.03 | 1.740 | 1.338 | 161.43 | 25.1 |
| 12.0 | 1.14 | 1.10 | 1.02 | -0.01 | 0.11 | 0.09 | 4.52 | 4.85 | 4.57 | -0.30 | 0.33 | 0.01 | 1.711 | 1.358 | 165.11 | 25.5 |
| 12.1 | 1.03 | 1.07 | 0.97 | -0.09 | 0.01 | 0.12 | 4.42 | 4.77 | 4.54 | -0.28 | 0.31 | 0.10 | 1.690 | 1.355 | 166.13 | 25.4 |
| 12.2 | 1.06 | 1.01 | 0.88 | -0.11 | 0.01 | 0.03 | 4.41 | 4.91 | 4.67 | -0.41 | 0.34 | 0.15 | 1.695 | 1.375 | 170.04 | 25.9 |
| 12.5 | 0.52 | 0.56 | 0.40 | 0.11 | -0.22 | -0.16 | 4.38 | 4.80 | 4.43 | -0.29 | 0.19 | 0.19 | 1.589 | 1.426 | 180.69 | 27.2 |
| 13.0 | 0.23 | -0.39 | -0.15 | 0.23 | -0.20 | -0.12 | 4.19 | 4.36 | 4.35 | -0.14 | 0.11 | -0.13 | 1.449 | 1.484 | 195.59 | 29.4 |
| 13.5 | -0.20 | -0.41 | -0.53 | 0.15 | -0.20 | -0.11 | 3.83 | 3.66 | 3.72 | 0.13 | -0.18 | 0.01 | 1.299 | 1.437 | 196.66 | 29.5 |
| 14.0 | -0.32 | -0.54 | -0.56 | -0.10 | -0.06 | -0.07 | 3.37 | 3.44 | 3.28 | 0.00 | -0.01 | -0.11 | 1.209 | 1.391 | 197.35 | 29.1 |
| 14.5 | -0.69 | -0.96 | -0.76 | 0.09 | -0.07 | 0.02 | 3.31 | 3.28 | 2.96 | -0.13 | -0.03 | -0.04 | 1.114 | 1.430 | 210.12 | 31.6 |
| 15.0 | -1.05 | -1.13 | -1.01 | 0.12 | -0.04 | -0.03 | 2.78 | 2.65 | 2.80 | -0.06 | -0.06 | 0.03 | 0.969 | 1.415 | 215.12 | 34.1 |
| 15.5 | -1.02 | -1.18 | -1.18 | 0.05 | 0.01 | 0.01 | 2.10 | 2.15 | 2.18 | 0.07 | 0.05 | 0.01 | 0.804 | 1.331 | 209.15 | 36.0 |
| 16.0 | -0.93 | -0.97 | -1.03 | 0.01 | -0.07 | 0.01 | 1.96 | 1.87 | 1.86 | 0.06 | -0.05 | -0.03 | 0.760 | 1.247 | 202.16 | 34.7 |
| 16.5 | -0.80 | -0.98 | -0.89 | -0.10 | -0.02 | 0.04 | 1.67 | 1.48 | 1.50 | -0.05 | -0.03 | 0.04 | 0.670 | 1.157 | 193.52 | 35.2 |
| 17.0 | -0.69 | -0.73 | -0.74 | 0.05 | 0.04 | -0.01 | 1.47 | 1.31 | 1.36 | -0.07 | 0.00 | 0.00 | 0.647 | 1.067 | 183.87 | 32.8 |
| 17.5 | -0.61 | -0.66 | -0.73 | 0.03 | -0.02 | 0.01 | 1.31 | 1.22 | 1.21 | -0.03 | 0.02 | -0.02 | 0.612 | 1.019 | 180.75 | 32.7 |
| 18.0 | -0.55 | -0.54 | -0.55 | 0.04 | -0.04 | 0.03 | 1.14 | 1.08 | 1.03 | -0.01 | -0.01 | 0.01 | 0.575 | 0.939 | 171.32 | 31.6 |
| 18.5 | -0.40 | -0.47 | -0.44 | 0.01 | -0.01 | -0.02 | 0.98 | 0.95 | 0.98 | 0.01 | -0.02 | 0.01 | 0.561 | 0.866 | 162.32 | 29.6 |
| 19.0 | -0.32 | -0.35 | -0.39 | -0.02 | -0.02 | -0.01 | 0.92 | 0.87 | 0.88 | 0.01 | -0.01 | 0.00 | 0.550 | 0.810 | 155.95 | 28.1 |
| 19.5 | -0.24 | -0.31 | -0.32 | -0.02 | -0.02 | -0.01 | 0.89 | 0.84 | 0.83 | -0.03 | -0.02 | -0.02 | 0.553 | 0.773 | 152.73 | 26.6 |
| 20.0 | -0.21 | -0.25 | -0.28 | -0.03 | -0.01 | 0.00 | 0.88 | 0.79 | 0.77 | -0.05 | -0.02 | -0.02 | 0.549 | 0.741 | 150.26 | 25.7 |
| 20.5 | -0.23 | -0.23 | -0.25 | 0.00 | -0.01 | -0.01 | 0.83 | 0.73 | 0.68 | -0.06 | -0.01 | -0.02 | 0.522 | 0.713 | 148.15 | 26.3 |
| 21.0 | -0.26 | -0.22 | -0.17 | 0.06 | -0.02 | -0.01 | 0.73 | 0.68 | 0.62 | -0.06 | -0.01 | -0.01 | 0.496 | 0.681 | 144.95 | 26.5 |
| 21.5 | -0.21 | -0.17 | -0.15 | 0.07 | -0.01 | 0.00 | 0.61 | 0.60 | 0.60 | 0.01 | -0.02 | -0.01 | 0.474 | 0.634 | 138.10 | 26.4 |
| 22.0 | -0.13 | -0.15 | -0.12 | 0.03 | 0.00 | 0.00 | 0.51 | 0.50 | 0.54 | 0.03 | -0.02 | -0.01 | 0.450 | 0.577 | 128.75 | 26.3 |
| 22.5 | -0.07 | -0.07 | -0.09 | 0.01 | 0.00 | 0.00 | 0.52 | 0.49 | 0.48 | 0.02 | -0.02 | -0.02 | 0.461 | 0.538 | 122.61 | 24.0 |
| 23.0 | -0.07 | -0.07 | -0.06 | -0.01 | 0.00 | 0.01 | 0.48 | 0.44 | 0.44 | 0.04 | -0.03 | 0.00 | 0.444 | 0.511 | 119.19 | 24.4 |
| 23.5 | -0.05 | -0.05 | -0.03 | -0.03 | 0.01 | 0.01 | 0.42 | 0.39 | 0.38 | 0.00 | -0.01 | -0.01 | 0.419 | 0.471 | 112.12 | 25.0 |
| 24.0 | 0.01 | 0.00 | 0.03 | -0.01 | 0.00 | 0.00 | 0.37 | 0.33 | 0.34 | -0.01 | -0.01 | 0.00 | 0.425 | 0.409 | 99.54 | 22.8 |

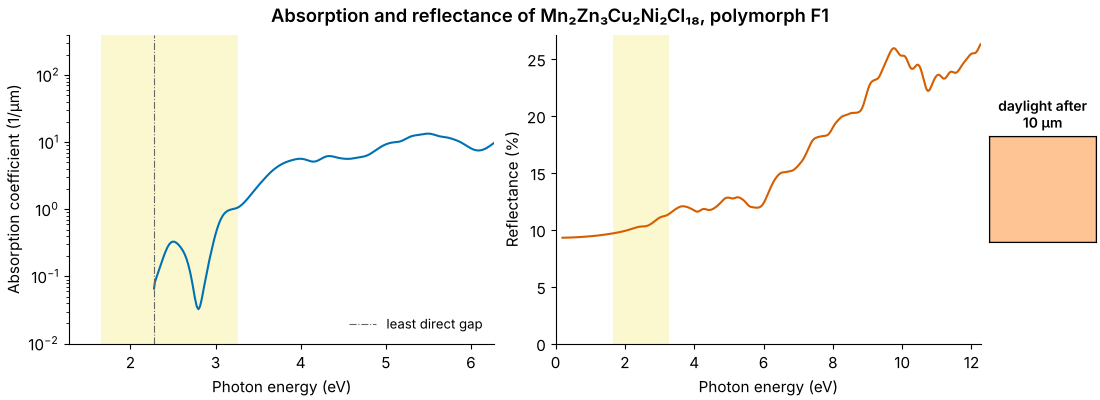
Ordering F1-1054 (P1). The absorption coefficient of the mean permittivity (left), and the reflectance face on as a mean over polarisations, smoothed by 0.05 eV (middle), moved up by 0.97 eV to HSE06's gap. Yellow marks the visible range. The square is the colour of daylight after 10 µm of the crystal, with no loss to reflection.

Daylight that has passed 10 µm of the crystal has the CIELAB coordinates L* 87, a* 29, b* 38, which is orange. With no shift it has L* 21, a* 59, b* 37, which is dark red. Daylight and the eye are the CIE's standards, D65 and the observer of 1931.

These are the most prominent peaks of the mean ε₂ between bands below 12 eV, after smoothing by 0.1 eV. The shares are those of the transitions within 0.25 eV of each, by the shells on which they start and end.

| Energy (eV) | ε₂ | Largest shares |
| --- | --- | --- |
| 5.44 | 0.96 | Cl p → Ni d 40%, Ni d → Ni d 13% and Cl p → Cu d 11% |
| 9.72 | 5.42 | Cl p → Cl p 13%, Cl p → Zn p 10% and Cl p → Cl s 9% |

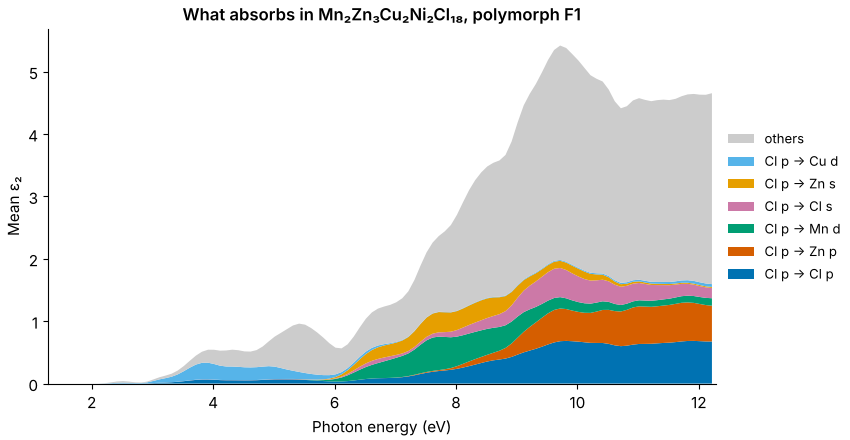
Ordering F1-1054 (P1). The mean ε₂, moved up by 0.97 eV to HSE06's gap, smoothed by 0.1 eV and split by the shells on which its transitions start and end. The shares are those at the coarser mesh's points, by the states' weights in the atoms' spheres.

#### Energy loss and films

A fast electron loses energy in proportion to −Im(1/ε), which peaks at a plasmon, where ε₁ passes through zero. A peak at which ε₁ stays far from zero comes from transitions between bands, and the main plasmon can lie above the range shown. Local fields, which are left out, move such peaks, and transitions above 30 eV count here only by their static part. The curve is highest near the end of its range, and isn't reliable there, since local fields can damp such a rise strongly and the calculated bands are running out.

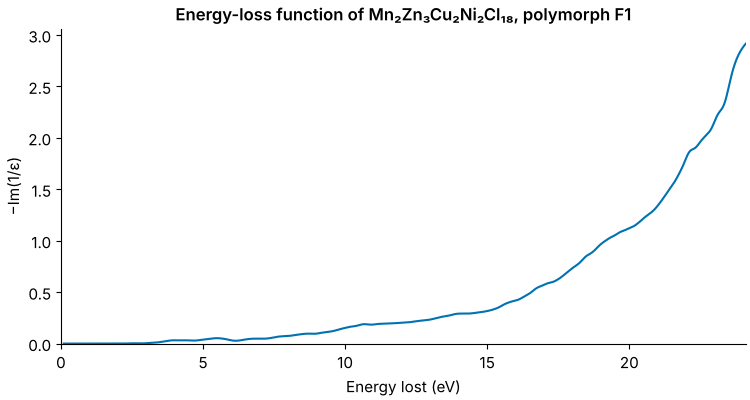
Ordering F1-1054 (P1). The loss function of the mean permittivity, as fast electrons would see it at small angles, moved up by 0.97 eV to HSE06's gap, smoothed by 0.1 eV.

A free-standing film of thickness d passes the share |(1 − r²) e^(iδ) / (1 − r² e^(2iδ))|² of the light, with r = (√ε − 1)/(√ε + 1) and δ = 2π √ε d/λ. The table gives it in %, for the mean permittivity.

| Wavelength (nm) | 50 nm | 200 nm | 1000 nm |
| --- | --- | --- | --- |
| 193 | 39.6 | 5.0 | 0.0 |
| 248 | 54.1 | 11.6 | 0.0 |
| 355 | 58.5 | 46.7 | 8.5 |
| 405 | 62.1 | 83.8 | 42.4 |
| 486 | 67.4 | 65.0 | 69.2 |
| 589 | 73.5 | 75.0 | 67.2 |
| 656 | 76.7 | 89.2 | 89.1 |
| 1064 | 88.5 | 77.6 | 68.9 |
| 1550 | 94.0 | 68.7 | 69.7 |
| 2500 | 97.6 | 77.0 | 68.8 |

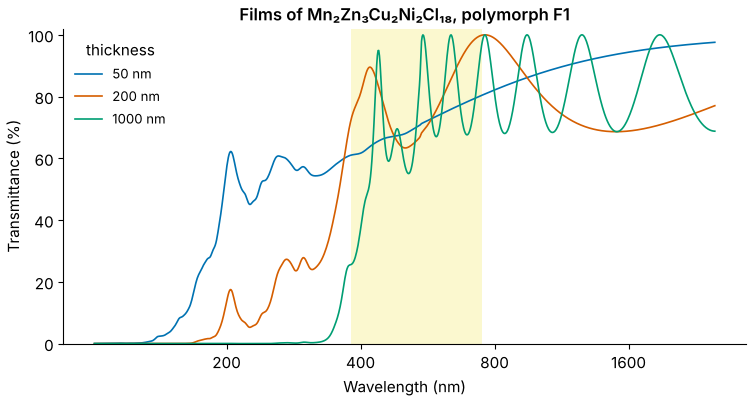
Ordering F1-1054 (P1). The transmittance of free-standing films of fine grains, with their interference fringes, moved up by 0.97 eV to HSE06's gap. Yellow marks the visible range.

#### Refractive index

Under the gap the principal indices are the roots of the tensor's eigenvalues, and the birefringence is the greatest less the least. The lattice's part, which lowers the index in the infrared, is left out.

| Wavelength (nm) | Least | Middle | Greatest | Mean | Birefringence |
| --- | --- | --- | --- | --- | --- |
| 589 | 1.853 | 1.929 | 1.988 | 1.924 | 0.135 |
| 656 | 1.847 | 1.919 | 1.972 | 1.912 | 0.125 |
| 1064 | 1.830 | 1.896 | 1.941 | 1.889 | 0.110 |
| 1550 | 1.826 | 1.889 | 1.932 | 1.882 | 0.107 |
| 2500 | 1.823 | 1.886 | 1.928 | 1.879 | 0.105 |
| 5000 | 1.822 | 1.884 | 1.926 | 1.877 | 0.104 |

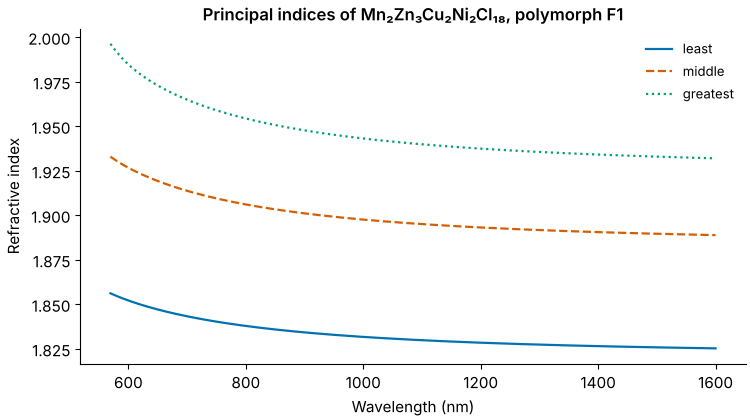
Ordering F1-1054 (P1). The three principal refractive indices where the crystal doesn't absorb by direct transitions, moved up by 0.97 eV to HSE06's gap. The lattice's part is left out.

Up to 1.71 eV the mean permittivity fits Sellmeier's form n² = 2.6194 + 0.9044 λ²/(λ² − 0.05580), with λ in µm, and misses by 3.8e-05 as a root mean square. From it come the group index, n − λ dn/dλ, and the dispersion of the group velocity, λ³/(2πc²) d²n/dλ². The lattice's part, which turns the dispersion negative in the infrared, is left out.

| Wavelength (nm) | Index | Group index | Dispersion (fs²/mm) |
| --- | --- | --- | --- |
| 1064 | 1.890 | 1.916 | 157 |
| 1550 | 1.883 | 1.895 | 99 |
| 2500 | 1.879 | 1.884 | 59 |

#### As a solar absorber

A film of thickness d with a mirror behind it absorbs the share 1 − exp(−2αd) of each energy in the standard spectrum AM1.5G (ASTM G173, 1000 W/m²), which gives its short-circuit current J. Its dark current is taken as the emission of a perfect absorber with its gap of 2.2271 eV, without spin–orbit coupling, at 300 K: J₀ = 2πq (kT)³ (x² + 2x + 2) exp(−x)/(h³c²) = 8.02e-32 mA/cm², with q the electron's charge and x the gap over kT. So a weak edge lowers the current, and isn't allowed to raise the open-circuit voltage, V = kT ln(J/J₀ + 1)/q. The efficiency is the greatest power on the diode's curve, J × V × the fill factor, over the sunlight's. All the sunlight above the gap would give 10.2 mA/cm² and 18.0%, which is Shockley and Queisser's limit. Defects, reflection and transport are left out.

| Thickness (nm) | J (mA/cm²) | Share of the light above the gap (%) | V (V) | Fill factor | Efficiency (%) |
| --- | --- | --- | --- | --- | --- |
| 50 | 0.41 | 4 | 1.828 | 0.927 | 0.7 |
| 100 | 0.76 | 8 | 1.844 | 0.927 | 1.3 |
| 200 | 1.34 | 13 | 1.859 | 0.927 | 2.3 |
| 500 | 2.55 | 25 | 1.875 | 0.928 | 4.4 |
| 1000 | 3.87 | 38 | 1.886 | 0.928 | 6.8 |
| 2000 | 5.47 | 54 | 1.895 | 0.929 | 9.6 |
| 5000 | 7.55 | 74 | 1.903 | 0.929 | 13.3 |

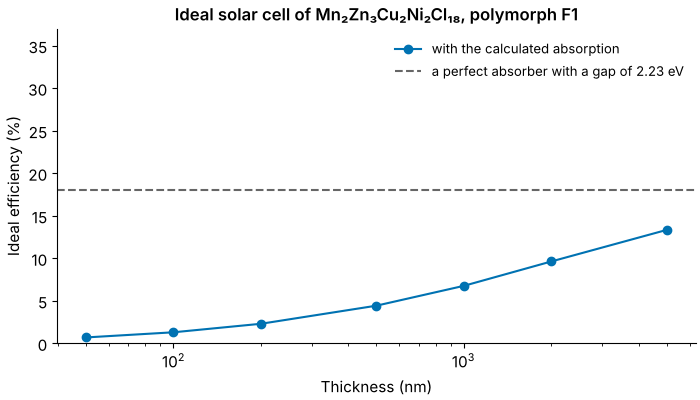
Ordering F1-1054 (P1). An ideal solar cell's efficiency against the film's thickness, with two passes of the light and a perfect absorber's dark current.

#### Error bars

Each value was found again from the coarser mesh's spectrum, and with the gap raised by its own error bar. Its error bar is the root of the sum of the two changes' squares. That covers the sampling of the Brillouin zone alone, and not along a₃, where both meshes have the same count. The last column has each value with r²SCAN+rVV10+U's own gap. Neither covers excitons, local fields or the lattice's motion.

|  | Finer mesh | Coarser mesh | Gap raised by its error bar | ± | With no shift |
| --- | --- | --- | --- | --- | --- |
| Mean electronic permittivity after the shift | 3.524 | 3.534 | 3.521 | 0.011 | 3.814 |
| Least principal permittivity | 3.317 | 3.328 | 3.314 | 0.011 | 3.556 |
| Greatest principal permittivity | 3.707 | 3.715 | 3.703 | 0.009 | 4.046 |
| Mean index at 589 nm | 1.9235 | 1.9260 | 1.9223 | 0.0027 | – |
| Birefringence at 589 nm without local fields | 0.1349 | 0.1325 | 0.1341 | 0.0025 | – |
| Energy at which absorption first reaches 1 per µm (eV) | 3.190 | 3.232 | 3.196 | 0.042 | 2.407 |
| Absorption 0.5 eV above the least direct gap (1/µm) | 0.04 | 0.03 | 0.04 | 0.01 | 0.02 |
| Absorption 1 eV above the least direct gap (1/µm) | 1.09 | 1.14 | 1.10 | 0.04 | 0.76 |
| Ideal solar efficiency of a 500 nm film (%) | 4.43 | 4.18 | 4.36 | 0.26 | 10.28 |
| Ideal solar efficiency of a 2 µm film (%) | 9.63 | 9.07 | 9.50 | 0.57 | 18.21 |
| Solar limit of a perfect absorber with the same gap (%) | 18.02 | 18.02 | 17.77 | 0.24 | 32.96 |
| Reflectance at 589 nm (%) | 9.98 | 10.02 | 9.96 | 0.04 | 11.76 |

The error bar of HSE06's gaps is the 0.0115 eV between its two meshes, and covers the mesh alone.

### Ordering F1-1 (P1)

#### Set-up

The cell has 54 atoms, and these vectors in Å, which fix the axes x, y and z and all fractional coordinates: a₁ = (6.8220, -0.0156, -0.0087); a₂ = (-1.0738, 9.0515, 0.0111); a₃ = (-0.5756, -0.2740, 18.2844). The ground state is that of r²SCAN+rVV10 in VASP, at 600 eV on a 3×2×1 mesh, with 532 valence electrons. A Hubbard U − J of 1.7 eV on the d shell of Mn, 2.3 eV on the d shell of Ni and 3.3 eV on the d shell of Cu is added, as calculated in VASP for this composition (for Mn chosen within the range tried to match half of HSE06's gap; for Ni and Cu chosen within the range tried to match HSE06's moment), and the structure is kept as it was relaxed, without a U and with the relaxation's own spins. The spins are parallel, as in the relaxation, which need not be the lowest order.

```
       N       E                     dE             d eps       ncg     rms          rms(c)
DAV:   1     0.130890390797E+05    0.13089E+05   -0.21889E+05  7800   0.309E+03
DAV:   2     0.371533249607E+04   -0.93737E+04   -0.84808E+04  7605   0.122E+03
DAV:   3     0.464326783793E+03   -0.32510E+04   -0.29993E+04  9495   0.713E+02
DAV:   4    -0.382477328457E+03   -0.84680E+03   -0.75200E+03 11025   0.470E+02
DAV:   5    -0.562320291664E+03   -0.17984E+03   -0.16673E+03 10950   0.283E+02
DAV:   6    -0.608025389464E+03   -0.45705E+02   -0.44661E+02 11040   0.157E+02    0.620E+01
DAV:   7    -0.472277855644E+03    0.13575E+03   -0.44867E+02 10380   0.242E+02    0.686E+01
DAV:   8    -0.460156032517E+03    0.12122E+02   -0.10457E+02 10170   0.175E+02    0.213E+01
DAV:   9    -0.466686494346E+03   -0.65305E+01   -0.27368E+01 10980   0.535E+01    0.152E+01
DAV:  10    -0.468640650012E+03   -0.19542E+01   -0.10625E+01 10935   0.533E+01    0.844E+00
DAV:  11    -0.469303591731E+03   -0.66294E+00   -0.83050E+00 10920   0.301E+01    0.512E+00
DAV:  12    -0.469827464464E+03   -0.52387E+00   -0.27844E+00 10095   0.245E+01    0.279E+00
DAV:  13    -0.469954139797E+03   -0.12668E+00   -0.71003E-01 10890   0.764E+00    0.178E+00
DAV:  14    -0.469940196471E+03    0.13943E-01   -0.18446E-01 10980   0.414E+00    0.986E-01
DAV:  15    -0.469941950597E+03   -0.17541E-02   -0.82000E-02 11010   0.204E+00    0.557E-01
DAV:  16    -0.469940400047E+03    0.15506E-02   -0.23392E-02 10455   0.266E+00    0.294E-01
DAV:  17    -0.469939014356E+03    0.13857E-02   -0.81046E-03 10980   0.152E+00    0.154E-01
DAV:  18    -0.469939182891E+03   -0.16853E-03   -0.44379E-03 10545   0.848E-01    0.118E-01
DAV:  19    -0.469939000652E+03    0.18224E-03   -0.14235E-03 10305   0.310E-01    0.862E-02
DAV:  20    -0.469938588792E+03    0.41186E-03   -0.37200E-04  8325   0.358E-01    0.523E-02
DAV:  21    -0.469938482124E+03    0.10667E-03   -0.39295E-04  8190   0.362E-01    0.305E-02
DAV:  22    -0.469938532000E+03   -0.49876E-04   -0.59724E-04  9585   0.215E-01    0.293E-02
DAV:  23    -0.469938575791E+03   -0.43790E-04   -0.20887E-04  9045   0.125E-01    0.295E-02
DAV:  24    -0.469938607533E+03   -0.31742E-04   -0.14534E-05  4920   0.885E-02    0.269E-02
DAV:  25    -0.469938602757E+03    0.47754E-05   -0.14259E-05  4980   0.183E-01
   1 F= -.46993860E+03 E0= -.46993860E+03  d E =-.202830E-29  mag=    31.9987
```

Its density was then held while many empty bands were found on other meshes. ε₂ is the sum of the squared dipoles of all the vertical transitions at each energy, broadened by Gaussians of 0.1 eV, since tetrahedra need too much memory in so large a cell. This treats electrons and holes as independent, so it has no excitons, no local fields and no transitions that need a phonon. These are the optical run's main settings.

```
ENCUT = 600
NBANDS = 595
ISMEAR = 0
SIGMA = 0.1
ISPIN = 2
LDAU = True
LDAUL = -1 2 2 2 -1
LDAUU = 0.0 1.7 2.3 3.3 0.0
METAGGA = R2SCAN
LUSE_VDW = True
BPARAM = 11.95
CPARAM = 0.0093
ICHARG = 11
LOPTICS = True
OMEGAMAX = 120
NEDOS = 12001
CSHIFT = 1e-06
```

#### Convergence

On the 2×1×1 mesh VASP's real part begins with the static tensor:

```
  frequency dependent      REAL DIELECTRIC FUNCTION (independent particle, no local field effects) density-density
     E(ev)        X           Y           Z
    0.000000    3.606161    3.894061    3.990964
```

On the 3×2×1 mesh VASP's real part begins with the static tensor:

```
  frequency dependent      REAL DIELECTRIC FUNCTION (independent particle, no local field effects) density-density
     E(ev)        X           Y           Z
    0.000000    3.593402    3.871574    3.987047
```

| Mesh | Distinct points | Bands | Complete to (eV) | Least direct gap (eV) | ε₁(0) along x | Along y | Along z | Mean |
| --- | --- | --- | --- | --- | --- | --- | --- | --- |
| 2×1×1 | 2 | 600 | 23.72 | 1.858 | 3.606 | 3.894 | 3.991 | 3.830 |
| 3×2×1 | 4 | 600 | 23.35 | 1.858 | 3.593 | 3.871 | 3.987 | 3.817 |

A run is complete up to its top band's lowest level, measured from the valence top. VASP rounds the number of bands up to suit its processors, so two meshes can have unlike numbers. The finer mesh is the one used from here on. As a check, the static limit was also summed directly from the dipoles at the mesh's points, as ε = 1 + (8π e²/V) Σ w r²/ΔE, where r² is the squared dipole as a mean over x, y and z, with e² = 14.400 eV Å, V = 1128.71 Å³ and w each point's weight with its spins. That gives 3.817, against 3.817 from VASP. Up to 21 eV, where both runs are complete, this sum is 3.774 on the coarser mesh and 3.761 on the finer. The table shows how this sum and the oscillator strengths build up with the transitions' energy.

| Up to (eV) | ε₁(0) so far | Electrons' worth of strength |
| --- | --- | --- |
| 2 | 1.000 | 0.00 |
| 3 | 1.063 | 0.39 |
| 4 | 1.163 | 1.36 |
| 5 | 1.280 | 3.31 |
| 6 | 1.398 | 6.31 |
| 7 | 1.586 | 12.91 |
| 8 | 1.866 | 25.88 |
| 9 | 2.236 | 47.87 |
| 10 | 2.562 | 71.82 |
| 12 | 3.093 | 124.27 |
| 14 | 3.437 | 171.22 |
| 16 | 3.603 | 201.23 |
| 18 | 3.687 | 221.07 |
| 20 | 3.742 | 237.02 |
| 22 | 3.775 | 249.10 |
| 24 | 3.795 | 257.62 |
| 26 | 3.806 | 262.95 |
| 28 | 3.810 | 265.49 |
| 30 | 3.811 | 265.95 |
| all | 3.817 | 282.18 |

A complete set of bands would give about the cell's 532 electrons, so 250 are missing, all in transitions above 23.35 eV. One electron's strength at the energy ΔE adds (4π e² ħ²/mV)/ΔE² = 1.22 eV²/ΔE² to the static permittivity. So the permittivity here is too low, by at most 250 × 1.22/23.35² = 0.56, and by less as far as those transitions lie higher.

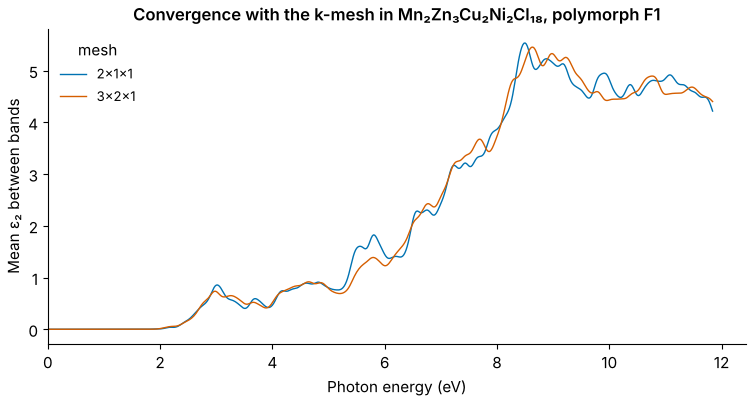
Ordering F1-1 (P1). The mean ε₂ of transitions between bands on each k-mesh, as calculated, with no shift and no further smoothing.

#### The gap

The band edges were sought on the finer mesh and in a further run at the held density, at Γ and at the points where the band edges lay without a U. These are VASP's levels in eV round the gap, where the edges and the least direct gap lie.

```
 spin component 1
 k-point     1 :       0.0000    0.0000    0.0000
  band No.  band energies     occupation
    281       2.1572      1.00000
    282       2.2680      1.00000
    283       6.5899      0.00000
    284       7.0296      0.00000
 spin component 2
 k-point     2 :       0.5000    0.0000    0.0000
  band No.  band energies     occupation
    249       1.5205      1.00000
    250       1.6137      1.00000
    251       3.6685      0.00000
    252       3.8008      0.00000
 spin component 2
 k-point     1 :       0.0000    0.0000    0.0000
  band No.  band energies     occupation
    249       1.7058      1.00000
    250       1.8119      1.00000
    251       3.6700      0.00000
    252       3.7887      0.00000
```

So r²SCAN+rVV10+U has the valence top at Γ, spin 1 and the conduction bottom at (0.5, 0, 0), spin 2, and its gap is 3.6685 − 2.2680 = 1.401 eV. The least direct gap is 1.858 eV, at Γ, spin 2.

A semilocal functional tends to make gaps too narrow, so the levels were calculated again in the hybrid HSE06, with no U. A gap needs fewer k-points than a spectrum does. It was run at 500 eV on a 2×2×1 mesh, with the points where the band edges lay without a U added at no weight where the mesh lacks them. r²SCAN+U was run first with the same settings and no rVV10, to give the starting orbitals and a gap to compare with.

```
 spin component 1
 k-point     1 :       0.0000    0.0000    0.0000
  band No.  band energies     occupation
    281       2.1593      1.00000
    282       2.2699      1.00000
    283       6.6444      0.00000
    284       7.0589      0.00000
 k-point     2 :       0.5000    0.0000    0.0000
  band No.  band energies     occupation
    281       2.1169      1.00000
    282       2.1457      1.00000
    283       7.0753      0.00000
    284       7.1597      0.00000
 k-point     3 :       0.0000    0.5000    0.0000
  band No.  band energies     occupation
    281       2.1237      1.00000
    282       2.1600      1.00000
    283       6.9222      0.00000
    284       7.1527      0.00000
 k-point     4 :       0.5000    0.5000    0.0000
  band No.  band energies     occupation
    281       2.1580      1.00000
    282       2.2426      1.00000
    283       7.0020      0.00000
    284       7.1080      0.00000
 spin component 2
 k-point     1 :       0.0000    0.0000    0.0000
  band No.  band energies     occupation
    249       1.7110      1.00000
    250       1.8161      1.00000
    251       3.6705      0.00000
    252       3.7888      0.00000
 k-point     2 :       0.5000    0.0000    0.0000
  band No.  band energies     occupation
    249       1.5275      1.00000
    250       1.6197      1.00000
    251       3.6690      0.00000
    252       3.8008      0.00000
 k-point     3 :       0.0000    0.5000    0.0000
  band No.  band energies     occupation
    249       1.6388      1.00000
    250       1.6748      1.00000
    251       3.6755      0.00000
    252       3.7960      0.00000
 k-point     4 :       0.5000    0.5000    0.0000
  band No.  band energies     occupation
    249       1.6159      1.00000
    250       1.7504      1.00000
    251       3.6718      0.00000
    252       3.8204      0.00000
```

Its gap is 3.6690 − 2.2699 = 1.399 eV, and its least direct gap among these few points 1.854 eV. The hybrid then took these settings and cycles.

```
ENCUT = 500
NBANDS = 304
ISPIN = 2
GGA = PE
LHFCALC = True
HFSCREEN = 0.20787
PRECFOCK = Fast
```

```
       N       E                     dE             d eps       ncg     rms          rms(c)
DAV:   1    -0.257904666745E+03   -0.25790E+03   -0.48144E+00  7984   0.399E+01    0.329E+00
DAV:   2    -0.258109792577E+03   -0.20513E+00   -0.21707E+00  9552   0.103E+01    0.360E+00
DAV:   3    -0.258111686971E+03   -0.18944E-02   -0.19286E-01  8432   0.752E+00    0.316E+00
DAV:   4    -0.258123979549E+03   -0.12293E-01   -0.10589E-01  8288   0.248E+00    0.246E+00
DAV:   5    -0.258124488398E+03   -0.50885E-03   -0.16969E-02  7072   0.218E+00    0.183E+00
DAV:   6    -0.258123490099E+03    0.99830E-03   -0.39377E-03  4336   0.159E+00    0.137E+00
DAV:   7    -0.258123491888E+03   -0.17888E-05   -0.37616E-03  4240   0.658E-01
   1 F= -.25812349E+03 E0= -.25812349E+03  d E =-.276538E-14  mag=    32.0000
```

These are its levels at every point that was run.

```
 spin component 1
 k-point     1 :       0.0000    0.0000    0.0000
  band No.  band energies     occupation
    281       1.5159      1.00000
    282       1.6397      1.00000
    283       6.9031      0.00000
    284       7.4331      0.00000
 k-point     2 :       0.5000    0.0000    0.0000
  band No.  band energies     occupation
    281       1.4760      1.00000
    282       1.4971      1.00000
    283       7.4698      0.00000
    284       7.5576      0.00000
 k-point     3 :       0.0000    0.5000    0.0000
  band No.  band energies     occupation
    281       1.4764      1.00000
    282       1.5102      1.00000
    283       7.2944      0.00000
    284       7.5186      0.00000
 k-point     4 :       0.5000    0.5000    0.0000
  band No.  band energies     occupation
    281       1.5211      1.00000
    282       1.6093      1.00000
    283       7.3747      0.00000
    284       7.4948      0.00000
 spin component 2
 k-point     1 :       0.0000    0.0000    0.0000
  band No.  band energies     occupation
    249       1.1126      1.00000
    250       1.2276      1.00000
    251       4.0184      0.00000
    252       4.1475      0.00000
 k-point     2 :       0.5000    0.0000    0.0000
  band No.  band energies     occupation
    249       0.9130      1.00000
    250       1.0131      1.00000
    251       4.0182      0.00000
    252       4.1581      0.00000
 k-point     3 :       0.0000    0.5000    0.0000
  band No.  band energies     occupation
    249       1.0384      1.00000
    250       1.0642      1.00000
    251       4.0253      0.00000
    252       4.1512      0.00000
 k-point     4 :       0.5000    0.5000    0.0000
  band No.  band energies     occupation
    249       1.0116      1.00000
    250       1.1535      1.00000
    251       4.0225      0.00000
    252       4.1767      0.00000
```

The valence top lies at Γ in spin 1 and the conduction bottom at (0.5, 0, 0) in spin 2, so the gap is 4.0182 − 1.6397 = 2.379 eV. Among these points the least direct gap is 2.791 eV, at Γ. At the same settings the hybrid thus changes the gap by +0.979 eV. Those settings, with no rVV10, a lower cutoff and fewer points, take the gap from r²SCAN+rVV10+U's 1.401 to 1.399 eV, which no error bar here covers. Against the gap of the spectrum's own bands, HSE06's lies 2.3785 − 1.4005 = 0.9780 eV higher. Moving all their empty levels up by that puts their least direct gap at 1.858 + 0.978 = 2.84 eV.

HSE06's gap in this composition was used in choosing U, so the two gaps aren't independent.

These are the gaps within each spin, from the levels of those two runs.

| Spin | r²SCAN+U (eV) | HSE06 (eV) | Change |
| --- | --- | --- | --- |
| 1 | 4.374 | 5.263 | +0.889 |
| 2 | 1.853 | 2.791 | +0.938 |

For an error bar both were run again on a 2×1×1 mesh. First r²SCAN+U, then HSE06:

```
 spin component 1
 k-point     1 :       0.0000    0.0000    0.0000
  band No.  band energies     occupation
    281       2.1593      1.00000
    282       2.2699      1.00000
    283       6.6444      0.00000
    284       7.0587      0.00000
 spin component 2
 k-point     2 :       0.5000    0.0000    0.0000
  band No.  band energies     occupation
    249       1.5270      1.00000
    250       1.6198      1.00000
    251       3.6684      0.00000
    252       3.8000      0.00000
```

```
 spin component 1
 k-point     1 :       0.0000    0.0000    0.0000
  band No.  band energies     occupation
    281       1.5123      1.00000
    282       1.6354      1.00000
    283       6.9083      0.00000
    284       7.4362      0.00000
 spin component 2
 k-point     1 :       0.0000    0.0000    0.0000
  band No.  band energies     occupation
    249       1.1097      1.00000
    250       1.2235      1.00000
    251       4.0213      0.00000
    252       4.1496      0.00000
```

Here the gaps are 3.6684 − 2.2699 = 1.399 eV and 4.0213 − 1.6354 = 2.386 eV, so the hybrid's change is +0.987 eV. HSE06's gaps on the two meshes differ by |2.3785 − 2.3859| = 0.0074 eV.

Spin–orbit coupling was left out, since without a U no p, d or f shell of arsenic or a heavier element makes up 5% of either band edge.

#### Which transitions are allowed

A transition's oscillator strength along an axis is f = ΔE |r|² / (ħ²/2m), with r the dipole between its two states, read from VASP's file WAVEDER. It is added up over degenerate levels, for one spin. ħ²/2m is 3.810 eV Å². Here and below, physical constants are CODATA's. V1 is the highest filled band and C1 the lowest empty one. Here a transition counts as allowed if f reaches 0.05 along some axis, as forbidden if it stays under 0.001, and as weak in between. These are the lowest at the points of the further run, among those from at most the 11 highest filled bands to at most the 7 lowest empty ones, with r²SCAN+rVV10+U's own energies.

At Γ:

| ΔE (eV) | Spin | From | To | r² along x, y, z (Å²) | f along x | f along y | f along z | Kind |
| --- | --- | --- | --- | --- | --- | --- | --- | --- |
| 1.858 | 2 | V1 (Cl p 56% and Cu d 40%) | C1 (Cu d 80% and Cl p 19%) | 0.0009, 0.0028, 0.0005 | 0.0004 | 0.0014 | 0.0002 | weak |
| 1.964 | 2 | V2 (Cl p 56% and Cu d 38%) | C1 (Cu d 80% and Cl p 19%) | 0.0055, 0.0000, 0.0004 | 0.0029 | 0.0000 | 0.0002 | weak |
| 1.977 | 2 | V1 (Cl p 56% and Cu d 40%) | C2 (Cu d 79% and Cl p 19%) | 0.0004, 0.0007, 0.0001 | 0.0002 | 0.0004 | 0.0000 | forbidden |
| 2.032 | 2 | V1 (Cl p 56% and Cu d 40%) | C3 (Cu d 78% and Cl p 20%) | 0.0012, 0.0004, 0.0000 | 0.0007 | 0.0002 | 0.0000 | forbidden |
| 2.043 | 2 | V3 (Cl p 52% and Cu d 41%) | C1 (Cu d 80% and Cl p 19%) | 0.0002, 0.0002, 0.0003 | 0.0001 | 0.0001 | 0.0002 | forbidden |
| 2.083 | 2 | V2 (Cl p 56% and Cu d 38%) | C2 (Cu d 79% and Cl p 19%) | 0.0002, 0.0001, 0.0012 | 0.0001 | 0.0001 | 0.0006 | forbidden |
| 2.119 | 2 | V1 (Cl p 56% and Cu d 40%) | C4 (Cu d 78% and Cl p 20%) | 0.0014, 0.0000, 0.0009 | 0.0008 | 0.0000 | 0.0005 | forbidden |
| 2.138 | 2 | V2 (Cl p 56% and Cu d 38%) | C3 (Cu d 78% and Cl p 20%) | 0.0014, 0.0010, 0.0005 | 0.0008 | 0.0006 | 0.0003 | forbidden |
| 2.149 | 2 | V4 (Cl p 55% and Cu d 40%) | C1 (Cu d 80% and Cl p 19%) | 0.0001, 0.0000, 0.0019 | 0.0000 | 0.0000 | 0.0011 | weak |
| 2.162 | 2 | V3 (Cl p 52% and Cu d 41%) | C2 (Cu d 79% and Cl p 19%) | 0.0091, 0.0405, 0.0008 | 0.0052 | 0.0230 | 0.0005 | weak |
| 2.217 | 2 | V3 (Cl p 52% and Cu d 41%) | C3 (Cu d 78% and Cl p 20%) | 0.0000, 0.0009, 0.0001 | 0.0000 | 0.0006 | 0.0000 | forbidden |
| 2.225 | 2 | V2 (Cl p 56% and Cu d 38%) | C4 (Cu d 78% and Cl p 20%) | 0.0000, 0.0023, 0.0001 | 0.0000 | 0.0013 | 0.0001 | weak |

At (0.5, 0, 0):

| ΔE (eV) | Spin | From | To | r² along x, y, z (Å²) | f along x | f along y | f along z | Kind |
| --- | --- | --- | --- | --- | --- | --- | --- | --- |
| 2.055 | 2 | V1 (Cl p 51% and Cu d 43%) | C1 (Cu d 80% and Cl p 18%) | 0.0001, 0.0001, 0.0001 | 0.0000 | 0.0001 | 0.0000 | forbidden |
| 2.148 | 2 | V2 (Cl p 50% and Cu d 42%) | C1 (Cu d 80% and Cl p 18%) | 0.0015, 0.0020, 0.0000 | 0.0008 | 0.0011 | 0.0000 | weak |
| 2.187 | 2 | V1 (Cl p 51% and Cu d 43%) | C2 (Cu d 79% and Cl p 19%) | 0.0027, 0.0008, 0.0000 | 0.0015 | 0.0005 | 0.0000 | weak |
| 2.197 | 2 | V3 (Cl p 51% and Cu d 42%) | C1 (Cu d 80% and Cl p 18%) | 0.0018, 0.0000, 0.0006 | 0.0010 | 0.0000 | 0.0003 | weak |
| 2.233 | 2 | V1 (Cl p 51% and Cu d 43%) | C3 (Cu d 78% and Cl p 20%) | 0.0037, 0.0002, 0.0023 | 0.0022 | 0.0001 | 0.0014 | weak |
| 2.280 | 2 | V2 (Cl p 50% and Cu d 42%) | C2 (Cu d 79% and Cl p 19%) | 0.0011, 0.0008, 0.0015 | 0.0007 | 0.0005 | 0.0009 | forbidden |
| 2.294 | 2 | V4 (Cl p 52% and Cu d 38%) | C1 (Cu d 80% and Cl p 18%) | 0.0003, 0.0046, 0.0002 | 0.0002 | 0.0027 | 0.0001 | weak |
| 2.325 | 2 | V1 (Cl p 51% and Cu d 43%) | C4 (Cu d 78% and Cl p 20%) | 0.0000, 0.0003, 0.0030 | 0.0000 | 0.0002 | 0.0018 | weak |
| 2.326 | 2 | V2 (Cl p 50% and Cu d 42%) | C3 (Cu d 78% and Cl p 20%) | 0.0003, 0.0005, 0.0003 | 0.0002 | 0.0003 | 0.0002 | forbidden |
| 2.329 | 2 | V3 (Cl p 51% and Cu d 42%) | C2 (Cu d 79% and Cl p 19%) | 0.0004, 0.0001, 0.0011 | 0.0003 | 0.0001 | 0.0006 | forbidden |
| 2.375 | 2 | V3 (Cl p 51% and Cu d 42%) | C3 (Cu d 78% and Cl p 20%) | 0.0037, 0.0070, 0.0022 | 0.0023 | 0.0044 | 0.0013 | weak |
| 2.418 | 2 | V2 (Cl p 50% and Cu d 42%) | C4 (Cu d 78% and Cl p 20%) | 0.0014, 0.0075, 0.0073 | 0.0009 | 0.0048 | 0.0046 | weak |

The lowest transition, at Γ, goes from Cl p 56% and Cu d 40% to Cu d 80% and Cl p 19%. It is weak, with f = 0.001 along y. None of the transitions listed is allowed.

#### The spectrum

These are rows of VASP's imaginary part, every 0.1 eV and then every 0.5, on the 3×2×1 mesh, from just under the gap, before any shift.

```
  frequency dependent IMAGINARY DIELECTRIC FUNCTION (independent particle, no local field effects) density-density
     E(ev)      X         Y         Z
    1.600000    0.000001    0.000002    0.000000
    1.700000    0.000038    0.000111    0.000020
    1.800000    0.000545    0.001073    0.000227
    1.900000    0.003822    0.003162    0.001207
    2.000000    0.016686    0.017072    0.005173
    2.100000    0.033562    0.060252    0.013715
    2.200000    0.039172    0.099305    0.025933
    2.300000    0.035378    0.098160    0.058700
    2.400000    0.039444    0.134519    0.159605
    2.500000    0.062678    0.190237    0.252594
    2.600000    0.105332    0.263495    0.392733
    2.700000    0.157419    0.399659    0.658479
    2.800000    0.198132    0.567019    0.873858
    2.900000    0.195778    0.777016    1.005428
    3.000000    0.181167    0.913765    1.066036
    3.100000    0.154345    0.837346    0.928398
    3.200000    0.157180    0.838558    0.938310
    3.300000    0.155449    0.706782    1.075650
    3.400000    0.132380    0.632004    0.982219
    3.500000    0.127464    0.538154    0.822065
    3.600000    0.170051    0.490959    0.854460
    3.700000    0.211864    0.536582    0.788884
    3.800000    0.211908    0.525525    0.608257
    3.900000    0.206064    0.506085    0.519002
    4.000000    0.258530    0.651695    0.645464
    4.100000    0.399235    0.808371    0.808027
    4.200000    0.460383    0.974280    0.771396
    4.300000    0.449483    1.051382    0.852211
    4.400000    0.482295    1.028934    0.988743
    4.500000    0.510718    1.018644    1.015913
    4.600000    0.529661    1.075584    1.110786
    4.700000    0.555536    1.032044    1.118663
    4.800000    0.575538    0.992338    1.091708
    4.900000    0.573676    0.976060    1.124668
    5.000000    0.622663    0.787838    0.952149
    5.100000    0.642498    0.671925    0.829783
    5.200000    0.579876    0.679187    0.814378
    5.300000    0.657220    0.712674    0.806997
    5.400000    0.873808    0.849920    0.960005
    5.500000    1.070631    1.165775    1.088307
    5.600000    1.124995    1.344648    1.237055
    5.700000    1.104485    1.317335    1.547458
    5.800000    1.101443    1.326367    1.743687
    5.900000    1.037447    1.299333    1.601075
    6.000000    1.023460    1.257213    1.377053
    6.100000    1.206563    1.332071    1.392395
    6.200000    1.396352    1.423439    1.594960
    6.300000    1.485097    1.594086    1.691805
    6.400000    1.574739    1.844637    1.886071
    6.500000    1.651569    2.105307    2.336389
    6.600000    1.636454    2.217520    2.647121
    6.700000    1.831428    2.250374    2.993025
    6.800000    2.042429    2.156868    3.061539
    6.900000    2.173981    2.264103    2.655453
    7.000000    2.497830    2.597809    2.604051
    7.100000    2.792801    2.902854    2.724165
    7.200000    2.915841    3.306576    3.108820
    7.300000    2.891734    3.426358    3.441728
    7.400000    2.934899    3.376540    3.633581
    7.500000    2.982482    3.472693    3.727972
    7.600000    3.108417    3.549817    3.993638
    7.700000    3.180007    3.560093    4.249801
    7.800000    3.194511    3.407409    3.891348
    7.900000    3.298618    3.435035    3.701847
    8.000000    3.565415    3.886384    3.730440
    8.100000    3.875923    4.283282    4.104354
    8.200000    4.441161    4.581067    4.704233
    8.300000    4.704461    4.732654    5.025897
    8.400000    4.644935    4.811108    5.255139
    8.500000    4.903342    5.044364    5.667713
    8.600000    4.980575    5.360349    6.040954
    8.700000    4.737536    5.327625    5.950044
    8.800000    4.612729    5.160655    5.479267
    8.900000    4.908735    5.431662    5.356516
    9.000000    5.072815    5.528871    5.361318
    9.100000    5.312101    5.107817    5.168313
    9.200000    5.654929    4.827748    5.217313
    9.300000    5.525646    4.808351    5.150483
    9.400000    5.212924    4.759208    4.938434
    9.500000    5.021563    4.790522    4.655383
    9.600000    4.778168    4.632320    4.568222
    9.700000    4.662825    4.392705    4.658708
    9.800000    4.756053    4.366682    4.653363
    9.900000    4.526196    4.372821    4.473061
   10.000000    4.304293    4.536003    4.448478
   10.100000    4.345333    4.574846    4.410550
   10.200000    4.533177    4.478118    4.340887
   10.300000    4.541467    4.430740    4.426501
   10.400000    4.459182    4.655417    4.513469
   10.500000    4.385014    4.872782    4.558484
   10.600000    4.565230    5.011249    4.726229
   10.700000    4.740111    5.102484    4.831334
   10.800000    4.697654    5.144596    4.798281
   10.900000    4.508959    4.982333    4.587898
   11.000000    4.355036    4.835212    4.451904
   11.100000    4.348331    4.775833    4.534036
   11.200000    4.412258    4.662618    4.610501
   11.300000    4.572314    4.564719    4.577207
   11.400000    4.651610    4.678173    4.588011
   11.500000    4.670166    4.822329    4.518053
   11.600000    4.490698    4.815896    4.453574
   11.700000    4.452300    4.530021    4.525836
   11.800000    4.355617    4.377090    4.593342
   12.000000    4.114031    4.333440    4.413433
   12.500000    3.848791    3.711189    3.730936
   13.000000    3.545998    3.566784    3.298461
   13.500000    3.225164    3.250053    3.057825
   14.000000    2.857903    2.745665    2.812163
   14.500000    2.226321    2.228269    2.226228
   15.000000    1.829599    1.855722    1.813915
   15.500000    1.674955    1.578991    1.556844
   16.000000    1.483740    1.387913    1.394532
   16.500000    1.343538    1.245821    1.244523
   17.000000    1.126706    1.096297    1.032932
   17.500000    0.987849    0.979816    0.988704
   18.000000    0.931367    0.893187    0.927529
   18.500000    0.909634    0.868841    0.818272
   19.000000    0.876836    0.788201    0.757011
   19.500000    0.844343    0.743863    0.687493
   20.000000    0.765882    0.693086    0.631841
   20.500000    0.646230    0.591251    0.601795
   21.000000    0.512060    0.524101    0.514694
   21.500000    0.527246    0.510631    0.500221
   22.000000    0.501682    0.461648    0.429283
   22.500000    0.424863    0.392687    0.393977
   23.000000    0.373059    0.346997    0.326768
```

Every transition under 30 eV was moved up by the 0.978 eV that brings the gap to HSE06's, with its dipole kept, and ε₁ was found again. That takes the mean static permittivity from 3.82 to 3.53, with principal values from 3.33 to 3.69.

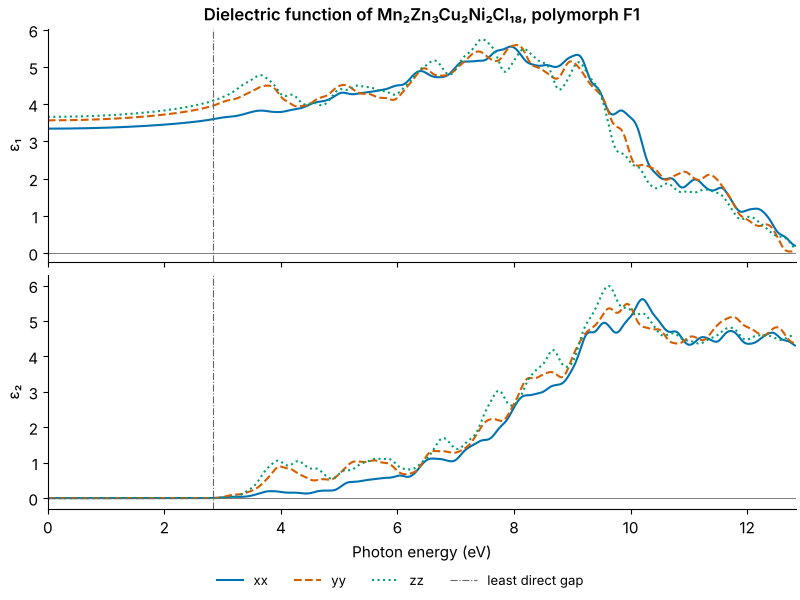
Ordering F1-1 (P1). The real (top) and imaginary (bottom) diagonal parts of the dielectric tensor from independent transitions in r²SCAN+rVV10+U, moved up by 0.98 eV to HSE06's gap, smoothed by 0.05 eV.

The table gives the tensor that results, in the axes above, each value as a mean over 0.02 eV. The complex index is n + ik = √ε, the absorption coefficient is α = 4πk/λ, and the reflectance face on is |(√ε − 1)/(√ε + 1)|². In the table n, k and α are those of the mean of the tensor's diagonal, and R is the mean over its three principal polarisations.

| Energy (eV) | ε₁ xx | ε₁ yy | ε₁ zz | ε₁ xy | ε₁ xz | ε₁ yz | ε₂ xx | ε₂ yy | ε₂ zz | ε₂ xy | ε₂ xz | ε₂ yz | n | k | α (1/µm) | R (%) |
| --- | --- | --- | --- | --- | --- | --- | --- | --- | --- | --- | --- | --- | --- | --- | --- | --- |
| 0.0 | 3.35 | 3.57 | 3.66 | 0.04 | 0.06 | 0.04 | 0.00 | 0.00 | 0.00 | 0.00 | 0.00 | 0.00 | 1.878 | 0.000 | 0.00 | 9.3 |
| 0.5 | 3.35 | 3.58 | 3.67 | 0.04 | 0.07 | 0.04 | 0.00 | 0.00 | 0.00 | 0.00 | 0.00 | 0.00 | 1.880 | 0.000 | 0.00 | 9.3 |
| 1.0 | 3.37 | 3.60 | 3.70 | 0.04 | 0.07 | 0.04 | 0.00 | 0.00 | 0.00 | 0.00 | 0.00 | 0.00 | 1.886 | 0.000 | 0.00 | 9.4 |
| 1.5 | 3.40 | 3.65 | 3.75 | 0.04 | 0.07 | 0.05 | 0.00 | 0.00 | 0.00 | 0.00 | 0.00 | 0.00 | 1.898 | 0.000 | 0.00 | 9.6 |
| 1.9 | 3.44 | 3.71 | 3.82 | 0.03 | 0.08 | 0.05 | 0.00 | 0.00 | 0.00 | 0.00 | 0.00 | 0.00 | 1.912 | 0.000 | 0.00 | 9.8 |
| 2.0 | 3.45 | 3.72 | 3.83 | 0.03 | 0.08 | 0.05 | 0.00 | 0.00 | 0.00 | 0.00 | 0.00 | 0.00 | 1.916 | 0.000 | 0.00 | 9.9 |
| 2.1 | 3.47 | 3.74 | 3.86 | 0.03 | 0.08 | 0.06 | 0.00 | 0.00 | 0.00 | 0.00 | 0.00 | 0.00 | 1.920 | 0.000 | 0.00 | 9.9 |
| 2.2 | 3.48 | 3.76 | 3.88 | 0.03 | 0.09 | 0.06 | 0.00 | 0.00 | 0.00 | 0.00 | 0.00 | 0.00 | 1.925 | 0.000 | 0.00 | 10.0 |
| 2.3 | 3.49 | 3.79 | 3.90 | 0.03 | 0.09 | 0.06 | 0.00 | 0.00 | 0.00 | 0.00 | 0.00 | 0.00 | 1.931 | 0.000 | 0.00 | 10.1 |
| 2.4 | 3.51 | 3.81 | 3.93 | 0.03 | 0.09 | 0.06 | 0.00 | 0.00 | 0.00 | 0.00 | 0.00 | 0.00 | 1.937 | 0.000 | 0.00 | 10.2 |
| 2.5 | 3.53 | 3.84 | 3.96 | 0.03 | 0.10 | 0.07 | 0.00 | 0.00 | 0.00 | 0.00 | 0.00 | 0.00 | 1.943 | 0.000 | 0.00 | 10.3 |
| 2.6 | 3.54 | 3.87 | 4.00 | 0.03 | 0.10 | 0.07 | 0.00 | 0.00 | 0.00 | 0.00 | 0.00 | 0.00 | 1.950 | 0.000 | 0.00 | 10.4 |
| 2.7 | 3.57 | 3.90 | 4.03 | 0.03 | 0.11 | 0.07 | 0.00 | 0.00 | 0.00 | 0.00 | 0.00 | 0.00 | 1.958 | 0.000 | 0.00 | 10.5 |
| 2.8 | 3.59 | 3.94 | 4.08 | 0.03 | 0.12 | 0.08 | 0.00 | 0.00 | 0.00 | 0.00 | 0.00 | 0.00 | 1.967 | 0.000 | 0.00 | 10.6 |
| 2.9 | 3.62 | 4.00 | 4.13 | 0.03 | 0.13 | 0.09 | 0.01 | 0.00 | 0.00 | 0.00 | 0.00 | 0.00 | 1.979 | 0.001 | 0.03 | 10.8 |
| 3.0 | 3.65 | 4.06 | 4.19 | 0.04 | 0.14 | 0.10 | 0.02 | 0.02 | 0.01 | 0.01 | 0.00 | 0.00 | 1.992 | 0.004 | 0.13 | 11.0 |
| 3.1 | 3.66 | 4.11 | 4.26 | 0.03 | 0.15 | 0.11 | 0.04 | 0.07 | 0.02 | 0.03 | 0.01 | 0.01 | 2.003 | 0.010 | 0.33 | 11.1 |
| 3.2 | 3.68 | 4.13 | 4.35 | 0.01 | 0.16 | 0.13 | 0.04 | 0.10 | 0.03 | 0.04 | 0.01 | 0.02 | 2.013 | 0.014 | 0.45 | 11.3 |
| 3.3 | 3.71 | 4.19 | 4.48 | -0.02 | 0.18 | 0.14 | 0.03 | 0.10 | 0.07 | 0.03 | 0.02 | 0.04 | 2.031 | 0.017 | 0.57 | 11.5 |
| 3.4 | 3.75 | 4.28 | 4.58 | -0.04 | 0.20 | 0.15 | 0.04 | 0.15 | 0.19 | 0.02 | 0.04 | 0.08 | 2.050 | 0.030 | 1.05 | 11.8 |
| 3.5 | 3.80 | 4.35 | 4.66 | -0.06 | 0.23 | 0.13 | 0.07 | 0.21 | 0.28 | 0.00 | 0.06 | 0.12 | 2.066 | 0.045 | 1.59 | 12.1 |
| 3.6 | 3.83 | 4.43 | 4.78 | -0.09 | 0.27 | 0.08 | 0.12 | 0.29 | 0.44 | -0.03 | 0.10 | 0.16 | 2.086 | 0.068 | 2.47 | 12.4 |
| 3.7 | 3.83 | 4.50 | 4.78 | -0.11 | 0.28 | 0.01 | 0.17 | 0.44 | 0.72 | -0.08 | 0.20 | 0.16 | 2.094 | 0.106 | 3.99 | 12.6 |
| 3.8 | 3.81 | 4.51 | 4.64 | -0.08 | 0.22 | -0.05 | 0.20 | 0.60 | 0.89 | -0.15 | 0.28 | 0.05 | 2.082 | 0.136 | 5.22 | 12.5 |
| 3.9 | 3.79 | 4.44 | 4.51 | -0.03 | 0.13 | 0.05 | 0.19 | 0.83 | 1.05 | -0.20 | 0.33 | -0.06 | 2.068 | 0.168 | 6.62 | 12.5 |
| 4.0 | 3.79 | 4.18 | 4.24 | 0.05 | 0.02 | 0.20 | 0.18 | 0.91 | 1.05 | -0.21 | 0.28 | 0.03 | 2.025 | 0.176 | 7.12 | 11.9 |
| 4.1 | 3.82 | 4.09 | 4.21 | 0.09 | 0.03 | 0.15 | 0.15 | 0.83 | 0.90 | -0.20 | 0.20 | 0.15 | 2.016 | 0.155 | 6.46 | 11.7 |
| 4.2 | 3.86 | 3.97 | 4.29 | 0.15 | 0.06 | 0.12 | 0.16 | 0.82 | 0.96 | -0.17 | 0.25 | 0.18 | 2.016 | 0.160 | 6.81 | 11.7 |
| 4.3 | 3.88 | 3.94 | 4.13 | 0.15 | -0.03 | 0.07 | 0.15 | 0.67 | 1.08 | -0.10 | 0.27 | 0.24 | 2.001 | 0.158 | 6.90 | 11.5 |
| 4.4 | 3.92 | 3.96 | 3.97 | 0.13 | -0.07 | -0.02 | 0.13 | 0.62 | 0.94 | -0.10 | 0.19 | 0.24 | 1.993 | 0.141 | 6.30 | 11.3 |
| 4.5 | 4.00 | 4.00 | 4.03 | 0.13 | -0.02 | -0.09 | 0.13 | 0.52 | 0.82 | -0.08 | 0.16 | 0.20 | 2.006 | 0.122 | 5.55 | 11.4 |
| 4.6 | 4.06 | 4.13 | 4.04 | 0.12 | -0.03 | -0.10 | 0.18 | 0.49 | 0.86 | -0.09 | 0.19 | 0.13 | 2.023 | 0.127 | 5.90 | 11.7 |
| 4.7 | 4.07 | 4.19 | 3.95 | 0.13 | -0.07 | -0.09 | 0.21 | 0.54 | 0.75 | -0.10 | 0.17 | 0.10 | 2.022 | 0.124 | 5.90 | 11.6 |
| 4.8 | 4.11 | 4.23 | 4.05 | 0.15 | -0.07 | -0.10 | 0.21 | 0.52 | 0.58 | -0.10 | 0.14 | 0.06 | 2.035 | 0.107 | 5.22 | 11.8 |
| 4.9 | 4.19 | 4.39 | 4.26 | 0.18 | -0.07 | -0.05 | 0.21 | 0.53 | 0.53 | -0.11 | 0.13 | 0.02 | 2.072 | 0.102 | 5.06 | 12.3 |
| 5.0 | 4.30 | 4.50 | 4.43 | 0.22 | -0.08 | -0.01 | 0.29 | 0.68 | 0.69 | -0.07 | 0.10 | 0.05 | 2.105 | 0.131 | 6.65 | 12.8 |
| 5.1 | 4.32 | 4.53 | 4.37 | 0.20 | -0.05 | -0.03 | 0.42 | 0.85 | 0.81 | -0.02 | 0.05 | 0.07 | 2.106 | 0.164 | 8.48 | 12.9 |
| 5.2 | 4.26 | 4.45 | 4.42 | 0.18 | 0.03 | -0.03 | 0.46 | 1.01 | 0.77 | -0.04 | 0.07 | 0.07 | 2.100 | 0.178 | 9.39 | 12.9 |
| 5.3 | 4.28 | 4.32 | 4.52 | 0.20 | 0.05 | -0.07 | 0.46 | 1.04 | 0.89 | -0.01 | 0.15 | 0.07 | 2.100 | 0.190 | 10.20 | 12.9 |
| 5.4 | 4.31 | 4.28 | 4.47 | 0.17 | -0.02 | -0.05 | 0.49 | 1.02 | 1.00 | -0.01 | 0.20 | -0.02 | 2.096 | 0.200 | 10.93 | 12.9 |
| 5.5 | 4.33 | 4.29 | 4.47 | 0.18 | -0.07 | 0.07 | 0.52 | 1.02 | 1.03 | -0.01 | 0.18 | 0.03 | 2.098 | 0.205 | 11.40 | 13.0 |
| 5.6 | 4.35 | 4.23 | 4.43 | 0.16 | -0.08 | 0.01 | 0.53 | 1.08 | 1.12 | 0.00 | 0.15 | 0.15 | 2.094 | 0.218 | 12.38 | 13.0 |
| 5.7 | 4.38 | 4.16 | 4.35 | 0.16 | -0.08 | -0.07 | 0.56 | 1.01 | 1.10 | -0.03 | 0.16 | 0.09 | 2.084 | 0.214 | 12.35 | 12.8 |
| 5.8 | 4.40 | 4.19 | 4.36 | 0.21 | -0.11 | -0.04 | 0.57 | 1.00 | 1.11 | -0.02 | 0.18 | 0.08 | 2.089 | 0.214 | 12.59 | 12.9 |
| 5.9 | 4.46 | 4.10 | 4.26 | 0.21 | -0.19 | -0.07 | 0.57 | 0.94 | 1.10 | 0.02 | 0.14 | 0.10 | 2.078 | 0.210 | 12.54 | 12.7 |
| 6.0 | 4.52 | 4.15 | 4.26 | 0.17 | -0.17 | -0.09 | 0.64 | 0.75 | 0.91 | 0.04 | 0.03 | 0.09 | 2.085 | 0.184 | 11.19 | 12.7 |
| 6.1 | 4.51 | 4.35 | 4.44 | 0.13 | -0.08 | -0.13 | 0.63 | 0.67 | 0.82 | 0.01 | 0.03 | 0.09 | 2.112 | 0.167 | 10.33 | 13.0 |
| 6.2 | 4.66 | 4.53 | 4.58 | 0.14 | -0.08 | -0.17 | 0.58 | 0.69 | 0.81 | -0.05 | 0.09 | 0.01 | 2.149 | 0.161 | 10.12 | 13.5 |
| 6.3 | 4.84 | 4.73 | 4.79 | 0.18 | -0.14 | -0.12 | 0.70 | 0.73 | 0.83 | -0.08 | 0.10 | -0.04 | 2.194 | 0.171 | 10.94 | 14.2 |
| 6.4 | 4.91 | 4.95 | 4.97 | 0.22 | -0.15 | -0.11 | 0.91 | 0.90 | 0.99 | -0.08 | 0.03 | -0.04 | 2.233 | 0.210 | 13.60 | 14.9 |
| 6.5 | 4.84 | 4.98 | 5.04 | 0.26 | -0.09 | -0.10 | 1.09 | 1.22 | 1.11 | -0.12 | 0.02 | -0.14 | 2.240 | 0.254 | 16.76 | 15.2 |
| 6.6 | 4.74 | 4.81 | 5.19 | 0.42 | -0.10 | 0.08 | 1.12 | 1.34 | 1.30 | -0.10 | 0.06 | -0.14 | 2.234 | 0.281 | 18.81 | 15.2 |
| 6.7 | 4.73 | 4.77 | 5.15 | 0.46 | -0.13 | 0.12 | 1.11 | 1.32 | 1.61 | 0.09 | 0.06 | 0.05 | 2.230 | 0.302 | 20.50 | 15.2 |
| 6.8 | 4.73 | 4.77 | 4.89 | 0.33 | -0.19 | -0.08 | 1.09 | 1.33 | 1.73 | 0.18 | 0.01 | 0.10 | 2.213 | 0.312 | 21.52 | 15.1 |
| 6.9 | 4.81 | 4.80 | 4.76 | 0.24 | -0.12 | -0.07 | 1.03 | 1.29 | 1.56 | 0.11 | -0.09 | -0.06 | 2.208 | 0.293 | 20.47 | 14.9 |
| 7.0 | 5.01 | 4.94 | 4.92 | 0.31 | -0.03 | 0.01 | 1.05 | 1.27 | 1.37 | 0.03 | -0.06 | -0.04 | 2.244 | 0.274 | 19.44 | 15.3 |
| 7.1 | 5.15 | 5.08 | 5.21 | 0.38 | 0.01 | 0.04 | 1.25 | 1.35 | 1.42 | 0.10 | 0.01 | 0.00 | 2.288 | 0.293 | 21.11 | 16.0 |
| 7.2 | 5.15 | 5.23 | 5.36 | 0.36 | -0.03 | 0.02 | 1.41 | 1.44 | 1.62 | 0.14 | 0.08 | 0.04 | 2.312 | 0.322 | 23.51 | 16.5 |
| 7.3 | 5.15 | 5.39 | 5.48 | 0.40 | -0.10 | -0.01 | 1.50 | 1.64 | 1.71 | 0.15 | 0.07 | 0.05 | 2.337 | 0.346 | 25.63 | 16.9 |
| 7.4 | 5.18 | 5.44 | 5.75 | 0.44 | -0.10 | -0.04 | 1.60 | 1.91 | 1.97 | 0.22 | 0.04 | 0.04 | 2.367 | 0.386 | 28.95 | 17.5 |
| 7.5 | 5.16 | 5.34 | 5.74 | 0.39 | -0.11 | -0.04 | 1.65 | 2.16 | 2.44 | 0.36 | 0.03 | 0.00 | 2.368 | 0.440 | 33.42 | 17.9 |
| 7.6 | 5.32 | 5.21 | 5.59 | 0.22 | -0.10 | 0.03 | 1.67 | 2.23 | 2.71 | 0.34 | 0.02 | 0.03 | 2.364 | 0.466 | 35.89 | 18.0 |
| 7.7 | 5.45 | 5.14 | 5.35 | 0.21 | -0.08 | -0.03 | 1.89 | 2.23 | 3.05 | 0.23 | 0.04 | 0.12 | 2.360 | 0.506 | 39.48 | 18.3 |
| 7.8 | 5.45 | 5.27 | 4.86 | 0.27 | -0.11 | -0.14 | 2.07 | 2.14 | 2.99 | 0.16 | 0.10 | 0.09 | 2.336 | 0.514 | 40.61 | 18.1 |
| 7.9 | 5.55 | 5.53 | 4.91 | 0.42 | -0.24 | -0.19 | 2.24 | 2.35 | 2.61 | 0.17 | 0.09 | -0.01 | 2.364 | 0.507 | 40.59 | 18.3 |
| 8.0 | 5.54 | 5.58 | 5.18 | 0.50 | -0.32 | -0.15 | 2.57 | 2.66 | 2.62 | 0.30 | -0.07 | -0.12 | 2.394 | 0.546 | 44.30 | 18.9 |
| 8.1 | 5.38 | 5.61 | 5.43 | 0.52 | -0.21 | -0.05 | 2.83 | 3.00 | 2.78 | 0.45 | -0.21 | -0.16 | 2.413 | 0.594 | 48.79 | 19.5 |
| 8.2 | 5.15 | 5.35 | 5.51 | 0.41 | -0.08 | 0.03 | 2.91 | 3.38 | 3.22 | 0.57 | -0.19 | -0.13 | 2.403 | 0.660 | 54.84 | 19.9 |
| 8.3 | 5.08 | 5.03 | 5.33 | 0.36 | -0.09 | 0.05 | 2.90 | 3.38 | 3.47 | 0.58 | -0.11 | -0.08 | 2.370 | 0.686 | 57.72 | 19.8 |
| 8.4 | 5.03 | 5.01 | 5.20 | 0.32 | -0.10 | 0.07 | 2.96 | 3.40 | 3.67 | 0.68 | -0.20 | -0.02 | 2.362 | 0.707 | 60.19 | 19.9 |
| 8.5 | 5.05 | 4.91 | 5.11 | 0.22 | 0.06 | -0.01 | 2.98 | 3.49 | 3.75 | 0.73 | -0.19 | 0.01 | 2.355 | 0.723 | 62.33 | 20.0 |
| 8.6 | 5.05 | 4.80 | 5.05 | 0.12 | 0.03 | -0.02 | 3.13 | 3.56 | 4.09 | 0.76 | -0.05 | -0.05 | 2.356 | 0.763 | 66.48 | 20.5 |
| 8.7 | 4.99 | 4.67 | 4.52 | -0.03 | 0.01 | 0.03 | 3.19 | 3.55 | 4.23 | 0.72 | -0.08 | -0.06 | 2.313 | 0.790 | 69.69 | 20.4 |
| 8.8 | 5.04 | 4.74 | 4.35 | -0.04 | 0.03 | 0.03 | 3.20 | 3.37 | 3.81 | 0.56 | 0.00 | -0.03 | 2.297 | 0.753 | 67.20 | 19.8 |
| 8.9 | 5.22 | 5.10 | 4.60 | 0.08 | -0.10 | 0.02 | 3.34 | 3.52 | 3.69 | 0.54 | 0.07 | 0.02 | 2.352 | 0.747 | 67.40 | 20.3 |
| 9.0 | 5.29 | 5.17 | 4.92 | 0.20 | -0.21 | -0.11 | 3.63 | 3.98 | 3.77 | 0.58 | 0.00 | 0.02 | 2.399 | 0.791 | 72.17 | 21.2 |
| 9.1 | 5.36 | 5.02 | 5.19 | 0.33 | -0.34 | -0.15 | 3.98 | 4.33 | 4.25 | 0.91 | -0.10 | -0.19 | 2.435 | 0.860 | 79.33 | 22.3 |
| 9.2 | 5.16 | 4.81 | 5.01 | -0.02 | -0.35 | 0.03 | 4.54 | 4.61 | 4.81 | 1.28 | -0.41 | -0.28 | 2.431 | 0.957 | 89.25 | 23.3 |
| 9.3 | 4.63 | 4.54 | 4.70 | -0.48 | -0.08 | 0.12 | 4.71 | 4.76 | 5.06 | 1.16 | -0.57 | -0.26 | 2.380 | 1.018 | 95.99 | 23.8 |
| 9.4 | 4.50 | 4.40 | 4.55 | -0.54 | 0.12 | 0.30 | 4.66 | 4.88 | 5.34 | 0.93 | -0.58 | -0.29 | 2.363 | 1.050 | 100.02 | 24.1 |
| 9.5 | 4.29 | 4.25 | 4.23 | -0.62 | 0.36 | 0.44 | 4.95 | 5.10 | 5.73 | 0.95 | -0.56 | -0.05 | 2.348 | 1.120 | 107.87 | 24.9 |
| 9.6 | 3.84 | 3.90 | 3.64 | -0.82 | 0.63 | 0.32 | 4.93 | 5.38 | 6.04 | 0.88 | -0.32 | 0.10 | 2.284 | 1.193 | 116.13 | 25.6 |
| 9.7 | 3.68 | 3.43 | 2.91 | -0.98 | 0.57 | 0.31 | 4.69 | 5.31 | 5.88 | 0.69 | 0.06 | 0.10 | 2.191 | 1.208 | 118.75 | 25.3 |
| 9.8 | 3.85 | 3.40 | 2.68 | -1.02 | 0.37 | 0.30 | 4.66 | 5.19 | 5.43 | 0.49 | 0.12 | 0.23 | 2.166 | 1.176 | 116.83 | 24.6 |
| 9.9 | 3.80 | 3.18 | 2.68 | -1.04 | 0.30 | 0.17 | 4.96 | 5.49 | 5.37 | 0.33 | 0.18 | 0.29 | 2.167 | 1.216 | 122.02 | 25.1 |
| 10.0 | 3.64 | 2.58 | 2.40 | -1.03 | 0.17 | 0.08 | 5.10 | 5.46 | 5.33 | 0.16 | 0.15 | 0.25 | 2.109 | 1.255 | 127.25 | 25.4 |
| 10.1 | 3.50 | 2.31 | 2.35 | -0.94 | 0.22 | 0.07 | 5.41 | 5.02 | 5.14 | -0.01 | 0.13 | 0.23 | 2.071 | 1.253 | 128.23 | 25.1 |
| 10.2 | 2.94 | 2.39 | 2.21 | -0.81 | 0.14 | 0.05 | 5.68 | 4.82 | 5.26 | -0.09 | 0.26 | 0.23 | 2.041 | 1.287 | 133.06 | 25.3 |
| 10.3 | 2.38 | 2.33 | 1.88 | -0.71 | -0.07 | 0.03 | 5.45 | 4.81 | 5.10 | -0.06 | 0.20 | 0.25 | 1.971 | 1.299 | 135.60 | 25.2 |
| 10.4 | 2.20 | 2.28 | 1.75 | -0.74 | -0.08 | -0.01 | 5.15 | 4.74 | 4.87 | -0.05 | -0.04 | 0.24 | 1.926 | 1.278 | 134.73 | 24.7 |
| 10.5 | 2.02 | 2.13 | 1.75 | -0.77 | 0.09 | 0.00 | 4.98 | 4.80 | 4.61 | -0.07 | -0.04 | 0.26 | 1.891 | 1.268 | 134.93 | 24.3 |
| 10.6 | 1.97 | 1.93 | 1.89 | -0.87 | 0.05 | -0.12 | 4.73 | 4.55 | 4.58 | -0.20 | -0.02 | 0.31 | 1.863 | 1.241 | 133.29 | 23.8 |
| 10.7 | 2.04 | 2.05 | 1.83 | -0.78 | 0.10 | -0.20 | 4.67 | 4.38 | 4.66 | -0.44 | -0.10 | 0.18 | 1.865 | 1.226 | 132.92 | 23.4 |
| 10.8 | 1.86 | 2.10 | 1.66 | -0.56 | 0.24 | -0.11 | 4.73 | 4.36 | 4.62 | -0.47 | -0.11 | 0.12 | 1.846 | 1.238 | 135.52 | 23.4 |
| 10.9 | 1.73 | 2.21 | 1.64 | -0.54 | 0.34 | -0.11 | 4.45 | 4.40 | 4.45 | -0.45 | 0.05 | 0.21 | 1.826 | 1.214 | 134.17 | 23.0 |
| 11.0 | 1.88 | 2.14 | 1.67 | -0.39 | 0.28 | -0.25 | 4.30 | 4.56 | 4.45 | -0.51 | 0.20 | 0.19 | 1.833 | 1.211 | 134.97 | 22.8 |
| 11.1 | 2.01 | 1.99 | 1.61 | -0.35 | 0.17 | -0.23 | 4.39 | 4.56 | 4.39 | -0.43 | 0.26 | 0.03 | 1.829 | 1.215 | 136.74 | 22.9 |
| 11.2 | 1.91 | 1.95 | 1.69 | -0.29 | 0.07 | -0.15 | 4.56 | 4.45 | 4.35 | -0.48 | 0.23 | 0.08 | 1.826 | 1.219 | 138.41 | 22.9 |
| 11.3 | 1.74 | 2.10 | 1.72 | -0.21 | 0.04 | -0.25 | 4.53 | 4.48 | 4.45 | -0.40 | 0.17 | 0.06 | 1.831 | 1.224 | 140.22 | 23.0 |
| 11.4 | 1.66 | 2.10 | 1.66 | -0.21 | 0.04 | -0.24 | 4.45 | 4.72 | 4.53 | -0.38 | 0.13 | -0.03 | 1.833 | 1.246 | 143.92 | 23.5 |
| 11.5 | 1.74 | 1.96 | 1.62 | -0.20 | 0.08 | -0.20 | 4.39 | 4.91 | 4.59 | -0.37 | 0.10 | -0.10 | 1.835 | 1.261 | 147.02 | 23.8 |
| 11.6 | 1.75 | 1.74 | 1.51 | -0.18 | 0.13 | -0.14 | 4.62 | 5.03 | 4.76 | -0.39 | 0.15 | -0.09 | 1.837 | 1.307 | 153.62 | 24.7 |
| 11.7 | 1.49 | 1.52 | 1.28 | -0.16 | 0.11 | -0.13 | 4.73 | 5.10 | 4.82 | -0.38 | 0.19 | -0.15 | 1.806 | 1.353 | 160.43 | 25.5 |
| 11.8 | 1.23 | 1.21 | 1.01 | -0.12 | 0.09 | -0.02 | 4.69 | 5.13 | 4.78 | -0.42 | 0.23 | -0.15 | 1.754 | 1.387 | 165.89 | 26.2 |
| 11.9 | 1.08 | 0.96 | 0.88 | -0.02 | 0.06 | 0.02 | 4.45 | 4.93 | 4.53 | -0.39 | 0.25 | -0.12 | 1.690 | 1.372 | 165.52 | 25.8 |
| 12.0 | 1.16 | 0.91 | 0.98 | -0.02 | 0.01 | 0.11 | 4.34 | 4.83 | 4.45 | -0.32 | 0.30 | -0.09 | 1.684 | 1.348 | 163.96 | 25.3 |
| 12.1 | 1.19 | 0.79 | 0.97 | -0.05 | -0.10 | 0.14 | 4.36 | 4.76 | 4.55 | -0.31 | 0.27 | 0.08 | 1.680 | 1.357 | 166.37 | 25.5 |
| 12.2 | 1.20 | 0.71 | 0.83 | -0.04 | -0.07 | -0.01 | 4.45 | 4.63 | 4.60 | -0.34 | 0.17 | 0.19 | 1.668 | 1.367 | 169.09 | 25.7 |
| 12.3 | 1.08 | 0.77 | 0.72 | 0.00 | -0.06 | -0.15 | 4.59 | 4.56 | 4.60 | -0.36 | 0.24 | 0.11 | 1.661 | 1.380 | 171.98 | 26.0 |
| 12.4 | 0.89 | 0.75 | 0.56 | 0.07 | -0.14 | -0.16 | 4.68 | 4.73 | 4.59 | -0.35 | 0.22 | 0.02 | 1.651 | 1.412 | 177.47 | 26.8 |
| 12.5 | 0.58 | 0.50 | 0.45 | 0.09 | -0.18 | -0.12 | 4.64 | 4.85 | 4.49 | -0.26 | 0.17 | -0.10 | 1.613 | 1.445 | 183.04 | 27.6 |
| 12.6 | 0.48 | 0.16 | 0.44 | 0.03 | -0.17 | 0.02 | 4.45 | 4.76 | 4.45 | -0.28 | 0.08 | -0.08 | 1.570 | 1.451 | 185.24 | 27.9 |
| 12.7 | 0.38 | 0.03 | 0.38 | 0.11 | -0.10 | 0.02 | 4.45 | 4.47 | 4.55 | -0.34 | 0.05 | 0.06 | 1.543 | 1.456 | 187.41 | 28.1 |
| 12.8 | 0.19 | 0.05 | 0.12 | 0.21 | -0.02 | -0.11 | 4.31 | 4.37 | 4.58 | -0.29 | 0.07 | 0.09 | 1.507 | 1.467 | 190.33 | 28.5 |
| 13.0 | 0.15 | -0.12 | -0.20 | 0.24 | -0.10 | -0.10 | 4.11 | 4.33 | 4.39 | -0.14 | 0.30 | -0.08 | 1.453 | 1.472 | 193.93 | 28.9 |
| 13.5 | -0.10 | -0.28 | -0.65 | 0.07 | -0.19 | -0.07 | 3.85 | 3.73 | 3.71 | 0.03 | -0.07 | 0.07 | 1.310 | 1.436 | 196.43 | 29.3 |
| 14.0 | -0.40 | -0.43 | -0.73 | 0.00 | -0.01 | 0.03 | 3.53 | 3.59 | 3.26 | -0.02 | -0.08 | -0.11 | 1.221 | 1.418 | 201.23 | 29.7 |
| 14.5 | -0.71 | -1.02 | -0.77 | 0.01 | -0.13 | 0.04 | 3.20 | 3.21 | 3.04 | -0.06 | -0.10 | -0.03 | 1.101 | 1.430 | 210.19 | 31.9 |
| 15.0 | -1.03 | -1.14 | -1.00 | 0.12 | 0.03 | 0.05 | 2.81 | 2.73 | 2.81 | -0.02 | -0.07 | -0.01 | 0.979 | 1.420 | 215.92 | 34.0 |
| 15.5 | -1.12 | -1.13 | -1.22 | 0.02 | -0.05 | -0.01 | 2.18 | 2.21 | 2.19 | 0.10 | 0.06 | 0.00 | 0.813 | 1.348 | 211.75 | 36.3 |
| 16.0 | -0.83 | -1.00 | -1.00 | -0.04 | -0.10 | -0.06 | 1.83 | 1.85 | 1.81 | 0.07 | -0.08 | -0.02 | 0.746 | 1.225 | 198.71 | 34.5 |
| 16.5 | -0.85 | -1.04 | -0.91 | -0.09 | -0.01 | 0.01 | 1.65 | 1.54 | 1.54 | -0.06 | -0.09 | 0.02 | 0.671 | 1.177 | 196.82 | 35.9 |
| 17.0 | -0.62 | -0.75 | -0.74 | 0.01 | 0.03 | -0.03 | 1.49 | 1.37 | 1.39 | -0.09 | 0.01 | 0.02 | 0.663 | 1.069 | 184.12 | 32.2 |
| 17.5 | -0.60 | -0.66 | -0.74 | 0.04 | -0.06 | 0.00 | 1.34 | 1.24 | 1.23 | -0.02 | 0.01 | -0.01 | 0.620 | 1.024 | 181.68 | 32.5 |
| 18.0 | -0.61 | -0.53 | -0.56 | 0.04 | -0.03 | 0.03 | 1.11 | 1.10 | 1.02 | -0.04 | -0.04 | 0.00 | 0.571 | 0.943 | 172.09 | 32.0 |
| 18.5 | -0.45 | -0.51 | -0.46 | 0.01 | -0.01 | -0.02 | 0.98 | 0.97 | 0.98 | 0.01 | -0.01 | 0.01 | 0.554 | 0.882 | 165.41 | 30.6 |
| 19.0 | -0.31 | -0.37 | -0.37 | 0.00 | 0.00 | 0.00 | 0.94 | 0.90 | 0.93 | 0.02 | 0.01 | 0.04 | 0.564 | 0.816 | 157.15 | 27.5 |
| 19.5 | -0.27 | -0.30 | -0.36 | -0.03 | -0.01 | -0.01 | 0.90 | 0.87 | 0.81 | -0.02 | -0.04 | -0.01 | 0.549 | 0.783 | 154.72 | 27.2 |
| 20.0 | -0.23 | -0.28 | -0.28 | -0.03 | -0.02 | 0.00 | 0.87 | 0.78 | 0.75 | -0.06 | -0.02 | 0.01 | 0.540 | 0.744 | 150.82 | 26.4 |
| 20.5 | -0.24 | -0.23 | -0.26 | 0.01 | 0.00 | -0.01 | 0.84 | 0.74 | 0.68 | -0.06 | -0.01 | -0.03 | 0.523 | 0.719 | 149.35 | 26.5 |
| 21.0 | -0.26 | -0.23 | -0.17 | 0.07 | -0.02 | 0.00 | 0.76 | 0.69 | 0.63 | -0.05 | 0.00 | -0.03 | 0.504 | 0.688 | 146.52 | 26.3 |
| 21.5 | -0.23 | -0.19 | -0.18 | 0.07 | -0.02 | 0.00 | 0.64 | 0.59 | 0.59 | 0.02 | -0.02 | 0.00 | 0.469 | 0.647 | 141.01 | 27.2 |
| 22.0 | -0.12 | -0.14 | -0.13 | 0.03 | -0.02 | -0.01 | 0.51 | 0.52 | 0.51 | 0.04 | -0.01 | -0.02 | 0.447 | 0.575 | 128.11 | 26.4 |
| 22.5 | -0.08 | -0.07 | -0.11 | 0.01 | 0.00 | 0.00 | 0.52 | 0.51 | 0.49 | 0.01 | -0.02 | -0.01 | 0.463 | 0.550 | 125.42 | 24.2 |
| 23.0 | -0.06 | -0.07 | -0.05 | 0.00 | 0.01 | 0.01 | 0.50 | 0.46 | 0.43 | 0.03 | -0.03 | 0.00 | 0.450 | 0.513 | 119.68 | 24.0 |
| 23.5 | -0.03 | -0.05 | -0.03 | -0.02 | 0.00 | 0.00 | 0.42 | 0.39 | 0.39 | 0.01 | 0.00 | 0.00 | 0.429 | 0.469 | 111.63 | 24.1 |
| 24.0 | 0.00 | 0.01 | 0.01 | -0.01 | 0.00 | 0.00 | 0.37 | 0.35 | 0.33 | -0.01 | -0.01 | -0.01 | 0.421 | 0.413 | 100.42 | 23.1 |

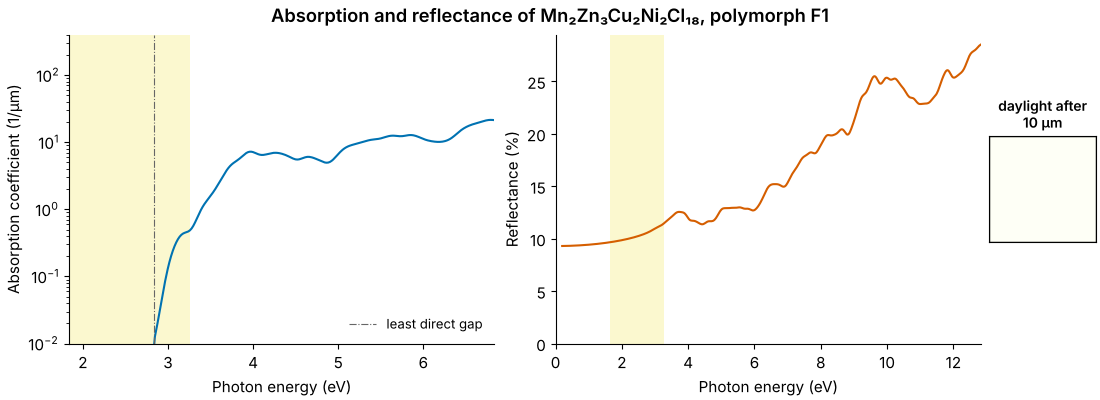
Ordering F1-1 (P1). The absorption coefficient of the mean permittivity (left), and the reflectance face on as a mean over polarisations, smoothed by 0.05 eV (middle), moved up by 0.98 eV to HSE06's gap. Yellow marks the visible range. The square is the colour of daylight after 10 µm of the crystal, with no loss to reflection.

Daylight that has passed 10 µm of the crystal has the CIELAB coordinates L* 100, a* -3, b* 5, which is pale yellow-green. With no shift it has L* 41, a* 62, b* 71, which is red. Daylight and the eye are the CIE's standards, D65 and the observer of 1931.

These are the most prominent peaks of the mean ε₂ between bands below 13 eV, after smoothing by 0.1 eV. The shares are those of the transitions within 0.25 eV of each, by the shells on which they start and end.

| Energy (eV) | ε₂ | Largest shares |
| --- | --- | --- |
| 4.00 | 0.67 | Cl p → Cu d 50%, Ni d → Cu d 17% and Cl p → Cl p 13% |
| 5.68 | 0.89 | Cl p → Ni d 33%, Ni d → Ni d 18% and Cl p → Cu d 11% |
| 9.62 | 5.32 | Cl p → Cl p 12%, Cl p → Zn p 10% and Cl p → Cl s 9% |

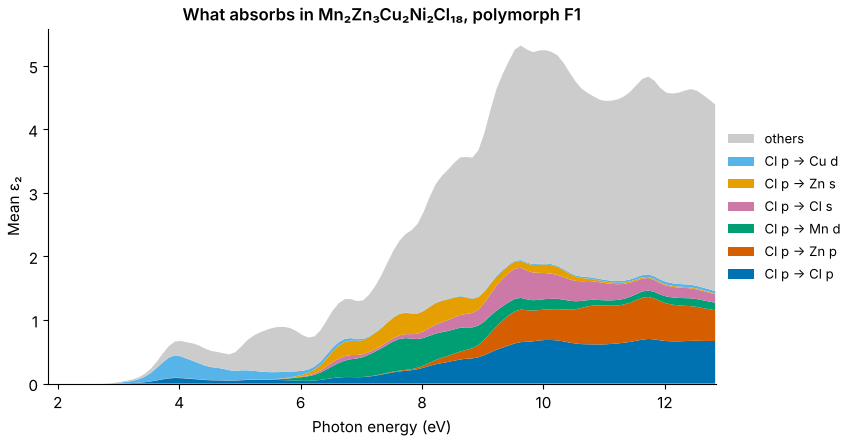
Ordering F1-1 (P1). The mean ε₂, moved up by 0.98 eV to HSE06's gap, smoothed by 0.1 eV and split by the shells on which its transitions start and end. The shares are those at the coarser mesh's points, by the states' weights in the atoms' spheres.

#### Energy loss and films

A fast electron loses energy in proportion to −Im(1/ε), which peaks at a plasmon, where ε₁ passes through zero. A peak at which ε₁ stays far from zero comes from transitions between bands, and the main plasmon can lie above the range shown. Local fields, which are left out, move such peaks, and transitions above 30 eV count here only by their static part. The curve is highest near the end of its range, and isn't reliable there, since local fields can damp such a rise strongly and the calculated bands are running out.

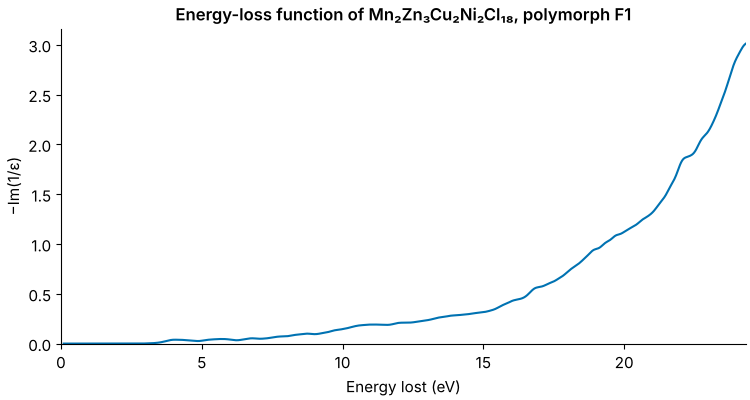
Ordering F1-1 (P1). The loss function of the mean permittivity, as fast electrons would see it at small angles, moved up by 0.98 eV to HSE06's gap, smoothed by 0.1 eV.

A free-standing film of thickness d passes the share |(1 − r²) e^(iδ) / (1 − r² e^(2iδ))|² of the light, with r = (√ε − 1)/(√ε + 1) and δ = 2π √ε d/λ. The table gives it in %, for the mean permittivity.

| Wavelength (nm) | 50 nm | 200 nm | 1000 nm |
| --- | --- | --- | --- |
| 193 | 37.1 | 4.0 | 0.0 |
| 248 | 62.2 | 19.1 | 0.1 |
| 355 | 59.6 | 51.7 | 16.0 |
| 405 | 63.4 | 93.7 | 69.4 |
| 486 | 68.3 | 68.4 | 99.9 |
| 589 | 73.7 | 75.4 | 67.2 |
| 656 | 76.8 | 89.4 | 88.6 |
| 1064 | 88.5 | 77.6 | 68.9 |
| 1550 | 94.0 | 68.7 | 69.7 |
| 2500 | 97.6 | 77.0 | 68.8 |

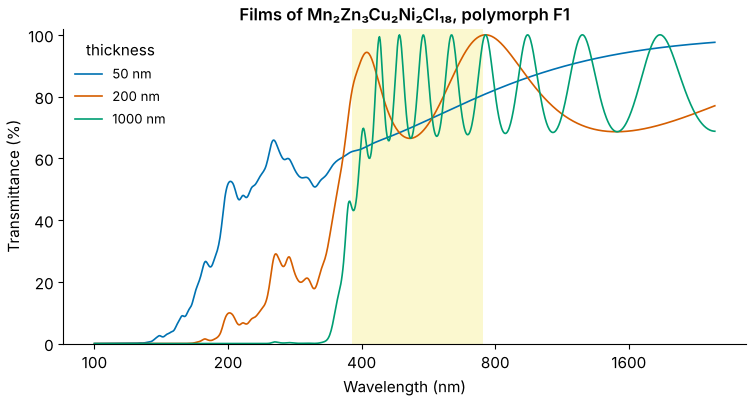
Ordering F1-1 (P1). The transmittance of free-standing films of fine grains, with their interference fringes, moved up by 0.98 eV to HSE06's gap. Yellow marks the visible range.

#### Refractive index

Under the gap the principal indices are the roots of the tensor's eigenvalues, and the birefringence is the greatest less the least. The lattice's part, which lowers the index in the infrared, is left out.

| Wavelength (nm) | Least | Middle | Greatest | Mean | Birefringence |
| --- | --- | --- | --- | --- | --- |
| 486 | 1.874 | 1.956 | 2.007 | 1.946 | 0.133 |
| 589 | 1.857 | 1.929 | 1.975 | 1.920 | 0.118 |
| 656 | 1.850 | 1.919 | 1.963 | 1.911 | 0.113 |
| 1064 | 1.834 | 1.897 | 1.936 | 1.889 | 0.102 |
| 1550 | 1.829 | 1.891 | 1.929 | 1.883 | 0.100 |
| 2500 | 1.826 | 1.887 | 1.925 | 1.879 | 0.098 |
| 5000 | 1.825 | 1.886 | 1.923 | 1.878 | 0.097 |

The Abbe number is (n₅₈₉ − 1)/(n₄₈₆ − n₆₅₆) = 0.9201/0.03491 = 26. Infrared phonons and excitons, which are missing, would both lower it.

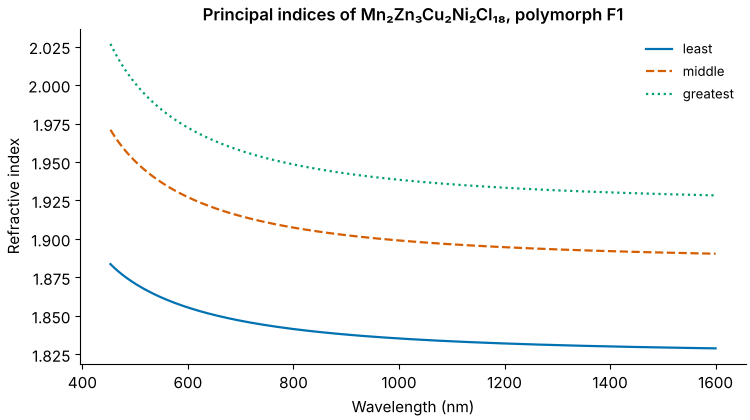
Ordering F1-1 (P1). The three principal refractive indices where the crystal doesn't absorb by direct transitions, moved up by 0.98 eV to HSE06's gap. The lattice's part is left out.

Up to 2.13 eV the mean permittivity fits Sellmeier's form n² = 2.4908 + 1.0352 λ²/(λ² − 0.04714), with λ in µm, and misses by 6.4e-05 as a root mean square. From it come the group index, n − λ dn/dλ, and the dispersion of the group velocity, λ³/(2πc²) d²n/dλ². The lattice's part, which turns the dispersion negative in the infrared, is left out.

| Wavelength (nm) | Index | Group index | Dispersion (fs²/mm) |
| --- | --- | --- | --- |
| 589 | 1.921 | 2.019 | 366 |
| 656 | 1.911 | 1.986 | 300 |
| 1064 | 1.890 | 1.915 | 148 |
| 1550 | 1.883 | 1.895 | 95 |
| 2500 | 1.880 | 1.884 | 57 |

#### As a solar absorber

A film of thickness d with a mirror behind it absorbs the share 1 − exp(−2αd) of each energy in the standard spectrum AM1.5G (ASTM G173, 1000 W/m²), which gives its short-circuit current J. Its dark current is taken as the emission of a perfect absorber with its gap of 2.3785 eV, without spin–orbit coupling, at 300 K: J₀ = 2πq (kT)³ (x² + 2x + 2) exp(−x)/(h³c²) = 2.61e-34 mA/cm², with q the electron's charge and x the gap over kT. So a weak edge lowers the current, and isn't allowed to raise the open-circuit voltage, V = kT ln(J/J₀ + 1)/q. The efficiency is the greatest power on the diode's curve, J × V × the fill factor, over the sunlight's. All the sunlight above the gap would give 7.8 mA/cm² and 14.9%, which is Shockley and Queisser's limit. Defects, reflection and transport are left out.

| Thickness (nm) | J (mA/cm²) | Share of the light above the gap (%) | V (V) | Fill factor | Efficiency (%) |
| --- | --- | --- | --- | --- | --- |
| 50 | 0.21 | 3 | 1.958 | 0.930 | 0.4 |
| 100 | 0.36 | 5 | 1.973 | 0.931 | 0.7 |
| 200 | 0.59 | 8 | 1.985 | 0.931 | 1.1 |
| 500 | 0.99 | 13 | 1.999 | 0.932 | 1.8 |
| 1000 | 1.34 | 17 | 2.007 | 0.932 | 2.5 |
| 2000 | 1.71 | 22 | 2.013 | 0.932 | 3.2 |
| 5000 | 2.14 | 27 | 2.019 | 0.932 | 4.0 |

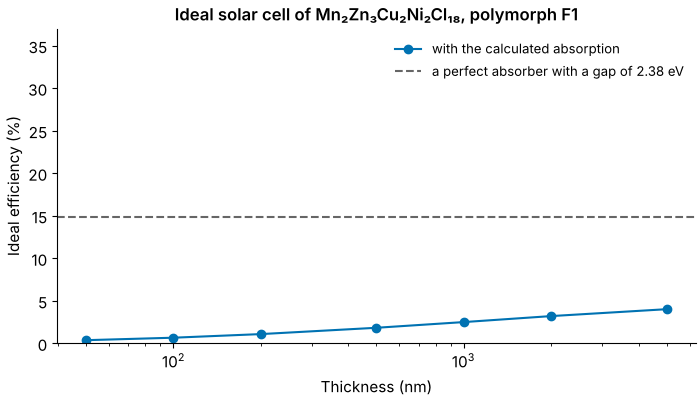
Ordering F1-1 (P1). An ideal solar cell's efficiency against the film's thickness, with two passes of the light and a perfect absorber's dark current.

#### Error bars

Each value was found again from the coarser mesh's spectrum, and with the gap raised by its own error bar. Its error bar is the root of the sum of the two changes' squares. That covers the sampling of the Brillouin zone alone, and not along a₃, where both meshes have the same count. The last column has each value with r²SCAN+rVV10+U's own gap. Neither covers excitons, local fields or the lattice's motion.

|  | Finer mesh | Coarser mesh | Gap raised by its error bar | ± | With no shift |
| --- | --- | --- | --- | --- | --- |
| Mean electronic permittivity after the shift | 3.526 | 3.537 | 3.524 | 0.011 | 3.817 |
| Least principal permittivity | 3.330 | 3.342 | 3.328 | 0.012 | 3.574 |
| Greatest principal permittivity | 3.694 | 3.702 | 3.692 | 0.008 | 4.027 |
| Mean index at 589 nm | 1.9201 | 1.9234 | 1.9194 | 0.0034 | – |
| Birefringence at 589 nm without local fields | 0.1178 | 0.1166 | 0.1176 | 0.0012 | – |
| Abbe number | 26.4 | 26.3 | 26.5 | 0.1 | – |
| Energy at which absorption first reaches 1 per µm (eV) | 3.391 | 3.384 | 3.398 | 0.010 | 2.492 |
| Absorption 0.5 eV above the least direct gap (1/µm) | 0.72 | 0.69 | 0.72 | 0.02 | 0.50 |
| Absorption 1 eV above the least direct gap (1/µm) | 5.64 | 5.35 | 5.65 | 0.29 | 4.13 |
| Ideal solar efficiency of a 500 nm film (%) | 1.83 | 1.69 | 1.80 | 0.15 | 7.99 |
| Ideal solar efficiency of a 2 µm film (%) | 3.21 | 2.91 | 3.15 | 0.31 | 12.07 |
| Solar limit of a perfect absorber with the same gap (%) | 14.90 | 14.90 | 14.76 | 0.14 | 33.40 |
| Reflectance at 589 nm (%) | 9.93 | 9.98 | 9.92 | 0.05 | 11.72 |

The error bar of HSE06's gaps is the 0.0074 eV between its two meshes, and covers the mesh alone.

### Means over the orderings

The weights are scaled to add to one: 0.600, 0.211 and 0.189. The spread is the weighted standard deviation, and the error bar is the weighted mean of the orderings' own.

|  | F1-589 (P1) | F1-1054 (P1) | F1-1 (P1) | Weighted mean | Spread |
| --- | --- | --- | --- | --- | --- |
| Gap in r²SCAN+rVV10+U (eV) | 1.13 | 1.26 | 1.40 | 1.21 | 0.11 |
| Least direct gap in r²SCAN+rVV10+U (eV) | 1.82 | 1.31 | 1.86 | 1.72 | 0.21 |
| Gap in HSE06 (eV) | 2.10 | 2.23 | 2.38 | 2.18 ± 0.01 | 0.11 |
| Least direct gap after the shift (eV) | 2.80 | 2.28 | 2.84 | 2.69 ± 0.01 | 0.22 |
| Mean electronic permittivity after the shift | 3.53 | 3.52 | 3.53 | 3.53 ± 0.01 | 0.00 |
| Most that the missing bands could add to it, by the sum rule | 0.57 | 0.57 | 0.56 | 0.57 | 0.00 |
| Least principal permittivity | 3.34 | 3.32 | 3.33 | 3.33 ± 0.01 | 0.01 |
| Greatest principal permittivity | 3.69 | 3.71 | 3.69 | 3.70 ± 0.01 | 0.01 |
| Mean permittivity with no shift | 3.82 | 3.81 | 3.82 | 3.82 | 0.00 |
| Mean index at 589 nm | 1.921 | 1.924 | 1.920 | 1.921 ± 0.003 | 0.001 |
| Birefringence at 589 nm without local fields | 0.116 | 0.135 | 0.118 | 0.120 ± 0.002 | 0.008 |
| Energy at which absorption first reaches 1 per µm (eV) | 3.40 | 3.19 | 3.39 | 3.35 ± 0.02 | 0.08 |
| Absorption 0.5 eV above the least direct gap (1/µm) | 0.5 | 0.0 | 0.7 | 0.5 ± 0.1 | 0.2 |
| Absorption 1 eV above the least direct gap (1/µm) | 5.1 | 1.1 | 5.6 | 4.4 ± 0.3 | 1.7 |
| Ideal solar efficiency of a 500 nm film (%) | 1.7 | 4.4 | 1.8 | 2.3 ± 0.2 | 1.1 |
| Ideal solar efficiency of a 2 µm film (%) | 3.1 | 9.6 | 3.2 | 4.5 ± 0.4 | 2.7 |
| Solar limit of a perfect absorber with the same gap (%) | 20.7 | 18.0 | 14.9 | 19.0 ± 0.1 | 2.2 |
| Reflectance at 589 nm (%) | 9.9 | 10.0 | 9.9 | 9.9 ± 0.1 | 0.0 |

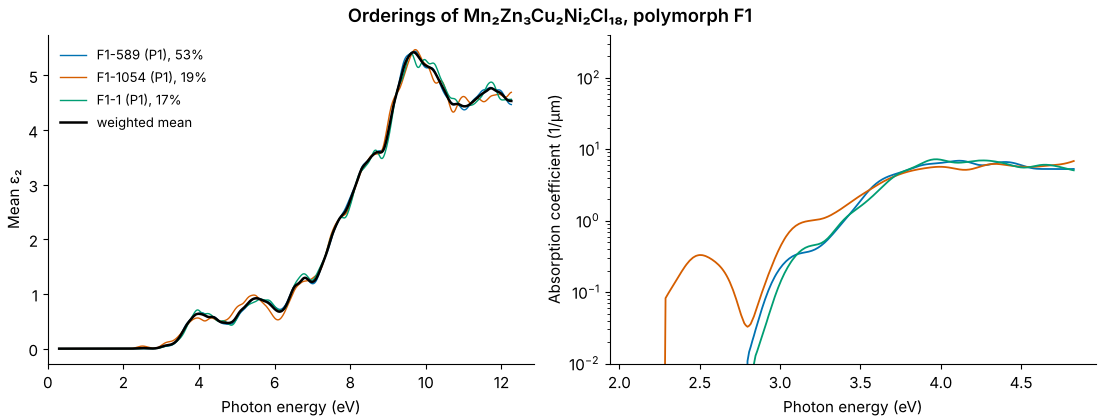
The mean ε₂ of each ordering, with the weight that it stands for at 300 K, and their weighted mean, smoothed by 0.05 eV (left), and each one's absorption near its edge (right). Any shift is each ordering's own.

### Limits

The least gap is 0.70 eV under the least direct one, and absorption between the two, which needs a phonon, a turned spin or both, is left out.

HSE06's own direct gap in ordering F1-589 (P1) is as low as 2.74 eV at its few points, so the single shift's 2.80 eV is too high.

HSE06's own direct gap in ordering F1-1 (P1) is as low as 2.79 eV at its few points, so the single shift's 2.84 eV is too high.

The shift rests on HSE06. Another hybrid can give another gap, which the error bars don't cover.

Local fields differ between the axes, so they can change the birefringence by far more than its error bar here. A self-consistent response to a field includes them, and this spectrum doesn't.

Gaussians at a few k-points give the absorption just above the edge as separate bumps, and what they spill under the least direct gap is cut from ε₂ but kept in ε₁. So the onset and any thin film's efficiency are rough.

Transitions within an open shell (d–d or f–f), which are weak but can set a crystal's colour, aren't described by independent electrons. Nor are the multiplets and the pull of a hole left in such a shell, so an edge that starts on one is rough.



Further known sources of error: the limited number of empty bands.

## Carrier masses

The bands are VASP's, in r²SCAN, with a Hubbard U where the polymorph has one.

### Carrier masses of Mn2Zn3Cu2Ni2Cl18 (F1)

The values are means over the orderings F1-1 (17%), F1-589 (53%) and F1-1054 (19%), by the shares that they stand for at 300 K. The other 11% of the polymorph is left out, and may differ. Each is treated as a perfect crystal, so the scattering by disorder among them is left out.

### Ordering F1-1

#### The bands

The cell, in Å, is the one relaxed in r²SCAN+rVV10, with 54 atoms. Tensors below are in its Cartesian frame, directions in square brackets are the nearest short multiples of its vectors, within 8°, and k-points are fractions of its reciprocal vectors.

```
    6.8220    -0.0156    -0.0087
   -1.0738     9.0515     0.0111
   -0.5756    -0.2740    18.2844
```

The density was found in r²SCAN+U without spin–orbit coupling, in VASP, with plane waves to 500 eV on a 4×3×2 mesh. rVV10, which serves the forces, is left out. U − J is 1.7 eV on Mn d, as fixed by matching half of HSE06's gap in this compound; 2.3 eV on Ni d, as fixed by matching HSE06's moment in this compound; 3.3 eV on Cu d, as fixed by matching HSE06's moment in this compound. The moments were started parallel, which needn't be the lowest order, and the cell ended with 32.0 μB. That state is kept at every temperature. That parts the two spins' edges by 453 meV for holes and over 1.2 eV for electrons. Once heat disorders the moments both spins would count alike, which can double a band's effective density of states and add up to (k/e) ln 2 to the size of its Seebeck coefficient.

VASP printed these iterations, with the energy, its change and the residuals:

```
       N       E                     dE             d eps       ncg     rms          rms(c)
DAV:   1     0.116989840796E+05    0.11699E+05   -0.20156E+05 26175   0.247E+03
DAV:   2     0.279738840876E+04   -0.89016E+04   -0.82345E+04 27270   0.103E+03
DAV:   3     0.142072569454E+03   -0.26553E+04   -0.24270E+04 34530   0.612E+02
DAV:   4    -0.485633602094E+03   -0.62771E+03   -0.56659E+03 38535   0.380E+02
DAV:   5    -0.600362576955E+03   -0.11473E+03   -0.10900E+03 37995   0.212E+02
DAV:   6    -0.630161173123E+03   -0.29799E+02   -0.29212E+02 38640   0.113E+02    0.613E+01
DAV:   7    -0.490978791133E+03    0.13918E+03   -0.41299E+02 36060   0.217E+02    0.692E+01
DAV:   8    -0.476703076914E+03    0.14276E+02   -0.90063E+01 35220   0.159E+02    0.219E+01
DAV:   9    -0.482700851076E+03   -0.59978E+01   -0.22998E+01 38400   0.489E+01    0.156E+01
DAV:  10    -0.484751886822E+03   -0.20510E+01   -0.96947E+00 38205   0.496E+01    0.841E+00
DAV:  11    -0.485490296561E+03   -0.73841E+00   -0.76967E+00 38010   0.250E+01    0.545E+00
DAV:  12    -0.485990935644E+03   -0.50064E+00   -0.18991E+00 36180   0.170E+01    0.312E+00
DAV:  13    -0.486103232537E+03   -0.11230E+00   -0.46260E-01 37125   0.671E+00    0.162E+00
DAV:  14    -0.486084536952E+03    0.18696E-01   -0.16729E-01 37230   0.374E+00    0.802E-01
DAV:  15    -0.486087165484E+03   -0.26285E-02   -0.64146E-02 38520   0.185E+00    0.496E-01
DAV:  16    -0.486086097576E+03    0.10679E-02   -0.16328E-02 36585   0.154E+00    0.321E-01
DAV:  17    -0.486083593716E+03    0.25039E-02   -0.45268E-03 32565   0.169E+00    0.103E-01
DAV:  18    -0.486084039080E+03   -0.44536E-03   -0.47653E-03 34830   0.592E-01    0.111E-01
DAV:  19    -0.486083824114E+03    0.21497E-03   -0.41010E-04 19260   0.236E-01    0.843E-02
DAV:  20    -0.486083204511E+03    0.61960E-03   -0.18447E-04 17250   0.450E-01    0.376E-02
DAV:  21    -0.486083338725E+03   -0.13421E-03   -0.13004E-03 26505   0.306E-01    0.438E-02
DAV:  22    -0.486083371628E+03   -0.32902E-04   -0.25240E-04 17910   0.197E-01    0.302E-02
DAV:  23    -0.486083422853E+03   -0.51225E-04   -0.82921E-05 16605   0.172E-01    0.197E-02
DAV:  24    -0.486083466883E+03   -0.44030E-04   -0.42512E-05 16575   0.153E-01    0.158E-02
DAV:  25    -0.486083491186E+03   -0.24303E-04   -0.11983E-04 16380   0.127E-01    0.102E-02
DAV:  26    -0.486083493179E+03   -0.19930E-05   -0.94242E-05 15585   0.114E-01
   1 F= -.48608349E+03 E0= -.48608349E+03  d E =-.335927E-28  mag=    31.9984
```

Transport needs the bands' slopes within a few kT of each edge, which a uniform mesh smooths over where a valley is narrow. So the levels were found on a 6×6×4 mesh. No band bends sharply enough near an edge to need a finer spacing there. The mesh has 76 distinct k-points. 44 valence and 4 conduction levels come within 1.2 eV of the edges, and BoltzTraP2 fitted each by a Fourier series that reaches 135 Å in real space. The density, the levels and the fit took 14854 s on 60 CPUs (Intel Xeon).

These are the levels in eV that VASP returned at those k-points, beginning with the nearest to either edge. V1 is the highest valence level and C1 the lowest conduction level.

| k | V3 | V2 | V1 | C1 | C2 | C3 |
| --- | --- | --- | --- | --- | --- | --- |
| (0.5, 0, 0) | 2.0900 | 2.1163 | 2.1452 | 3.6681 | 3.8005 | 3.8456 |
| (0, 0, 0) | 2.1360 | 2.1588 | 2.2692 | 3.6696 | 3.7885 | 3.8435 |
| (0.5, 0, 0.25) | 2.0939 | 2.1194 | 2.1494 | 3.6682 | 3.8008 | 3.8457 |
| (0, 0, 0.25) | 2.1262 | 2.1583 | 2.2691 | 3.6695 | 3.7884 | 3.8434 |
| (0.5, 0, 0.5) | 2.0987 | 2.1218 | 2.1539 | 3.6683 | 3.8010 | 3.8458 |
| (0, 0, 0.5) | 2.1155 | 2.1578 | 2.2690 | 3.6695 | 3.7883 | 3.8432 |
| (0.333, 0, 0.25) | 2.1027 | 2.1206 | 2.1509 | 3.6685 | 3.7973 | 3.8451 |
| (0.333, 0, 0) | 2.0977 | 2.1243 | 2.1516 | 3.6686 | 3.7974 | 3.8453 |
| (0.333, 0, 0.5) | 2.1025 | 2.1237 | 2.1546 | 3.6687 | 3.7977 | 3.8453 |
| (0.333, 0, −0.25) | 2.0970 | 2.1286 | 2.1553 | 3.6687 | 3.7977 | 3.8455 |
| (0.333, 0.167, 0) | 2.0909 | 2.1286 | 2.1359 | 3.6688 | 3.8031 | 3.8427 |
| (0.5, 0.167, 0) | 2.0986 | 2.1154 | 2.1498 | 3.6688 | 3.8051 | 3.8457 |
| (0.5, 0.167, −0.25) | 2.0933 | 2.1168 | 2.1490 | 3.6688 | 3.8052 | 3.8457 |
| (0.333, 0.167, 0.25) | 2.0968 | 2.1328 | 2.1385 | 3.6689 | 3.8032 | 3.8427 |
| (0.333, 0.167, −0.25) | 2.0914 | 2.1331 | 2.1382 | 3.6689 | 3.8033 | 3.8429 |
| (0.5, 0.167, 0.25) | 2.1050 | 2.1171 | 2.1555 | 3.6689 | 3.8053 | 3.8459 |
| (0.5, 0.167, 0.5) | 2.1001 | 2.1181 | 2.1545 | 3.6689 | 3.8053 | 3.8459 |
| (0.333, 0.167, 0.5) | 2.0966 | 2.1371 | 2.1409 | 3.6690 | 3.8034 | 3.8429 |
| (0.167, 0, 0.25) | 2.1251 | 2.1460 | 2.2176 | 3.6692 | 3.7911 | 3.8439 |
| (0.167, 0, 0) | 2.1343 | 2.1458 | 2.2176 | 3.6693 | 3.7914 | 3.8443 |
| (0.167, 0, 0.5) | 2.1200 | 2.1445 | 2.2182 | 3.6693 | 3.7913 | 3.8440 |
| (0.167, 0, −0.25) | 2.1291 | 2.1448 | 2.2183 | 3.6693 | 3.7915 | 3.8444 |
| (0.333, −0.167, 0.25) | 2.1132 | 2.1420 | 2.2067 | 3.6699 | 3.7983 | 3.8472 |
| (0.333, −0.167, 0.5) | 2.1039 | 2.1421 | 2.2084 | 3.6699 | 3.7984 | 3.8472 |
| (0.333, −0.167, 0) | 2.1235 | 2.1460 | 2.2065 | 3.6700 | 3.7984 | 3.8474 |
| (0.333, −0.167, −0.25) | 2.1119 | 2.1464 | 2.2086 | 3.6700 | 3.7985 | 3.8475 |
| (0.167, 0.167, 0.25) | 2.1142 | 2.1244 | 2.1507 | 3.6701 | 3.7944 | 3.8410 |
| (0.167, 0.167, 0) | 2.1128 | 2.1229 | 2.1530 | 3.6702 | 3.7946 | 3.8412 |
| (0.5, 0.333, 0.5) | 2.1033 | 2.1380 | 2.2044 | 3.6702 | 3.8143 | 3.8435 |
| (0.5, 0.333, −0.25) | 2.1060 | 2.1399 | 2.2013 | 3.6702 | 3.8144 | 3.8435 |
| (0.167, 0.167, 0.5) | 2.1150 | 2.1290 | 2.1528 | 3.6703 | 3.7946 | 3.8414 |
| (0.167, 0.167, −0.25) | 2.1126 | 2.1280 | 2.1558 | 3.6703 | 3.7948 | 3.8416 |
| (0.5, 0.333, 0) | 2.1075 | 2.1436 | 2.2019 | 3.6703 | 3.8146 | 3.8437 |
| (0.5, 0.333, 0.25) | 2.1046 | 2.1408 | 2.2055 | 3.6703 | 3.8145 | 3.8438 |
| (0.333, 0.333, 0) | 2.1039 | 2.1199 | 2.1588 | 3.6705 | 3.8104 | 3.8387 |
| (0.333, 0.333, −0.25) | 2.0989 | 2.1230 | 2.1577 | 3.6705 | 3.8103 | 3.8386 |
| (0.333, 0.333, 0.25) | 2.1054 | 2.1218 | 2.1650 | 3.6706 | 3.8104 | 3.8390 |
| (0.333, 0.333, 0.5) | 2.0972 | 2.1245 | 2.1635 | 3.6706 | 3.8103 | 3.8389 |
| (0.167, −0.167, 0.5) | 2.1147 | 2.1511 | 2.2582 | 3.6707 | 3.7901 | 3.8448 |
| (0.167, −0.167, −0.25) | 2.1257 | 2.1533 | 2.2583 | 3.6707 | 3.7903 | 3.8449 |
| (0.5, 0.5, 0.5) | 2.0910 | 2.1505 | 2.2405 | 3.6707 | 3.8197 | 3.8404 |
| (0.167, −0.167, 0.25) | 2.1280 | 2.1527 | 2.2583 | 3.6708 | 3.7903 | 3.8451 |
| (0.5, 0.5, 0.25) | 2.0958 | 2.1534 | 2.2412 | 3.6708 | 3.8199 | 3.8406 |
| (0, 0.167, 0.25) | 2.1209 | 2.1498 | 2.2189 | 3.6709 | 3.7883 | 3.8415 |
| (0.167, −0.167, 0) | 2.1376 | 2.1557 | 2.2585 | 3.6709 | 3.7904 | 3.8452 |
| (0.5, 0.5, 0) | 2.1089 | 2.1575 | 2.2420 | 3.6709 | 3.8201 | 3.8408 |
| (0, 0.167, 0) | 2.1294 | 2.1536 | 2.2195 | 3.6710 | 3.7886 | 3.8420 |
| (0, 0.167, 0.5) | 2.1211 | 2.1476 | 2.2195 | 3.6710 | 3.7884 | 3.8418 |
| (0, 0.167, −0.25) | 2.1304 | 2.1512 | 2.2203 | 3.6712 | 3.7886 | 3.8423 |
| (0.333, −0.333, 0.5) | 2.0988 | 2.1454 | 2.2429 | 3.6713 | 3.8067 | 3.8455 |
| (0.333, −0.333, −0.25) | 2.1079 | 2.1481 | 2.2433 | 3.6713 | 3.8068 | 3.8457 |
| (0.333, −0.333, 0) | 2.1219 | 2.1537 | 2.2436 | 3.6714 | 3.8070 | 3.8458 |
| (0.333, −0.333, 0.25) | 2.1098 | 2.1496 | 2.2432 | 3.6714 | 3.8070 | 3.8457 |
| (0.333, 0.5, 0.5) | 2.1055 | 2.1439 | 2.2066 | 3.6716 | 3.8137 | 3.8388 |
| (0.333, 0.5, −0.25) | 2.1100 | 2.1451 | 2.2028 | 3.6716 | 3.8137 | 3.8386 |
| (0.333, 0.5, 0) | 2.1169 | 2.1510 | 2.2041 | 3.6717 | 3.8141 | 3.8389 |
| (0.333, 0.5, 0.25) | 2.1129 | 2.1481 | 2.2086 | 3.6717 | 3.8141 | 3.8390 |
| (0.167, 0.333, 0) | 2.1097 | 2.1268 | 2.1596 | 3.6723 | 3.7985 | 3.8363 |
| (0.167, 0.333, 0.25) | 2.1176 | 2.1308 | 2.1626 | 3.6724 | 3.7985 | 3.8363 |
| (0.167, 0.333, −0.25) | 2.1107 | 2.1318 | 2.1630 | 3.6724 | 3.7985 | 3.8366 |
| (0.167, 0.333, 0.5) | 2.1188 | 2.1361 | 2.1661 | 3.6725 | 3.7985 | 3.8366 |
| (0.167, −0.333, −0.25) | 2.1208 | 2.1415 | 2.2068 | 3.6727 | 3.7960 | 3.8415 |
| (0.167, −0.333, 0.5) | 2.1177 | 2.1417 | 2.2083 | 3.6728 | 3.7961 | 3.8415 |
| (0.167, −0.333, 0) | 2.1252 | 2.1530 | 2.2070 | 3.6729 | 3.7963 | 3.8419 |
| (0.167, −0.333, 0.25) | 2.1243 | 2.1521 | 2.2089 | 3.6730 | 3.7964 | 3.8420 |
| (0.167, 0.5, −0.25) | 2.1204 | 2.1286 | 2.1556 | 3.6734 | 3.8017 | 3.8352 |
| (0, 0.333, 0) | 2.1133 | 2.1295 | 2.1571 | 3.6735 | 3.7920 | 3.8372 |
| (0, 0.333, 0.25) | 2.1143 | 2.1284 | 2.1537 | 3.6735 | 3.7918 | 3.8368 |
| (0.167, 0.5, 0) | 2.1207 | 2.1306 | 2.1577 | 3.6735 | 3.8018 | 3.8354 |
| (0, 0.333, 0.5) | 2.1187 | 2.1319 | 2.1593 | 3.6736 | 3.7919 | 3.8372 |
| (0.167, 0.5, 0.5) | 2.1227 | 2.1321 | 2.1620 | 3.6736 | 3.8018 | 3.8353 |
| (0, 0.333, −0.25) | 2.1164 | 2.1340 | 2.1635 | 3.6737 | 3.7921 | 3.8376 |
| (0.167, 0.5, 0.25) | 2.1238 | 2.1342 | 2.1652 | 3.6737 | 3.8020 | 3.8355 |
| (0, 0.5, 0) | 2.1202 | 2.1232 | 2.1595 | 3.6745 | 3.7957 | 3.8337 |
| (0, 0.5, 0.25) | 2.1224 | 2.1299 | 2.1631 | 3.6746 | 3.7958 | 3.8337 |
| (0, 0.5, 0.5) | 2.1301 | 2.1335 | 2.1669 | 3.6747 | 3.7958 | 3.8336 |

BoltzTraP2 returned 2.2692 eV for the valence band's top and 3.6681 eV for the conduction band's bottom. Their difference is a gap of 1.399 eV, against 0.556 eV in the run that relaxed the cell, which had rVV10 and other settings, and no Hubbard term. The gap is left as it is, with no hybrid's correction.

A series can swing between its points, so 36 further k-points beside the edges were calculated and kept out of the fit:

| k | V1 calculated | V1 fitted | C1 calculated | C1 fitted |
| --- | --- | --- | --- | --- |
| (0.005, −0.012, −0.011) | 2.2691 | 2.2691 | 3.6696 | 3.6696 |
| (−0.026, −0.009, 0.028) | 2.2669 | 2.2665 | 3.6695 | 3.6696 |
| (−0.016, 0.032, −0.071) | 2.2686 | 2.2682 | 3.6696 | 3.6697 |
| (−0.068, 0.059, 0.057) | 2.2672 | 2.2664 | 3.6697 | 3.6698 |
| (0.005, −0.012, 0.239) | 2.2690 | 2.2689 | 3.6695 | 3.6695 |
| (−0.026, −0.009, 0.278) | 2.2669 | 2.2664 | 3.6695 | 3.6695 |
| (−0.016, 0.032, 0.179) | 2.2685 | 2.2683 | 3.6696 | 3.6696 |
| (−0.068, 0.059, 0.307) | 2.2671 | 2.2664 | 3.6697 | 3.6697 |
| (0.005, −0.012, 0.489) | 2.2689 | 2.2689 | 3.6695 | 3.6695 |
| (−0.026, −0.009, −0.472) | 2.2667 | 2.2663 | 3.6694 | 3.6695 |
| (−0.016, 0.032, 0.429) | 2.2684 | 2.2681 | 3.6695 | 3.6695 |
| (−0.068, 0.059, −0.443) | 2.2670 | 2.2664 | 3.6697 | 3.6697 |
| (0.171, −0.178, −0.011) | 2.2576 | 2.2574 | 3.6710 | 3.6710 |
| (0.14, −0.175, 0.028) | 2.2577 | 2.2569 | 3.6711 | 3.6711 |
| (0.15, −0.135, −0.071) | 2.2604 | 2.2605 | 3.6704 | 3.6705 |
| (0.099, −0.108, 0.057) | 2.2646 | 2.2638 | 3.6702 | 3.6703 |
| (0.171, −0.178, 0.239) | 2.2574 | 2.2572 | 3.6710 | 3.6710 |
| (0.14, −0.175, 0.278) | 2.2576 | 2.2568 | 3.6711 | 3.6710 |
| (0.15, −0.135, 0.179) | 2.2602 | 2.2604 | 3.6705 | 3.6705 |
| (0.099, −0.108, 0.307) | 2.2644 | 2.2638 | 3.6702 | 3.6702 |
| (0.338, −0.012, 0.239) | 2.1522 | 2.1527 | 3.6686 | 3.6685 |
| (0.307, −0.009, 0.278) | 2.1562 | 2.1599 | 3.6687 | 3.6687 |
| (0.317, 0.032, 0.179) | 2.1471 | 2.1464 | 3.6685 | 3.6685 |
| (0.265, 0.059, 0.307) | 2.1481 | 2.1521 | 3.6688 | 3.6688 |
| (−0.495, −0.012, −0.011) | 2.1452 | 2.1451 | 3.6681 | 3.6681 |
| (0.474, −0.009, 0.028) | 2.1454 | 2.1450 | 3.6681 | 3.6681 |
| (0.484, 0.032, −0.071) | 2.1450 | 2.1445 | 3.6681 | 3.6681 |
| (0.432, 0.059, 0.057) | 2.1427 | 2.1403 | 3.6681 | 3.6681 |
| (−0.495, −0.012, 0.239) | 2.1489 | 2.1488 | 3.6682 | 3.6682 |
| (0.474, −0.009, 0.278) | 2.1496 | 2.1492 | 3.6682 | 3.6682 |
| (0.484, 0.032, 0.179) | 2.1475 | 2.1470 | 3.6681 | 3.6682 |
| (0.432, 0.059, 0.307) | 2.1478 | 2.1447 | 3.6682 | 3.6683 |
| (−0.495, −0.012, 0.489) | 2.1538 | 2.1537 | 3.6683 | 3.6683 |
| (0.474, −0.009, −0.472) | 2.1540 | 2.1534 | 3.6683 | 3.6683 |
| (0.484, 0.032, 0.429) | 2.1531 | 2.1524 | 3.6683 | 3.6683 |
| (0.432, 0.059, −0.443) | 2.1503 | 2.1467 | 3.6683 | 3.6683 |

Over all the bands, weighted by how near each level is to its edge, the root mean square miss is 0.9 meV. The series doesn't overshoot the calculated edges.

#### Valleys and band edges

A valley is a minimum of a band's distance from the gap. Minima with a barrier of under 15 meV between them count as one valley, which is placed at a point of symmetry if it holds one, and its depth is that of its lowest point. These lie within 0.3 eV of their edge. Copies are those that symmetry makes, less any that are joined in that way, and more copies or bands hold more carriers at the same energy. Each band here holds one electron to a cell, since the two spins are counted apart.

| Carriers | k | Depth (eV) | Copies | Bands |
| --- | --- | --- | --- | --- |
| holes | (0, 0, 0) | 0.000 | 1 | 1 |
| holes | (0, 0, 0) | 0.109 | 1 | 1 |
| holes | (0, 0, 0) | 0.129 | 1 | 1 |
| holes | (0, 0, 0) | 0.163 | 1 | 1 |
| holes | (0, 0, 0) | 0.180 | 1 | 1 |
| holes | (0, 0.5, 0.5) | 0.207 | 1 | 1 |
| holes | (0.017, −0.292, 0.292) | 0.213 | 2 | 1 |
| electrons | (0.5, 0, 0) | 0.000 | 1 | 1 |
| electrons | (0, 0, 0.5) | 0.120 | 1 | 1 |
| electrons | (0, 0.5, 0.5) | 0.165 | 1 | 1 |
| electrons | (0, 0.5, 0.5) | 0.260 | 1 | 1 |

The highest valence band is 0.13 eV wide among the calculated points, and the lowest conduction band 0.01 eV.

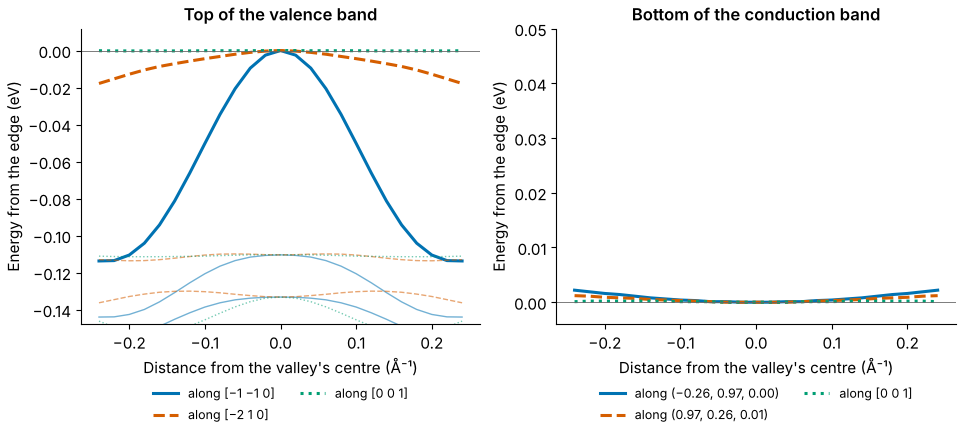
The interpolated bands of ordering F1-1 of Mn2Zn3Cu2Ni2Cl18 (F1) near each edge, in r²SCAN+U, along the three principal axes of that side's conductivity. Thick lines are the band at the edge, and thin ones any of the next three that come into view. The two panels have their own scales.

The band at the holes' edge, in eV from that edge, through k = (0, 0, 0):

| Distance (Å⁻¹) | Along [−1 −1 0] | Along [−2 1 0] | Along [0 0 1] |
| --- | --- | --- | --- |
| −0.24 | −0.1137 | −0.0178 | −0.0001 |
| −0.22 | −0.1135 | −0.0153 | −0.0002 |
| −0.20 | −0.1105 | −0.0128 | −0.0002 |
| −0.18 | −0.1041 | −0.0105 | −0.0002 |
| −0.16 | −0.0942 | −0.0086 | −0.0002 |
| −0.14 | −0.0813 | −0.0071 | −0.0002 |
| −0.12 | −0.0662 | −0.0057 | −0.0002 |
| −0.10 | −0.0502 | −0.0044 | −0.0001 |
| −0.08 | −0.0345 | −0.0032 | −0.0001 |
| −0.06 | −0.0206 | −0.0020 | −0.0001 |
| −0.04 | −0.0095 | −0.0010 | −0.0001 |
| −0.02 | −0.0025 | −0.0003 | 0.0000 |
| 0.00 | 0.0000 | 0.0000 | 0.0000 |
| 0.02 | −0.0025 | −0.0003 | 0.0000 |
| 0.04 | −0.0095 | −0.0010 | −0.0001 |
| 0.06 | −0.0206 | −0.0020 | −0.0001 |
| 0.08 | −0.0345 | −0.0032 | −0.0001 |
| 0.10 | −0.0502 | −0.0044 | −0.0001 |
| 0.12 | −0.0662 | −0.0057 | −0.0002 |
| 0.14 | −0.0813 | −0.0071 | −0.0002 |
| 0.16 | −0.0942 | −0.0086 | −0.0002 |
| 0.18 | −0.1041 | −0.0105 | −0.0002 |
| 0.20 | −0.1105 | −0.0128 | −0.0002 |
| 0.22 | −0.1135 | −0.0153 | −0.0002 |
| 0.24 | −0.1137 | −0.0178 | −0.0001 |

Its rise is its mean move away from the gap at ±0.04 Å⁻¹, and a parabola has m/mₑ = 3.81 eV Å² × k² over that rise. These masses are the fitted series' at this one point, and the next section's average over all the warm carriers.

| Along | Rise (meV) | Mass (mₑ) |
| --- | --- | --- |
| [−1 −1 0] | 9.50 | 0.64 |
| [−2 1 0] | 1.00 | 6.1 |
| [0 0 1] | 0.10 | flat |

The band at the electrons' edge, in eV from that edge, through k = (0.5, 0, 0):

| Distance (Å⁻¹) | Along (−0.26, 0.97, 0.00) | Along (0.97, 0.26, 0.01) | Along [0 0 1] |
| --- | --- | --- | --- |
| −0.24 | 0.0022 | 0.0012 | 0.0001 |
| −0.22 | 0.0019 | 0.0011 | 0.0002 |
| −0.20 | 0.0016 | 0.0009 | 0.0002 |
| −0.18 | 0.0014 | 0.0008 | 0.0002 |
| −0.16 | 0.0011 | 0.0007 | 0.0002 |
| −0.14 | 0.0008 | 0.0005 | 0.0002 |
| −0.12 | 0.0006 | 0.0004 | 0.0002 |
| −0.10 | 0.0004 | 0.0003 | 0.0001 |
| −0.08 | 0.0003 | 0.0002 | 0.0001 |
| −0.06 | 0.0001 | 0.0001 | 0.0001 |
| −0.04 | 0.0001 | 0.0000 | 0.0000 |
| −0.02 | 0.0000 | 0.0000 | 0.0000 |
| 0.00 | 0.0000 | 0.0000 | 0.0000 |
| 0.02 | 0.0000 | 0.0000 | 0.0000 |
| 0.04 | 0.0001 | 0.0000 | 0.0000 |
| 0.06 | 0.0001 | 0.0001 | 0.0001 |
| 0.08 | 0.0003 | 0.0002 | 0.0001 |
| 0.10 | 0.0004 | 0.0003 | 0.0001 |
| 0.12 | 0.0006 | 0.0004 | 0.0002 |
| 0.14 | 0.0008 | 0.0005 | 0.0002 |
| 0.16 | 0.0011 | 0.0007 | 0.0002 |
| 0.18 | 0.0014 | 0.0008 | 0.0002 |
| 0.20 | 0.0016 | 0.0009 | 0.0002 |
| 0.22 | 0.0019 | 0.0011 | 0.0002 |
| 0.24 | 0.0022 | 0.0012 | 0.0001 |

Its rises and masses are found in the same way.

| Along | Rise (meV) | Mass (mₑ) |
| --- | --- | --- |
| (−0.26, 0.97, 0.00) | 0.10 | flat |
| (0.97, 0.26, 0.01) | 0.00 | flat |
| [0 0 1] | 0.00 | flat |

#### Effective masses

The mass that counts for conduction averages over every valley and band that the carriers occupy. With one time τ between collisions, σ = ne²τ/m, so the calculated σ/τ and n give the tensor 1/m without any knowledge of τ.

For holes at 300 K, BoltzTraP2 returned these densities and conductivities, with σ/τ in 10¹⁶ S/(m s):

| Fermi level into the band (eV) | Holes per cm³ | xx | xy | xz | yy | yz | zz |
| --- | --- | --- | --- | --- | --- | --- | --- |
| −0.240 | 1.16×10¹⁶ | 0.0085 | 0.0126 | 0.0000 | 0.0206 | 0.0000 | 0.0001 |
| −0.220 | 2.52×10¹⁶ | 0.0185 | 0.0272 | 0.0000 | 0.0447 | 0.0001 | 0.0002 |
| −0.200 | 5.46×10¹⁶ | 0.0400 | 0.0591 | 0.0001 | 0.0969 | 0.0001 | 0.0004 |
| −0.180 | 1.18×10¹⁷ | 0.0867 | 0.1280 | 0.0001 | 0.2100 | 0.0002 | 0.0008 |
| −0.160 | 2.56×10¹⁷ | 0.1877 | 0.2772 | 0.0003 | 0.4549 | 0.0005 | 0.0018 |
| −0.140 | 5.55×10¹⁷ | 0.4064 | 0.6002 | 0.0006 | 0.9846 | 0.0012 | 0.0040 |
| −0.120 | 1.20×10¹⁸ | 0.8784 | 1.2973 | 0.0012 | 2.1282 | 0.0025 | 0.0086 |
| −0.100 | 2.59×10¹⁸ | 1.8921 | 2.7950 | 0.0027 | 4.5844 | 0.0054 | 0.0187 |
| −0.080 | 5.57×10¹⁸ | 4.0465 | 5.9799 | 0.0057 | 9.8055 | 0.0116 | 0.0404 |
| −0.060 | 1.18×10¹⁹ | 8.5257 | 12.6100 | 0.0123 | 20.6639 | 0.0249 | 0.0873 |
| −0.040 | 2.47×10¹⁹ | 17.4345 | 25.8294 | 0.0261 | 42.2741 | 0.0527 | 0.1878 |
| −0.020 | 4.96×10¹⁹ | 33.7353 | 50.1249 | 0.0545 | 81.8581 | 0.1093 | 0.4008 |
| 0.000 | 9.41×10¹⁹ | 59.6383 | 88.9809 | 0.1103 | 144.8490 | 0.2197 | 0.8435 |

Between those rows, the 1.0×10¹⁷ holes per cm³ of a net doping of 10¹⁷ have this σ/τ, in the same unit:

```
    0.073240     0.108151     0.000102
    0.108151     0.177439     0.000207
    0.000102     0.000207     0.000716
```

Dividing by ne²/mₑ = 0.2818, also in that unit, gives 1/m in 1/mₑ:

```
    0.25991     0.38379     0.00036
    0.38379     0.62968     0.00073
    0.00036     0.00073     0.00254
```

Its principal masses are 1.1 along [1 1 0], over 30 along [2 −1 0] and over 30 along [0 0 1]. The conductivity mass of grains side by side is their harmonic mean, 3.36 mₑ. The Fermi level lies 0.184 eV from the edge, inside the gap, where one parabolic band of free electrons would hold 2.01×10¹⁶ per cm³. The density-of-states mass is therefore (1.00×10¹⁷/2.01×10¹⁶)^(2/3) = 2.92 mₑ.

With four different tenths of the k-points left out of the fit, though never the two at the edges, the conductivity mass is 3.371, 3.379, 3.383 and 3.371. Its largest change, 0.020 mₑ, is taken as the error from the sampling.

For electrons at 300 K, BoltzTraP2 returned these densities and conductivities, with σ/τ in 10¹⁶ S/(m s):

| Fermi level into the band (eV) | Electrons per cm³ | xx | xy | xz | yy | yz | zz |
| --- | --- | --- | --- | --- | --- | --- | --- |
| −0.289 | 1.13×10¹⁶ | 0.0000 | 0.0000 | 0.0000 | 0.0000 | 0.0000 | 0.0000 |
| −0.269 | 2.44×10¹⁶ | 0.0000 | 0.0000 | 0.0000 | 0.0001 | 0.0000 | 0.0000 |
| −0.249 | 5.30×10¹⁶ | 0.0001 | 0.0000 | 0.0000 | 0.0001 | 0.0000 | 0.0000 |
| −0.229 | 1.15×10¹⁷ | 0.0001 | 0.0000 | 0.0000 | 0.0003 | 0.0000 | 0.0000 |
| −0.209 | 2.49×10¹⁷ | 0.0002 | −0.0001 | 0.0000 | 0.0006 | 0.0000 | 0.0000 |
| −0.189 | 5.39×10¹⁷ | 0.0005 | −0.0002 | 0.0000 | 0.0013 | 0.0000 | 0.0000 |
| −0.169 | 1.17×10¹⁸ | 0.0011 | −0.0005 | 0.0000 | 0.0028 | 0.0000 | 0.0000 |
| −0.149 | 2.53×10¹⁸ | 0.0025 | −0.0010 | 0.0000 | 0.0061 | 0.0000 | 0.0001 |
| −0.129 | 5.46×10¹⁸ | 0.0053 | −0.0022 | 0.0000 | 0.0131 | 0.0001 | 0.0001 |
| −0.109 | 1.18×10¹⁹ | 0.0114 | −0.0048 | 0.0000 | 0.0280 | 0.0001 | 0.0003 |
| −0.089 | 2.51×10¹⁹ | 0.0241 | −0.0100 | 0.0001 | 0.0591 | 0.0003 | 0.0006 |
| −0.069 | 5.27×10¹⁹ | 0.0499 | −0.0206 | 0.0002 | 0.1209 | 0.0006 | 0.0012 |

Between those rows, the 1.0×10¹⁷ electrons per cm³ of a net doping of 10¹⁷ have this σ/τ, in the same unit:

```
    0.000098    -0.000041     0.000000
   -0.000041     0.000241     0.000001
    0.000000     0.000001     0.000002
```

Dividing by ne²/mₑ = 0.2818, also in that unit, gives 1/m in 1/mₑ:

```
    0.00035    -0.00015     0.00000
   -0.00015     0.00085     0.00000
    0.00000     0.00000     0.00001
```

Its principal masses are over 30 along (−0.26, 0.97, 0.00), over 30 along (0.97, 0.26, 0.01) and over 30 along [0 0 1]. The conductivity mass of grains side by side is their harmonic mean, 2480 mₑ, which says only that the band is flat and its carriers are localised. The Fermi level lies 0.232 eV from the edge, inside the gap, where one parabolic band of free electrons would hold 3.12×10¹⁵ per cm³. The density-of-states mass is therefore (1.00×10¹⁷/3.12×10¹⁵)^(2/3) = 10.1 mₑ.

With four different tenths of the k-points left out of the fit, though never the two at the edges, the conductivity mass is 2483, 2480, 2482 and 2484. Its largest change, 3.8 mₑ, is taken as the error from the sampling. BoltzTraP2's four fits and sums, for both carriers, took 25 s on 4 CPUs (Intel Xeon @ 2.80GHz).

Hotter carriers reach further from the edge, where a band is no longer a parabola and other valleys begin:

| Carriers | T (K) | Lightest | Middle | Heaviest | Conductivity mass | Density-of-states mass |
| --- | --- | --- | --- | --- | --- | --- |
| holes | 300 | 1.15 | over 30 | over 30 | 3.36 | 2.92 |
| holes | 600 | 3.07 | over 30 | over 30 | 8.82 | 3.32 |
| holes | 900 | 6.25 | over 30 | over 30 | 17.5 | 3.58 |
| electrons | 300 | over 30 | over 30 | over 30 | over 30 | 10.1 |
| electrons | 600 | over 30 | over 30 | over 30 | over 30 | 5.62 |
| electrons | 900 | over 30 | over 30 | over 30 | over 30 | 4.24 |

#### The undoped crystal

A band holds carriers as N = 2(m kT/2πħ²)^(3/2) levels at its edge would, with m the density-of-states mass above. Heat then excites nᵢ = √(N_c N_v) exp(−E_g/2kT) of each kind. The gap is 1.399 eV, as these bands have it, and is kept at its value for atoms at rest.

| T (K) | N_c (per cm³) | N_v (per cm³) | E_g/2kT | nᵢ (per cm³) | Fermi level above the valence top (eV) |
| --- | --- | --- | --- | --- | --- |
| 300 | 8.04×10²⁰ | 1.25×10²⁰ | 27.06 | 5.64×10⁸ | 0.675 |
| 600 | 9.46×10²⁰ | 4.30×10²⁰ | 13.53 | 8.50×10¹⁴ | 0.679 |
| 900 | 1.14×10²¹ | 8.84×10²⁰ | 9.02 | 1.22×10¹⁷ | 0.690 |

### Ordering F1-589

#### The bands

The cell, in Å, is the one relaxed in r²SCAN+rVV10, with 54 atoms. Tensors below are in its Cartesian frame, directions in square brackets are the nearest short multiples of its vectors, within 8°, and k-points are fractions of its reciprocal vectors.

```
    6.8298     0.0113    -0.0256
   -1.1175     9.0394    -0.0105
   -0.4627    -0.2220    18.2681
```

The density was found in r²SCAN+U without spin–orbit coupling, in VASP, with plane waves to 500 eV on a 4×3×2 mesh. rVV10, which serves the forces, is left out. U − J is 1.7 eV on Mn d, as fixed by matching half of HSE06's gap in this compound; 2.3 eV on Ni d, as fixed by matching HSE06's moment in this compound; 3.3 eV on Cu d, as fixed by matching HSE06's moment in this compound. The moments were started parallel, which needn't be the lowest order, and the cell ended with 32.0 μB. That state is kept at every temperature. That parts the two spins' edges by 695 meV for holes and over 1.2 eV for electrons. Once heat disorders the moments both spins would count alike, which can double a band's effective density of states and add up to (k/e) ln 2 to the size of its Seebeck coefficient.

VASP printed these iterations, with the energy, its change and the residuals:

```
       N       E                     dE             d eps       ncg     rms          rms(c)
DAV:   1     0.116657903729E+05    0.11666E+05   -0.20212E+05 26400   0.246E+03
DAV:   2     0.279612777989E+04   -0.88697E+04   -0.81888E+04 27195   0.103E+03
DAV:   3     0.141920931246E+03   -0.26542E+04   -0.24257E+04 34545   0.611E+02
DAV:   4    -0.485652472272E+03   -0.62757E+03   -0.56600E+03 38520   0.379E+02
DAV:   5    -0.600462235467E+03   -0.11481E+03   -0.10920E+03 38040   0.212E+02
DAV:   6    -0.630072200944E+03   -0.29610E+02   -0.29047E+02 38640   0.113E+02    0.605E+01
DAV:   7    -0.490921753551E+03    0.13915E+03   -0.40390E+02 35955   0.212E+02    0.612E+01
DAV:   8    -0.477786286636E+03    0.13135E+02   -0.67893E+01 35940   0.146E+02    0.211E+01
DAV:   9    -0.482933065566E+03   -0.51468E+01   -0.21518E+01 38430   0.466E+01    0.152E+01
DAV:  10    -0.484647124916E+03   -0.17141E+01   -0.10177E+01 37680   0.535E+01    0.792E+00
DAV:  11    -0.485470434772E+03   -0.82331E+00   -0.82680E+00 38220   0.232E+01    0.525E+00
DAV:  12    -0.485901836900E+03   -0.43140E+00   -0.18097E+00 36180   0.191E+01    0.321E+00
DAV:  13    -0.485995174329E+03   -0.93337E-01   -0.42724E-01 37395   0.749E+00    0.169E+00
DAV:  14    -0.485985056401E+03    0.10118E-01   -0.14945E-01 38070   0.347E+00    0.823E-01
DAV:  15    -0.485989215629E+03   -0.41592E-02   -0.64118E-02 38385   0.274E+00    0.430E-01
DAV:  16    -0.485988967304E+03    0.24833E-03   -0.14917E-02 37875   0.162E+00    0.300E-01
DAV:  17    -0.485988154524E+03    0.81278E-03   -0.46076E-03 34935   0.134E+00    0.112E-01
DAV:  18    -0.485988192590E+03   -0.38066E-04   -0.15056E-03 25515   0.439E-01    0.858E-02
DAV:  19    -0.485988103809E+03    0.88781E-04   -0.50703E-04 20085   0.313E-01    0.441E-02
DAV:  20    -0.485988118849E+03   -0.15040E-04   -0.15593E-04 17220   0.226E-01    0.226E-02
DAV:  21    -0.485988161626E+03   -0.42777E-04   -0.19749E-04 18105   0.168E-01    0.127E-02
DAV:  22    -0.485988176200E+03   -0.14574E-04   -0.11925E-04 16935   0.134E-01    0.101E-02
DAV:  23    -0.485988181007E+03   -0.48066E-05   -0.79074E-05 16545   0.123E-01
   1 F= -.48598818E+03 E0= -.48598818E+03  d E =-.503849E-25  mag=    31.9994
```

Transport needs the bands' slopes within a few kT of each edge, which a uniform mesh smooths over where a valley is narrow. So the levels were found on a 6×6×4 mesh. No band bends sharply enough near an edge to need a finer spacing there. The mesh has 76 distinct k-points. 26 valence and 4 conduction levels come within 1.2 eV of the edges, and BoltzTraP2 fitted each by a Fourier series that reaches 135 Å in real space. The density, the levels and the fit took 16004 s on 60 CPUs (Intel Xeon).

These are the levels in eV that VASP returned at those k-points, beginning with the nearest to either edge. V1 is the highest valence level and C1 the lowest conduction level.

| k | V3 | V2 | V1 | C1 | C2 | C3 |
| --- | --- | --- | --- | --- | --- | --- |
| (0.5, 0.5, 0) | 2.2527 | 2.2994 | 2.4678 | 3.5838 | 3.7172 | 3.7967 |
| (0.5, 0, 0.25) | 2.2479 | 2.2833 | 2.4546 | 3.5837 | 3.7058 | 3.7935 |
| (0.5, 0, 0.5) | 2.2548 | 2.2847 | 2.4619 | 3.5837 | 3.7062 | 3.7936 |
| (0.5, 0.167, 0.25) | 2.2425 | 2.2871 | 2.4586 | 3.5837 | 3.7087 | 3.7957 |
| (0.5, 0.333, 0.25) | 2.2435 | 2.2905 | 2.4608 | 3.5837 | 3.7140 | 3.7973 |
| (0.5, 0, 0) | 2.2416 | 2.2806 | 2.4472 | 3.5838 | 3.7054 | 3.7934 |
| (0.5, 0.167, 0) | 2.2428 | 2.2836 | 2.4518 | 3.5838 | 3.7082 | 3.7955 |
| (0.5, 0.167, 0.5) | 2.2504 | 2.2818 | 2.4581 | 3.5838 | 3.7085 | 3.7956 |
| (0.5, 0.167, −0.25) | 2.2498 | 2.2787 | 2.4513 | 3.5838 | 3.7081 | 3.7954 |
| (0.5, 0.333, 0) | 2.2490 | 2.2920 | 2.4620 | 3.5838 | 3.7141 | 3.7972 |
| (0.5, 0.333, 0.5) | 2.2443 | 2.2824 | 2.4521 | 3.5838 | 3.7134 | 3.7971 |
| (0.5, 0.5, 0.25) | 2.2481 | 2.2938 | 2.4588 | 3.5838 | 3.7165 | 3.7967 |
| (0.5, 0.5, 0.5) | 2.2435 | 2.2880 | 2.4496 | 3.5838 | 3.7159 | 3.7966 |
| (0.5, 0.333, −0.25) | 2.2496 | 2.2842 | 2.4532 | 3.5839 | 3.7135 | 3.7970 |
| (0.333, −0.167, 0) | 2.2407 | 2.2926 | 2.4566 | 3.5842 | 3.7045 | 3.7955 |
| (0.333, −0.167, −0.25) | 2.2412 | 2.2877 | 2.4576 | 3.5842 | 3.7045 | 3.7956 |
| (0.333, −0.167, 0.25) | 2.2452 | 2.2828 | 2.4494 | 3.5843 | 3.7040 | 3.7953 |
| (0.333, −0.167, 0.5) | 2.2462 | 2.2773 | 2.4504 | 3.5843 | 3.7039 | 3.7954 |
| (0.333, 0, 0) | 2.2427 | 2.2839 | 2.4482 | 3.5846 | 3.7022 | 3.7932 |
| (0.333, 0, 0.5) | 2.2524 | 2.2814 | 2.4564 | 3.5846 | 3.7027 | 3.7932 |
| (0.333, 0, −0.25) | 2.2482 | 2.2846 | 2.4570 | 3.5846 | 3.7028 | 3.7934 |
| (0.333, 0, 0.25) | 2.2470 | 2.2804 | 2.4477 | 3.5847 | 3.7021 | 3.7930 |
| (0.333, −0.333, 0) | 2.2410 | 2.2993 | 2.4631 | 3.5847 | 3.7096 | 3.7975 |
| (0.333, −0.333, 0.25) | 2.2423 | 2.2919 | 2.4569 | 3.5847 | 3.7092 | 3.7974 |
| (0.333, −0.333, −0.25) | 2.2392 | 2.2888 | 2.4532 | 3.5847 | 3.7089 | 3.7974 |
| (0.333, −0.333, 0.5) | 2.2406 | 2.2806 | 2.4468 | 3.5848 | 3.7085 | 3.7973 |
| (0.333, 0.167, 0.25) | 2.2484 | 2.2866 | 2.4529 | 3.5854 | 3.7042 | 3.7939 |
| (0.333, 0.167, 0.5) | 2.2544 | 2.2879 | 2.4594 | 3.5854 | 3.7047 | 3.7941 |
| (0.333, 0.167, 0) | 2.2449 | 2.2836 | 2.4471 | 3.5855 | 3.7039 | 3.7938 |
| (0.333, 0.167, −0.25) | 2.2517 | 2.2847 | 2.4539 | 3.5855 | 3.7044 | 3.7940 |
| (0.333, 0.5, 0.25) | 2.2451 | 2.2995 | 2.4634 | 3.5857 | 3.7117 | 3.7947 |
| (0.333, 0.5, 0) | 2.2449 | 2.3024 | 2.4623 | 3.5858 | 3.7116 | 3.7946 |
| (0.333, 0.5, 0.5) | 2.2448 | 2.2897 | 2.4513 | 3.5858 | 3.7109 | 3.7946 |
| (0.333, 0.5, −0.25) | 2.2444 | 2.2926 | 2.4500 | 3.5858 | 3.7108 | 3.7945 |
| (0.333, 0.333, 0.25) | 2.2497 | 2.2958 | 2.4610 | 3.5861 | 3.7085 | 3.7936 |
| (0.333, 0.333, 0.5) | 2.2523 | 2.2924 | 2.4579 | 3.5861 | 3.7083 | 3.7936 |
| (0.333, 0.333, 0) | 2.2465 | 2.2956 | 2.4547 | 3.5862 | 3.7081 | 3.7934 |
| (0.333, 0.333, −0.25) | 2.2489 | 2.2918 | 2.4516 | 3.5862 | 3.7079 | 3.7934 |
| (0.167, 0, 0) | 2.2466 | 2.2891 | 2.4511 | 3.5866 | 3.6959 | 3.7923 |
| (0.167, 0, −0.25) | 2.2478 | 2.2851 | 2.4536 | 3.5866 | 3.6960 | 3.7924 |
| (0.167, −0.167, 0) | 2.2430 | 2.2964 | 2.4565 | 3.5866 | 3.6966 | 3.7933 |
| (0.167, 0, 0.25) | 2.2460 | 2.2836 | 2.4435 | 3.5867 | 3.6953 | 3.7920 |
| (0.167, 0, 0.5) | 2.2474 | 2.2794 | 2.4461 | 3.5867 | 3.6955 | 3.7921 |
| (0.167, −0.167, −0.25) | 2.2414 | 2.2859 | 2.4490 | 3.5867 | 3.6960 | 3.7930 |
| (0.167, −0.167, 0.25) | 2.2415 | 2.2912 | 2.4507 | 3.5868 | 3.6963 | 3.7932 |
| (0.167, −0.167, 0.5) | 2.2401 | 2.2797 | 2.4430 | 3.5868 | 3.6957 | 3.7929 |
| (0, 0, 0) | 2.2503 | 2.2845 | 2.4532 | 3.5877 | 3.6926 | 3.7916 |
| (0, 0, 0.25) | 2.2472 | 2.2800 | 2.4472 | 3.5878 | 3.6922 | 3.7915 |
| (0, 0, 0.5) | 2.2439 | 2.2748 | 2.4410 | 3.5879 | 3.6918 | 3.7914 |
| (0.167, 0.167, 0) | 2.2501 | 2.2958 | 2.4465 | 3.5884 | 3.6957 | 3.7920 |
| (0.167, 0.167, −0.25) | 2.2561 | 2.2962 | 2.4554 | 3.5884 | 3.6964 | 3.7924 |
| (0.167, 0.167, 0.25) | 2.2523 | 2.2953 | 2.4447 | 3.5885 | 3.6954 | 3.7918 |
| (0.167, 0.167, 0.5) | 2.2581 | 2.2956 | 2.4537 | 3.5885 | 3.6962 | 3.7922 |
| (0.167, −0.333, 0) | 2.2419 | 2.3077 | 2.4542 | 3.5885 | 3.6991 | 3.7936 |
| (0.167, −0.333, 0.25) | 2.2402 | 2.3086 | 2.4577 | 3.5885 | 3.6995 | 3.7936 |
| (0.167, −0.333, 0.5) | 2.2427 | 2.2963 | 2.4456 | 3.5886 | 3.6987 | 3.7932 |
| (0.167, −0.333, −0.25) | 2.2441 | 2.2954 | 2.4418 | 3.5886 | 3.6983 | 3.7932 |
| (0, 0.167, 0) | 2.2494 | 2.2956 | 2.4507 | 3.5892 | 3.6920 | 3.7913 |
| (0, 0.167, 0.25) | 2.2469 | 2.2897 | 2.4413 | 3.5893 | 3.6913 | 3.7909 |
| (0, 0.167, −0.25) | 2.2500 | 2.2967 | 2.4537 | 3.5893 | 3.6924 | 3.7917 |
| (0, 0.167, 0.5) | 2.2480 | 2.2907 | 2.4443 | 3.5894 | 3.6917 | 3.7912 |
| (0.167, 0.333, 0.25) | 2.2553 | 2.3137 | 2.4529 | 3.5903 | 3.6975 | 3.7899 |
| (0.167, 0.333, 0.5) | 2.2621 | 2.3134 | 2.4592 | 3.5903 | 3.6980 | 3.7902 |
| (0.167, 0.5, 0.25) | 2.2486 | 2.3195 | 2.4589 | 3.5903 | 3.7007 | 3.7905 |
| (0.167, 0.5, 0.5) | 2.2541 | 2.3142 | 2.4546 | 3.5903 | 3.7004 | 3.7903 |
| (0.167, 0.333, 0) | 2.2509 | 2.3106 | 2.4463 | 3.5904 | 3.6971 | 3.7899 |
| (0.167, 0.333, −0.25) | 2.2583 | 2.3104 | 2.4528 | 3.5904 | 3.6976 | 3.7902 |
| (0.167, 0.5, 0) | 2.2475 | 2.3150 | 2.4487 | 3.5904 | 3.6999 | 3.7905 |
| (0.167, 0.5, −0.25) | 2.2530 | 2.3094 | 2.4441 | 3.5904 | 3.6996 | 3.7903 |
| (0, 0.333, 0.5) | 2.2572 | 2.3162 | 2.4519 | 3.5918 | 3.6932 | 3.7895 |
| (0, 0.333, −0.25) | 2.2560 | 2.3180 | 2.4549 | 3.5918 | 3.6935 | 3.7900 |
| (0, 0.333, 0) | 2.2535 | 2.3125 | 2.4440 | 3.5919 | 3.6925 | 3.7897 |
| (0, 0.333, 0.25) | 2.2547 | 2.3109 | 2.4407 | 3.5919 | 3.6923 | 3.7893 |
| (0, 0.5, 0.5) | 2.2611 | 2.3276 | 2.4561 | 3.5928 | 3.6950 | 3.7882 |
| (0, 0.5, 0.25) | 2.2592 | 2.3236 | 2.4479 | 3.5930 | 3.6943 | 3.7883 |
| (0, 0.5, 0) | 2.2573 | 2.3190 | 2.4396 | 3.5931 | 3.6937 | 3.7884 |

BoltzTraP2 returned 2.4678 eV for the valence band's top and 3.5836 eV for the conduction band's bottom. Their difference is a gap of 1.116 eV, against 0.241 eV in the run that relaxed the cell, which had rVV10 and other settings, and no Hubbard term. The gap is left as it is, with no hybrid's correction.

A series can swing between its points, so 36 further k-points beside the edges were calculated and kept out of the fit:

| k | V1 calculated | V1 fitted | C1 calculated | C1 fitted |
| --- | --- | --- | --- | --- |
| (0.338, 0.488, −0.011) | 2.4618 | 2.4618 | 3.5857 | 3.5858 |
| (0.307, 0.491, 0.028) | 2.4614 | 2.4615 | 3.5864 | 3.5865 |
| (0.317, −0.468, −0.071) | 2.4586 | 2.4586 | 3.5859 | 3.5860 |
| (0.265, −0.441, 0.057) | 2.4613 | 2.4609 | 3.5870 | 3.5870 |
| (0.338, 0.488, 0.239) | 2.4639 | 2.4639 | 3.5857 | 3.5857 |
| (0.307, 0.491, 0.278) | 2.4627 | 2.4625 | 3.5864 | 3.5864 |
| (0.317, −0.468, 0.179) | 2.4647 | 2.4645 | 3.5859 | 3.5859 |
| (0.265, −0.441, 0.307) | 2.4598 | 2.4595 | 3.5870 | 3.5870 |
| (0.338, −0.345, −0.011) | 2.4633 | 2.4633 | 3.5847 | 3.5847 |
| (0.307, −0.342, 0.028) | 2.4629 | 2.4627 | 3.5852 | 3.5852 |
| (0.317, −0.302, −0.071) | 2.4609 | 2.4607 | 3.5847 | 3.5848 |
| (0.265, −0.274, 0.057) | 2.4607 | 2.4601 | 3.5855 | 3.5855 |
| (−0.495, −0.012, −0.011) | 2.4472 | 2.4473 | 3.5838 | 3.5838 |
| (0.474, −0.009, 0.028) | 2.4472 | 2.4473 | 3.5838 | 3.5838 |
| (0.484, 0.032, −0.071) | 2.4478 | 2.4479 | 3.5838 | 3.5838 |
| (0.432, 0.059, 0.057) | 2.4472 | 2.4476 | 3.5840 | 3.5840 |
| (−0.495, −0.012, 0.239) | 2.4540 | 2.4540 | 3.5837 | 3.5837 |
| (0.474, −0.009, 0.278) | 2.4548 | 2.4548 | 3.5838 | 3.5837 |
| (0.484, 0.032, 0.179) | 2.4518 | 2.4518 | 3.5838 | 3.5837 |
| (0.432, 0.059, 0.307) | 2.4561 | 2.4559 | 3.5840 | 3.5840 |
| (−0.495, −0.012, 0.489) | 2.4618 | 2.4618 | 3.5837 | 3.5837 |
| (0.474, −0.009, −0.472) | 2.4617 | 2.4616 | 3.5837 | 3.5837 |
| (0.484, 0.032, 0.429) | 2.4612 | 2.4611 | 3.5837 | 3.5837 |
| (0.432, 0.059, −0.443) | 2.4609 | 2.4605 | 3.5840 | 3.5840 |
| (−0.495, 0.155, −0.011) | 2.4511 | 2.4511 | 3.5838 | 3.5838 |
| (0.474, 0.158, 0.028) | 2.4511 | 2.4512 | 3.5839 | 3.5839 |
| (0.484, 0.199, −0.071) | 2.4515 | 2.4516 | 3.5839 | 3.5839 |
| (0.432, 0.226, 0.057) | 2.4540 | 2.4541 | 3.5843 | 3.5843 |
| (−0.495, 0.155, 0.239) | 2.4582 | 2.4582 | 3.5837 | 3.5837 |
| (0.474, 0.158, 0.278) | 2.4585 | 2.4585 | 3.5838 | 3.5838 |
| (0.484, 0.199, 0.179) | 2.4577 | 2.4577 | 3.5838 | 3.5838 |
| (0.432, 0.226, 0.307) | 2.4594 | 2.4594 | 3.5842 | 3.5842 |
| (−0.495, 0.488, −0.011) | 2.4678 | 2.4677 | 3.5838 | 3.5838 |
| (0.474, 0.491, 0.028) | 2.4677 | 2.4676 | 3.5839 | 3.5839 |
| (0.484, −0.468, −0.071) | 2.4669 | 2.4667 | 3.5838 | 3.5838 |
| (0.432, −0.441, 0.057) | 2.4669 | 2.4664 | 3.5840 | 3.5840 |

Over all the bands, weighted by how near each level is to its edge, the root mean square miss is 0.3 meV. The series doesn't overshoot the calculated edges.

#### Valleys and band edges

A valley is a minimum of a band's distance from the gap. Minima with a barrier of under 15 meV between them count as one valley, which is placed at a point of symmetry if it holds one, and its depth is that of its lowest point. These lie within 0.3 eV of their edge. Copies are those that symmetry makes, less any that are joined in that way, and more copies or bands hold more carriers at the same energy. Each band here holds one electron to a cell, since the two spins are counted apart.

| Carriers | k | Depth (eV) | Copies | Bands |
| --- | --- | --- | --- | --- |
| holes | (0.5, 0.5, 0) | 0.000 | 1 | 1 |
| holes | (0, 0.5, 0.5) | 0.140 | 1 | 1 |
| holes | (0, 0.5, 0.5) | 0.205 | 1 | 1 |
| holes | (0, 0, 0.5) | 0.246 | 1 | 1 |
| electrons | (0.5, 0, 0.5) | 0.000 | 1 | 1 |
| electrons | (0, 0, 0.5) | 0.108 | 1 | 1 |
| electrons | (0, 0.5, 0.5) | 0.205 | 1 | 1 |
| electrons | (0, 0.5, 0.5) | 0.294 | 1 | 1 |

The highest valence band is 0.03 eV wide among the calculated points, and the lowest conduction band 0.01 eV.

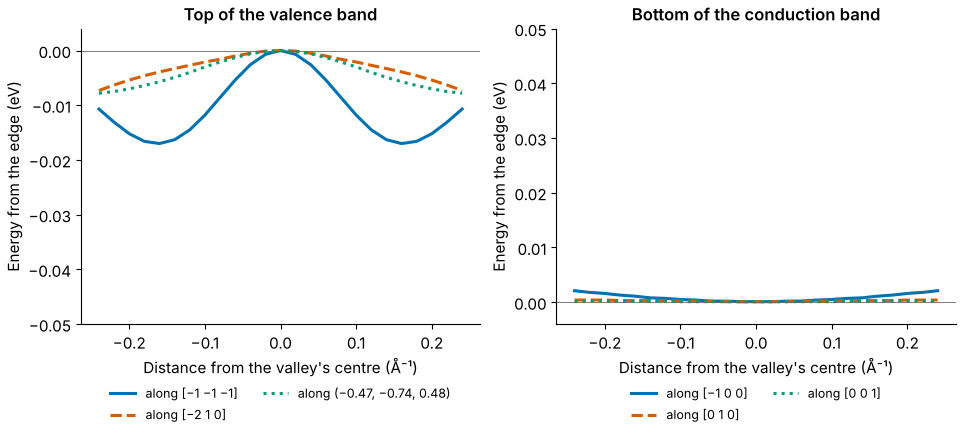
The interpolated bands of ordering F1-589 of Mn2Zn3Cu2Ni2Cl18 (F1) near each edge, in r²SCAN+U, along the three principal axes of that side's conductivity. Thick lines are the band at the edge, and thin ones any of the next three that come into view. The two panels have their own scales.

The band at the holes' edge, in eV from that edge, through k = (0.5, 0.5, 0):

| Distance (Å⁻¹) | Along [−1 −1 −1] | Along [−2 1 0] | Along (−0.47, −0.74, 0.48) |
| --- | --- | --- | --- |
| −0.24 | −0.0107 | −0.0073 | −0.0078 |
| −0.22 | −0.0131 | −0.0063 | −0.0075 |
| −0.20 | −0.0152 | −0.0054 | −0.0070 |
| −0.18 | −0.0166 | −0.0046 | −0.0064 |
| −0.16 | −0.0170 | −0.0039 | −0.0057 |
| −0.14 | −0.0163 | −0.0033 | −0.0049 |
| −0.12 | −0.0145 | −0.0027 | −0.0040 |
| −0.10 | −0.0118 | −0.0021 | −0.0030 |
| −0.08 | −0.0086 | −0.0016 | −0.0021 |
| −0.06 | −0.0054 | −0.0010 | −0.0013 |
| −0.04 | −0.0026 | −0.0005 | −0.0006 |
| −0.02 | −0.0007 | −0.0001 | −0.0002 |
| 0.00 | 0.0000 | 0.0000 | 0.0000 |
| 0.02 | −0.0007 | −0.0001 | −0.0002 |
| 0.04 | −0.0026 | −0.0005 | −0.0006 |
| 0.06 | −0.0054 | −0.0010 | −0.0013 |
| 0.08 | −0.0086 | −0.0016 | −0.0021 |
| 0.10 | −0.0118 | −0.0021 | −0.0030 |
| 0.12 | −0.0145 | −0.0027 | −0.0040 |
| 0.14 | −0.0163 | −0.0033 | −0.0049 |
| 0.16 | −0.0170 | −0.0039 | −0.0057 |
| 0.18 | −0.0166 | −0.0046 | −0.0064 |
| 0.20 | −0.0152 | −0.0054 | −0.0070 |
| 0.22 | −0.0131 | −0.0063 | −0.0075 |
| 0.24 | −0.0107 | −0.0073 | −0.0078 |

Its rise is its mean move away from the gap at ±0.04 Å⁻¹, and a parabola has m/mₑ = 3.81 eV Å² × k² over that rise. These masses are the fitted series' at this one point, and the next section's average over all the warm carriers.

| Along | Rise (meV) | Mass (mₑ) |
| --- | --- | --- |
| [−1 −1 −1] | 2.60 | 2.3 |
| [−2 1 0] | 0.50 | 12 |
| (−0.47, −0.74, 0.48) | 0.60 | 10 |

The band at the electrons' edge, in eV from that edge, through k = (0.5, 0, 0.5):

| Distance (Å⁻¹) | Along [−1 0 0] | Along [0 1 0] | Along [0 0 1] |
| --- | --- | --- | --- |
| −0.24 | 0.0021 | 0.0004 | 0.0001 |
| −0.22 | 0.0018 | 0.0004 | 0.0002 |
| −0.20 | 0.0016 | 0.0004 | 0.0002 |
| −0.18 | 0.0013 | 0.0003 | 0.0002 |
| −0.16 | 0.0011 | 0.0003 | 0.0002 |
| −0.14 | 0.0008 | 0.0003 | 0.0002 |
| −0.12 | 0.0007 | 0.0003 | 0.0002 |
| −0.10 | 0.0005 | 0.0002 | 0.0001 |
| −0.08 | 0.0004 | 0.0002 | 0.0001 |
| −0.06 | 0.0002 | 0.0002 | 0.0001 |
| −0.04 | 0.0002 | 0.0001 | 0.0001 |
| −0.02 | 0.0001 | 0.0001 | 0.0001 |
| 0.00 | 0.0001 | 0.0001 | 0.0001 |
| 0.02 | 0.0001 | 0.0001 | 0.0001 |
| 0.04 | 0.0002 | 0.0001 | 0.0001 |
| 0.06 | 0.0002 | 0.0002 | 0.0001 |
| 0.08 | 0.0004 | 0.0002 | 0.0001 |
| 0.10 | 0.0005 | 0.0002 | 0.0001 |
| 0.12 | 0.0007 | 0.0003 | 0.0002 |
| 0.14 | 0.0008 | 0.0003 | 0.0002 |
| 0.16 | 0.0011 | 0.0003 | 0.0002 |
| 0.18 | 0.0013 | 0.0003 | 0.0002 |
| 0.20 | 0.0016 | 0.0004 | 0.0002 |
| 0.22 | 0.0018 | 0.0004 | 0.0002 |
| 0.24 | 0.0021 | 0.0004 | 0.0001 |

Its rises and masses are found in the same way.

| Along | Rise (meV) | Mass (mₑ) |
| --- | --- | --- |
| [−1 0 0] | 0.10 | flat |
| [0 1 0] | 0.00 | flat |
| [0 0 1] | 0.00 | flat |

#### Effective masses

The mass that counts for conduction averages over every valley and band that the carriers occupy. With one time τ between collisions, σ = ne²τ/m, so the calculated σ/τ and n give the tensor 1/m without any knowledge of τ.

For holes at 300 K, BoltzTraP2 returned these densities and conductivities, with σ/τ in 10¹⁶ S/(m s):

| Fermi level into the band (eV) | Holes per cm³ | xx | xy | xz | yy | yz | zz |
| --- | --- | --- | --- | --- | --- | --- | --- |
| −0.270 | 1.46×10¹⁶ | 0.0002 | 0.0002 | 0.0004 | 0.0004 | 0.0007 | 0.0015 |
| −0.250 | 3.16×10¹⁶ | 0.0005 | 0.0004 | 0.0009 | 0.0009 | 0.0015 | 0.0033 |
| −0.230 | 6.85×10¹⁶ | 0.0011 | 0.0009 | 0.0020 | 0.0019 | 0.0032 | 0.0072 |
| −0.210 | 1.49×10¹⁷ | 0.0023 | 0.0019 | 0.0044 | 0.0041 | 0.0069 | 0.0157 |
| −0.190 | 3.22×10¹⁷ | 0.0050 | 0.0041 | 0.0094 | 0.0089 | 0.0149 | 0.0339 |
| −0.170 | 6.98×10¹⁷ | 0.0108 | 0.0090 | 0.0205 | 0.0193 | 0.0322 | 0.0735 |
| −0.150 | 1.51×10¹⁸ | 0.0234 | 0.0194 | 0.0443 | 0.0417 | 0.0698 | 0.1591 |
| −0.130 | 3.27×10¹⁸ | 0.0505 | 0.0420 | 0.0956 | 0.0900 | 0.1506 | 0.3434 |
| −0.110 | 7.05×10¹⁸ | 0.1086 | 0.0902 | 0.2054 | 0.1935 | 0.3236 | 0.7378 |
| −0.090 | 1.51×10¹⁹ | 0.2311 | 0.1918 | 0.4369 | 0.4116 | 0.6885 | 1.5693 |
| −0.070 | 3.21×10¹⁹ | 0.4816 | 0.3997 | 0.9098 | 0.8571 | 1.4343 | 3.2672 |
| −0.050 | 6.67×10¹⁹ | 0.9614 | 0.7976 | 1.8131 | 1.7086 | 2.8607 | 6.5088 |

Between those rows, the 1.0×10¹⁷ holes per cm³ of a net doping of 10¹⁷ have this σ/τ, in the same unit:

```
    0.001551     0.001287     0.002936
    0.001287     0.002764     0.004625
    0.002936     0.004625     0.010546
```

Dividing by ne²/mₑ = 0.2818, also in that unit, gives 1/m in 1/mₑ:

```
    0.00550     0.00457     0.01042
    0.00457     0.00981     0.01641
    0.01042     0.01641     0.03742
```

Its principal masses are 21 along [1 1 1], over 30 along [2 −1 0] and over 30 along (0.47, 0.74, −0.48). The conductivity mass of grains side by side is their harmonic mean, 56.9 mₑ, which says only that the band is flat and its carriers are localised. The Fermi level lies 0.220 eV from the edge, inside the gap, where one parabolic band of free electrons would hold 5.01×10¹⁵ per cm³. The density-of-states mass is therefore (1.00×10¹⁷/5.01×10¹⁵)^(2/3) = 7.36 mₑ.

With four different tenths of the k-points left out of the fit, though never the two at the edges, the conductivity mass is 58.54, 60.09, 58.32 and 59.45. Its largest change, 3.2 mₑ, is taken as the error from the sampling.

For electrons at 300 K, BoltzTraP2 returned these densities and conductivities, with σ/τ in 10¹⁶ S/(m s):

| Fermi level into the band (eV) | Electrons per cm³ | xx | xy | xz | yy | yz | zz |
| --- | --- | --- | --- | --- | --- | --- | --- |
| −0.286 | 1.25×10¹⁶ | 0.0001 | 0.0000 | 0.0000 | 0.0000 | 0.0000 | 0.0000 |
| −0.266 | 2.71×10¹⁶ | 0.0001 | 0.0000 | 0.0000 | 0.0000 | 0.0000 | 0.0000 |
| −0.246 | 5.87×10¹⁶ | 0.0003 | 0.0000 | 0.0000 | 0.0001 | 0.0000 | 0.0000 |
| −0.226 | 1.27×10¹⁷ | 0.0006 | 0.0000 | 0.0000 | 0.0002 | 0.0000 | 0.0000 |
| −0.206 | 2.76×10¹⁷ | 0.0012 | 0.0001 | 0.0000 | 0.0005 | 0.0000 | 0.0000 |
| −0.186 | 5.98×10¹⁷ | 0.0026 | 0.0002 | 0.0000 | 0.0010 | 0.0000 | 0.0000 |
| −0.166 | 1.29×10¹⁸ | 0.0056 | 0.0004 | 0.0000 | 0.0021 | 0.0000 | 0.0000 |
| −0.146 | 2.80×10¹⁸ | 0.0121 | 0.0009 | 0.0000 | 0.0046 | 0.0000 | 0.0001 |
| −0.126 | 6.05×10¹⁸ | 0.0261 | 0.0020 | −0.0001 | 0.0099 | 0.0000 | 0.0001 |
| −0.106 | 1.30×10¹⁹ | 0.0558 | 0.0044 | −0.0002 | 0.0212 | 0.0000 | 0.0003 |
| −0.086 | 2.77×10¹⁹ | 0.1173 | 0.0092 | −0.0003 | 0.0446 | 0.0001 | 0.0005 |
| −0.066 | 5.80×10¹⁹ | 0.2387 | 0.0186 | −0.0007 | 0.0907 | 0.0001 | 0.0011 |

Between those rows, the 1.0×10¹⁷ electrons per cm³ of a net doping of 10¹⁷ have this σ/τ, in the same unit:

```
    0.000434     0.000034    -0.000001
    0.000034     0.000165     0.000000
   -0.000001     0.000000     0.000002
```

Dividing by ne²/mₑ = 0.2818, also in that unit, gives 1/m in 1/mₑ:

```
    0.00154     0.00012     0.00000
    0.00012     0.00058     0.00000
    0.00000     0.00000     0.00001
```

Its principal masses are over 30 along [1 0 0], over 30 along [0 1 0] and over 30 along [0 0 1]. The conductivity mass of grains side by side is their harmonic mean, 1410 mₑ, which says only that the band is flat and its carriers are localised. The Fermi level lies 0.232 eV from the edge, inside the gap, where one parabolic band of free electrons would hold 3.17×10¹⁵ per cm³. The density-of-states mass is therefore (1.00×10¹⁷/3.17×10¹⁵)^(2/3) = 9.98 mₑ.

With four different tenths of the k-points left out of the fit, though never the two at the edges, the conductivity mass is 1409, 1406, 1409 and 1409. Its largest change, 1.9 mₑ, is taken as the error from the sampling. BoltzTraP2's four fits and sums, for both carriers, took 13 s on 4 CPUs (AMD EPYC).

Hotter carriers reach further from the edge, where a band is no longer a parabola and other valleys begin:

| Carriers | T (K) | Lightest | Middle | Heaviest | Conductivity mass | Density-of-states mass |
| --- | --- | --- | --- | --- | --- | --- |
| holes | 300 | 20.8 | over 30 | over 30 | over 30 | 7.36 |
| holes | 600 | over 30 | over 30 | over 30 | over 30 | 4.65 |
| holes | 900 | over 30 | over 30 | over 30 | over 30 | 3.68 |
| electrons | 300 | over 30 | over 30 | over 30 | over 30 | 9.98 |
| electrons | 600 | over 30 | over 30 | over 30 | over 30 | 5.60 |
| electrons | 900 | over 30 | over 30 | over 30 | over 30 | 4.20 |

#### The undoped crystal

A band holds carriers as N = 2(m kT/2πħ²)^(3/2) levels at its edge would, with m the density-of-states mass above. Heat then excites nᵢ = √(N_c N_v) exp(−E_g/2kT) of each kind. The gap is 1.116 eV, as these bands have it, and is kept at its value for atoms at rest.

| T (K) | N_c (per cm³) | N_v (per cm³) | E_g/2kT | nᵢ (per cm³) | Fermi level above the valence top (eV) |
| --- | --- | --- | --- | --- | --- |
| 300 | 7.91×10²⁰ | 5.01×10²⁰ | 21.58 | 2.67×10¹¹ | 0.552 |
| 600 | 9.40×10²⁰ | 7.12×10²⁰ | 10.79 | 1.68×10¹⁶ | 0.551 |
| 900 | 1.12×10²¹ | 9.22×10²⁰ | 7.19 | 7.63×10¹⁷ | 0.550 |

### Ordering F1-1054

#### The bands

The cell, in Å, is the one relaxed in r²SCAN+rVV10, with 54 atoms. Tensors below are in its Cartesian frame, directions in square brackets are the nearest short multiples of its vectors, within 8°, and k-points are fractions of its reciprocal vectors.

```
    6.8713    -0.0045     0.0042
   -1.0879     9.0422    -0.0039
   -0.5779    -0.2787    18.2441
```

The density was found in r²SCAN+U without spin–orbit coupling, in VASP, with plane waves to 500 eV on a 4×3×2 mesh. rVV10, which serves the forces, is left out. U − J is 1.7 eV on Mn d, as fixed by matching half of HSE06's gap in this compound; 2.3 eV on Ni d, as fixed by matching HSE06's moment in this compound; 3.3 eV on Cu d, as fixed by matching HSE06's moment in this compound. The moments were started parallel, which needn't be the lowest order, and the cell ended with 32.0 μB. That state is kept at every temperature. That parts the two spins' edges by 638 meV for holes and over 1.2 eV for electrons. Once heat disorders the moments both spins would count alike, which can double a band's effective density of states and add up to (k/e) ln 2 to the size of its Seebeck coefficient.

VASP printed these iterations, with the energy, its change and the residuals:

```
       N       E                     dE             d eps       ncg     rms          rms(c)
DAV:   1     0.116827437463E+05    0.11683E+05   -0.20240E+05 26475   0.245E+03
DAV:   2     0.278565258800E+04   -0.88971E+04   -0.82242E+04 27360   0.103E+03
DAV:   3     0.139745450855E+03   -0.26459E+04   -0.24183E+04 34545   0.611E+02
DAV:   4    -0.486285484921E+03   -0.62603E+03   -0.56521E+03 38415   0.379E+02
DAV:   5    -0.601007405792E+03   -0.11472E+03   -0.10889E+03 38085   0.212E+02
DAV:   6    -0.630246854300E+03   -0.29239E+02   -0.28666E+02 38640   0.113E+02    0.609E+01
DAV:   7    -0.491408926471E+03    0.13884E+03   -0.40707E+02 35895   0.214E+02    0.678E+01
DAV:   8    -0.476363245528E+03    0.15046E+02   -0.68450E+01 35955   0.160E+02    0.212E+01
DAV:   9    -0.482551429931E+03   -0.61882E+01   -0.22941E+01 38430   0.475E+01    0.153E+01
DAV:  10    -0.484684911804E+03   -0.21335E+01   -0.95349E+00 38430   0.484E+01    0.829E+00
DAV:  11    -0.485367830228E+03   -0.68292E+00   -0.78829E+00 38025   0.270E+01    0.536E+00
DAV:  12    -0.485899186356E+03   -0.53136E+00   -0.19379E+00 37065   0.168E+01    0.330E+00
DAV:  13    -0.486011577912E+03   -0.11239E+00   -0.45672E-01 37320   0.780E+00    0.163E+00
DAV:  14    -0.485998180603E+03    0.13397E-01   -0.15485E-01 38085   0.390E+00    0.845E-01
DAV:  15    -0.485999827061E+03   -0.16465E-02   -0.71274E-02 37830   0.242E+00    0.447E-01
DAV:  16    -0.485999492841E+03    0.33422E-03   -0.17400E-02 36750   0.183E+00    0.306E-01
DAV:  17    -0.485998381509E+03    0.11113E-02   -0.37952E-03 31590   0.101E+00    0.131E-01
DAV:  18    -0.485998142369E+03    0.23914E-03   -0.28443E-03 33405   0.784E-01    0.934E-02
DAV:  19    -0.485998082076E+03    0.60292E-04   -0.10594E-03 26130   0.293E-01    0.669E-02
DAV:  20    -0.485997988406E+03    0.93670E-04   -0.19841E-04 17490   0.270E-01    0.370E-02
DAV:  21    -0.485997912054E+03    0.76352E-04   -0.10815E-04 17220   0.309E-01    0.206E-02
DAV:  22    -0.485997998279E+03   -0.86225E-04   -0.15179E-04 16995   0.199E-01    0.167E-02
DAV:  23    -0.485998059277E+03   -0.60998E-04   -0.30167E-04 18135   0.162E-01    0.146E-02
DAV:  24    -0.485998064612E+03   -0.53353E-05   -0.11622E-04 16425   0.137E-01    0.123E-02
DAV:  25    -0.485998072363E+03   -0.77507E-05   -0.86277E-05 16095   0.129E-01
   1 F= -.48599807E+03 E0= -.48599807E+03  d E =-.378153E-25  mag=    31.9990
```

Transport needs the bands' slopes within a few kT of each edge, which a uniform mesh smooths over where a valley is narrow. So the levels were found on a 6×4×2 mesh. No band bends sharply enough near an edge to need a finer spacing there. The mesh has 28 distinct k-points. 36 valence and 4 conduction levels come within 1.2 eV of the edges, and BoltzTraP2 fitted each by a Fourier series that reaches 76 Å in real space. The density, the levels and the fit took 16784 s on 60 CPUs (Intel Xeon).

These are the levels in eV that VASP returned at those k-points, beginning with the nearest to either edge. V1 is the highest valence level and C1 the lowest conduction level.

| k | V3 | V2 | V1 | C1 | C2 | C3 |
| --- | --- | --- | --- | --- | --- | --- |
| (0.5, 0.5, 0) | 2.1857 | 2.2144 | 2.3258 | 3.5819 | 3.6229 | 3.7055 |
| (0.5, 0.25, 0) | 2.1166 | 2.2084 | 2.3064 | 3.5808 | 3.6209 | 3.7152 |
| (0.333, −0.25, 0.5) | 2.1576 | 2.2213 | 2.2948 | 3.5811 | 3.6207 | 3.7125 |
| (0.5, 0.25, 0.5) | 2.1147 | 2.2111 | 2.3036 | 3.5812 | 3.6208 | 3.7149 |
| (0.333, −0.25, 0) | 2.1706 | 2.2259 | 2.3017 | 3.5814 | 3.6201 | 3.7132 |
| (0.5, 0.5, 0.5) | 2.1860 | 2.2078 | 2.3046 | 3.5815 | 3.6229 | 3.7055 |
| (0.5, 0, 0.5) | 2.1372 | 2.1753 | 2.3224 | 3.5873 | 3.6158 | 3.7034 |
| (0.333, 0.5, 0.5) | 2.1695 | 2.1964 | 2.3081 | 3.5838 | 3.6206 | 3.7066 |
| (0.333, 0.5, 0) | 2.1711 | 2.1944 | 2.3216 | 3.5841 | 3.6201 | 3.7069 |
| (0.5, 0, 0) | 2.1284 | 2.1762 | 2.3056 | 3.5864 | 3.6159 | 3.7038 |
| (0.333, 0.25, 0) | 2.1087 | 2.2013 | 2.3067 | 3.5879 | 3.6172 | 3.7122 |
| (0.333, 0, 0) | 2.1307 | 2.1833 | 2.2989 | 3.5886 | 3.6160 | 3.7060 |
| (0.167, 0.5, 0.5) | 2.1107 | 2.2240 | 2.3134 | 3.5887 | 3.6164 | 3.7095 |
| (0.167, −0.25, 0.5) | 2.1931 | 2.2158 | 2.2852 | 3.5887 | 3.6163 | 3.7079 |
| (0.333, 0.25, 0.5) | 2.1127 | 2.2111 | 2.3091 | 3.5888 | 3.6166 | 3.7123 |
| (0.167, 0.5, 0) | 2.1086 | 2.2183 | 2.3121 | 3.5892 | 3.6163 | 3.7090 |
| (0.333, 0, 0.5) | 2.1347 | 2.1791 | 2.3086 | 3.5893 | 3.6156 | 3.7059 |
| (0.167, −0.25, 0) | 2.1950 | 2.2242 | 2.2931 | 3.5897 | 3.6163 | 3.7077 |
| (0, 0.5, 0.5) | 2.1288 | 2.2428 | 2.3096 | 3.5915 | 3.6141 | 3.7113 |
| (0, 0.5, 0) | 2.1254 | 2.2325 | 2.3017 | 3.5919 | 3.6156 | 3.7095 |
| (0.167, 0, 0.5) | 2.1709 | 2.2051 | 2.2834 | 3.5940 | 3.6155 | 3.7113 |
| (0.167, 0, 0) | 2.1732 | 2.2085 | 2.2859 | 3.5942 | 3.6158 | 3.7110 |
| (0.167, 0.25, 0.5) | 2.1179 | 2.2281 | 2.3097 | 3.5977 | 3.6134 | 3.7062 |
| (0, 0, 0.5) | 2.1972 | 2.2223 | 2.2723 | 3.5968 | 3.6157 | 3.7142 |
| (0.167, 0.25, 0) | 2.1149 | 2.2225 | 2.3037 | 3.5975 | 3.6132 | 3.7062 |
| (0, 0, 0) | 2.2023 | 2.2238 | 2.2779 | 3.5976 | 3.6154 | 3.7139 |
| (0, 0.25, 0.5) | 2.1503 | 2.2302 | 2.2932 | 3.5978 | 3.6133 | 3.7042 |
| (0, 0.25, 0) | 2.1488 | 2.2310 | 2.2924 | 3.5984 | 3.6137 | 3.7034 |

BoltzTraP2 returned 2.3257 eV for the valence band's top and 3.5798 eV for the conduction band's bottom. Their difference is a gap of 1.254 eV, against 0.407 eV in the run that relaxed the cell, which had rVV10 and other settings, and no Hubbard term. The gap is left as it is, with no hybrid's correction.

A series can swing between its points, so 36 further k-points beside the edges were calculated and kept out of the fit:

| k | V1 calculated | V1 fitted | C1 calculated | C1 fitted |
| --- | --- | --- | --- | --- |
| (0.159, −0.493, −0.035) | 2.3102 | 2.3113 | 3.5892 | 3.5893 |
| (0.185, 0.461, −0.026) | 2.3142 | 2.3141 | 3.5902 | 3.5896 |
| (0.12, 0.476, 0.096) | 2.3115 | 2.3094 | 3.5911 | 3.5910 |
| (0.205, 0.398, 0.176) | 2.3199 | 2.3150 | 3.5923 | 3.5910 |
| (0.159, −0.493, 0.464) | 2.3137 | 2.3129 | 3.5886 | 3.5888 |
| (0.185, 0.461, 0.474) | 2.3173 | 2.3154 | 3.5898 | 3.5892 |
| (0.12, 0.476, −0.404) | 2.3122 | 2.3129 | 3.5908 | 3.5906 |
| (0.205, 0.398, −0.323) | 2.3149 | 2.3153 | 3.5926 | 3.5910 |
| (0.326, −0.493, −0.035) | 2.3196 | 2.3210 | 3.5840 | 3.5842 |
| (0.352, 0.461, −0.026) | 2.3220 | 2.3215 | 3.5849 | 3.5842 |
| (0.286, 0.476, 0.096) | 2.3225 | 2.3192 | 3.5863 | 3.5859 |
| (0.371, 0.398, 0.176) | 2.3203 | 2.3158 | 3.5856 | 3.5842 |
| (0.326, −0.243, −0.035) | 2.3004 | 2.3008 | 3.5819 | 3.5817 |
| (0.352, −0.289, −0.026) | 2.3034 | 2.3056 | 3.5801 | 3.5807 |
| (0.286, −0.274, 0.096) | 2.3013 | 2.3003 | 3.5823 | 3.5829 |
| (0.371, −0.352, 0.176) | 2.3102 | 2.3089 | 3.5794 | 3.5807 |
| (0.326, −0.243, 0.464) | 2.2955 | 2.2942 | 3.5815 | 3.5814 |
| (0.352, −0.289, 0.474) | 2.2947 | 2.2969 | 3.5798 | 3.5804 |
| (0.286, −0.274, −0.404) | 2.2901 | 2.2936 | 3.5821 | 3.5825 |
| (0.371, −0.352, −0.323) | 2.2955 | 2.3038 | 3.5795 | 3.5805 |
| (0.493, 0.007, 0.464) | 2.3221 | 2.3221 | 3.5873 | 3.5873 |
| (−0.481, −0.039, 0.474) | 2.3216 | 2.3211 | 3.5870 | 3.5872 |
| (0.453, −0.024, −0.404) | 2.3195 | 2.3186 | 3.5873 | 3.5870 |
| (−0.462, −0.102, −0.323) | 2.3120 | 2.3134 | 3.5855 | 3.5861 |
| (0.493, 0.257, −0.035) | 2.3077 | 2.3067 | 3.5809 | 3.5809 |
| (−0.481, 0.211, −0.026) | 2.3055 | 2.3047 | 3.5812 | 3.5812 |
| (0.453, 0.226, 0.096) | 2.3036 | 2.3061 | 3.5825 | 3.5827 |
| (−0.462, 0.148, 0.176) | 2.3044 | 2.3058 | 3.5834 | 3.5830 |
| (0.493, 0.257, 0.464) | 2.3025 | 2.3037 | 3.5813 | 3.5813 |
| (−0.481, 0.211, 0.474) | 2.3060 | 2.3050 | 3.5817 | 3.5817 |
| (0.453, 0.226, −0.404) | 2.3090 | 2.3063 | 3.5829 | 3.5832 |
| (−0.462, 0.148, −0.323) | 2.3132 | 2.3077 | 3.5833 | 3.5832 |
| (0.493, −0.493, −0.035) | 2.3254 | 2.3254 | 3.5819 | 3.5819 |
| (−0.481, 0.461, −0.026) | 2.3247 | 2.3244 | 3.5816 | 3.5817 |
| (0.453, 0.476, 0.096) | 2.3246 | 2.3229 | 3.5823 | 3.5821 |
| (−0.462, 0.398, 0.176) | 2.3124 | 2.3148 | 3.5805 | 3.5808 |

Over all the bands, weighted by how near each level is to its edge, the root mean square miss is 2.2 meV. The series overshoots the calculated edges by 1 meV at most.

#### Valleys and band edges

A valley is a minimum of a band's distance from the gap. Minima with a barrier of under 15 meV between them count as one valley, which is placed at a point of symmetry if it holds one, and its depth is that of its lowest point. These lie within 0.3 eV of their edge. Copies are those that symmetry makes, less any that are joined in that way, and more copies or bands hold more carriers at the same energy. Each band here holds one electron to a cell, since the two spins are counted apart.

| Carriers | k | Depth (eV) | Copies | Bands |
| --- | --- | --- | --- | --- |
| holes | (0.5, 0.5, 0) | 0.000 | 1 | 1 |
| holes | (0, 0.5, 0.5) | 0.083 | 1 | 1 |
| holes | (0, 0, 0) | 0.124 | 1 | 1 |
| holes | (0, 0, 0) | 0.204 | 1 | 1 |
| holes | (0, 0, 0) | 0.220 | 1 | 1 |
| holes | (0, 0, 0.5) | 0.266 | 1 | 1 |
| holes | (0, 0, 0) | 0.295 | 1 | 1 |
| electrons | (0.5, 0.5, 0.5) | 0.000 | 1 | 1 |
| electrons | (0, 0.5, 0.5) | 0.033 | 1 | 1 |
| electrons | (0.5, 0, 0.5) | 0.124 | 1 | 1 |
| electrons | (0, 0, 0) | 0.176 | 1 | 1 |

The highest valence band is 0.05 eV wide among the calculated points, and the lowest conduction band 0.02 eV.

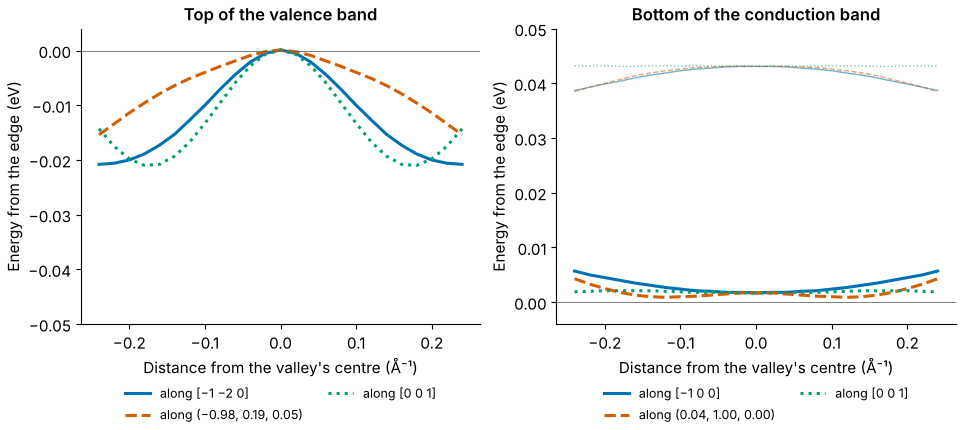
The interpolated bands of ordering F1-1054 of Mn2Zn3Cu2Ni2Cl18 (F1) near each edge, in r²SCAN+U, along the three principal axes of that side's conductivity. Thick lines are the band at the edge, and thin ones any of the next three that come into view. The two panels have their own scales.

The band at the holes' edge, in eV from that edge, through k = (0.5, 0.5, 0):

| Distance (Å⁻¹) | Along [−1 −2 0] | Along (−0.98, 0.19, 0.05) | Along [0 0 1] |
| --- | --- | --- | --- |
| −0.24 | −0.0208 | −0.0154 | −0.0143 |
| −0.22 | −0.0206 | −0.0134 | −0.0175 |
| −0.20 | −0.0200 | −0.0114 | −0.0198 |
| −0.18 | −0.0189 | −0.0096 | −0.0210 |
| −0.16 | −0.0173 | −0.0079 | −0.0208 |
| −0.14 | −0.0153 | −0.0064 | −0.0193 |
| −0.12 | −0.0127 | −0.0051 | −0.0167 |
| −0.10 | −0.0100 | −0.0040 | −0.0133 |
| −0.08 | −0.0071 | −0.0029 | −0.0096 |
| −0.06 | −0.0044 | −0.0019 | −0.0059 |
| −0.04 | −0.0021 | −0.0009 | −0.0028 |
| −0.02 | −0.0005 | −0.0002 | −0.0007 |
| 0.00 | 0.0001 | 0.0001 | 0.0001 |
| 0.02 | −0.0005 | −0.0002 | −0.0007 |
| 0.04 | −0.0021 | −0.0009 | −0.0028 |
| 0.06 | −0.0044 | −0.0019 | −0.0059 |
| 0.08 | −0.0071 | −0.0029 | −0.0096 |
| 0.10 | −0.0100 | −0.0040 | −0.0133 |
| 0.12 | −0.0127 | −0.0051 | −0.0167 |
| 0.14 | −0.0153 | −0.0064 | −0.0193 |
| 0.16 | −0.0173 | −0.0079 | −0.0208 |
| 0.18 | −0.0189 | −0.0096 | −0.0210 |
| 0.20 | −0.0200 | −0.0114 | −0.0198 |
| 0.22 | −0.0206 | −0.0134 | −0.0175 |
| 0.24 | −0.0208 | −0.0154 | −0.0143 |

Its rise is its mean move away from the gap at ±0.04 Å⁻¹, and a parabola has m/mₑ = 3.81 eV Å² × k² over that rise. These masses are the fitted series' at this one point, and the next section's average over all the warm carriers. A rise that is smaller than the fit's miss of 2.2 meV gives only a rough one.

| Along | Rise (meV) | Mass (mₑ) |
| --- | --- | --- |
| [−1 −2 0] | 2.20 | 2.8 |
| (−0.98, 0.19, 0.05) | 1.00 | 6.1 |
| [0 0 1] | 2.90 | 2.1 |

The band at the electrons' edge, in eV from that edge, through k = (0.5, 0.5, 0.5):

| Distance (Å⁻¹) | Along [−1 0 0] | Along (0.04, 1.00, 0.00) | Along [0 0 1] |
| --- | --- | --- | --- |
| −0.24 | 0.0057 | 0.0043 | 0.0019 |
| −0.22 | 0.0050 | 0.0033 | 0.0020 |
| −0.20 | 0.0045 | 0.0025 | 0.0021 |
| −0.18 | 0.0040 | 0.0018 | 0.0021 |
| −0.16 | 0.0035 | 0.0013 | 0.0021 |
| −0.14 | 0.0031 | 0.0010 | 0.0021 |
| −0.12 | 0.0027 | 0.0009 | 0.0020 |
| −0.10 | 0.0024 | 0.0010 | 0.0019 |
| −0.08 | 0.0021 | 0.0011 | 0.0018 |
| −0.06 | 0.0020 | 0.0013 | 0.0018 |
| −0.04 | 0.0018 | 0.0015 | 0.0018 |
| −0.02 | 0.0018 | 0.0017 | 0.0017 |
| 0.00 | 0.0017 | 0.0017 | 0.0017 |
| 0.02 | 0.0018 | 0.0017 | 0.0017 |
| 0.04 | 0.0018 | 0.0015 | 0.0018 |
| 0.06 | 0.0020 | 0.0013 | 0.0018 |
| 0.08 | 0.0021 | 0.0011 | 0.0018 |
| 0.10 | 0.0024 | 0.0010 | 0.0019 |
| 0.12 | 0.0027 | 0.0009 | 0.0020 |
| 0.14 | 0.0031 | 0.0010 | 0.0021 |
| 0.16 | 0.0035 | 0.0013 | 0.0021 |
| 0.18 | 0.0040 | 0.0018 | 0.0021 |
| 0.20 | 0.0045 | 0.0025 | 0.0021 |
| 0.22 | 0.0050 | 0.0033 | 0.0020 |
| 0.24 | 0.0057 | 0.0043 | 0.0019 |

Its rises and masses are found in the same way.

| Along | Rise (meV) | Mass (mₑ) |
| --- | --- | --- |
| [−1 0 0] | 0.10 | flat |
| (0.04, 1.00, 0.00) | −0.20 | flat |
| [0 0 1] | 0.10 | flat |

#### Effective masses

The mass that counts for conduction averages over every valley and band that the carriers occupy. With one time τ between collisions, σ = ne²τ/m, so the calculated σ/τ and n give the tensor 1/m without any knowledge of τ.

For holes at 300 K, BoltzTraP2 returned these densities and conductivities, with σ/τ in 10¹⁶ S/(m s):

| Fermi level into the band (eV) | Holes per cm³ | xx | xy | xz | yy | yz | zz |
| --- | --- | --- | --- | --- | --- | --- | --- |
| −0.270 | 1.15×10¹⁶ | 0.0006 | 0.0001 | 0.0000 | 0.0012 | 0.0000 | 0.0005 |
| −0.250 | 2.48×10¹⁶ | 0.0012 | 0.0003 | 0.0000 | 0.0026 | 0.0000 | 0.0010 |
| −0.230 | 5.38×10¹⁶ | 0.0026 | 0.0006 | 0.0000 | 0.0057 | 0.0001 | 0.0022 |
| −0.210 | 1.17×10¹⁷ | 0.0056 | 0.0013 | 0.0000 | 0.0123 | 0.0002 | 0.0048 |
| −0.190 | 2.53×10¹⁷ | 0.0122 | 0.0029 | 0.0000 | 0.0267 | 0.0004 | 0.0105 |
| −0.170 | 5.48×10¹⁷ | 0.0265 | 0.0063 | 0.0000 | 0.0579 | 0.0008 | 0.0227 |
| −0.150 | 1.19×10¹⁸ | 0.0573 | 0.0137 | 0.0001 | 0.1253 | 0.0017 | 0.0492 |
| −0.130 | 2.57×10¹⁸ | 0.1239 | 0.0297 | 0.0001 | 0.2708 | 0.0036 | 0.1062 |
| −0.110 | 5.54×10¹⁸ | 0.2670 | 0.0642 | 0.0003 | 0.5833 | 0.0078 | 0.2283 |
| −0.090 | 1.19×10¹⁹ | 0.5719 | 0.1386 | 0.0006 | 1.2475 | 0.0166 | 0.4859 |
| −0.070 | 2.54×10¹⁹ | 1.2088 | 0.2974 | 0.0014 | 2.6283 | 0.0348 | 1.0126 |
| −0.050 | 5.32×10¹⁹ | 2.4853 | 0.6306 | 0.0032 | 5.3681 | 0.0702 | 2.0217 |

Between those rows, the 1.0×10¹⁷ holes per cm³ of a net doping of 10¹⁷ have this σ/τ, in the same unit:

```
    0.004832     0.001155     0.000005
    0.001155     0.010570     0.000141
    0.000005     0.000141     0.004155
```

Dividing by ne²/mₑ = 0.2818, also in that unit, gives 1/m in 1/mₑ:

```
    0.01715     0.00410     0.00002
    0.00410     0.03751     0.00050
    0.00002     0.00050     0.01475
```

Its principal masses are 26 along [1 2 0], over 30 along (0.98, −0.19, −0.05) and over 30 along [0 0 1]. The conductivity mass of grains side by side is their harmonic mean, 43.2 mₑ, which says only that the band is flat and its carriers are localised. The Fermi level lies 0.214 eV from the edge, inside the gap, where one parabolic band of free electrons would hold 6.38×10¹⁵ per cm³. The density-of-states mass is therefore (1.00×10¹⁷/6.38×10¹⁵)^(2/3) = 6.26 mₑ.

With four different tenths of the k-points left out of the fit, though never the two at the edges, the conductivity mass is 42.94, 44.98, 43.03 and 45.84. Its largest change, 2.6 mₑ, is taken as the error from the sampling.

For electrons at 300 K, BoltzTraP2 returned these densities and conductivities, with σ/τ in 10¹⁶ S/(m s):

| Fermi level into the band (eV) | Electrons per cm³ | xx | xy | xz | yy | yz | zz |
| --- | --- | --- | --- | --- | --- | --- | --- |
| −0.284 | 1.43×10¹⁶ | 0.0002 | 0.0000 | 0.0000 | 0.0002 | 0.0000 | 0.0000 |
| −0.264 | 3.10×10¹⁶ | 0.0005 | 0.0000 | 0.0000 | 0.0003 | 0.0000 | 0.0000 |
| −0.244 | 6.71×10¹⁶ | 0.0010 | 0.0000 | 0.0000 | 0.0007 | 0.0000 | 0.0000 |
| −0.224 | 1.45×10¹⁷ | 0.0022 | 0.0000 | 0.0000 | 0.0015 | 0.0000 | 0.0000 |
| −0.204 | 3.15×10¹⁷ | 0.0048 | −0.0001 | 0.0000 | 0.0033 | 0.0000 | 0.0000 |
| −0.184 | 6.83×10¹⁷ | 0.0103 | −0.0001 | 0.0000 | 0.0072 | 0.0000 | 0.0001 |
| −0.164 | 1.48×10¹⁸ | 0.0224 | −0.0003 | 0.0000 | 0.0156 | 0.0000 | 0.0002 |
| −0.144 | 3.20×10¹⁸ | 0.0483 | −0.0006 | 0.0000 | 0.0337 | 0.0000 | 0.0005 |
| −0.124 | 6.93×10¹⁸ | 0.1042 | −0.0013 | 0.0001 | 0.0727 | 0.0000 | 0.0011 |
| −0.104 | 1.49×10¹⁹ | 0.2229 | −0.0028 | 0.0002 | 0.1557 | 0.0000 | 0.0023 |
| −0.084 | 3.20×10¹⁹ | 0.4701 | −0.0060 | 0.0003 | 0.3286 | 0.0000 | 0.0048 |
| −0.064 | 6.75×10¹⁹ | 0.9615 | −0.0125 | 0.0007 | 0.6734 | −0.0001 | 0.0097 |

Between those rows, the 1.0×10¹⁷ electrons per cm³ of a net doping of 10¹⁷ have this σ/τ, in the same unit:

```
    0.001513    -0.000019     0.000001
   -0.000019     0.001056     0.000000
    0.000001     0.000000     0.000015
```

Dividing by ne²/mₑ = 0.2818, also in that unit, gives 1/m in 1/mₑ:

```
    0.00537    -0.00007     0.00000
   -0.00007     0.00375     0.00000
    0.00000     0.00000     0.00005
```

Its principal masses are over 30 along [1 0 0], over 30 along (0.04, 1.00, 0.00) and over 30 along [0 0 1]. The conductivity mass of grains side by side is their harmonic mean, 327 mₑ, which says only that the band is flat and its carriers are localised. The Fermi level lies 0.234 eV from the edge, inside the gap, where one parabolic band of free electrons would hold 2.97×10¹⁵ per cm³. The density-of-states mass is therefore (1.00×10¹⁷/2.97×10¹⁵)^(2/3) = 10.4 mₑ.

With four different tenths of the k-points left out of the fit, though never the two at the edges, the conductivity mass is 331.3, 335.6, 334.3 and 333.7. Its largest change, 8.4 mₑ, is taken as the error from the sampling. BoltzTraP2's four fits and sums, for both carriers, took 13 s on 4 CPUs (Intel Xeon).

Hotter carriers reach further from the edge, where a band is no longer a parabola and other valleys begin:

| Carriers | T (K) | Lightest | Middle | Heaviest | Conductivity mass | Density-of-states mass |
| --- | --- | --- | --- | --- | --- | --- |
| holes | 300 | 26.1 | over 30 | over 30 | over 30 | 6.26 |
| holes | 600 | over 30 | over 30 | over 30 | over 30 | 4.68 |
| holes | 900 | over 30 | over 30 | over 30 | over 30 | 4.03 |
| electrons | 300 | over 30 | over 30 | over 30 | over 30 | 10.4 |
| electrons | 600 | over 30 | over 30 | over 30 | over 30 | 6.83 |
| electrons | 900 | over 30 | over 30 | over 30 | over 30 | 5.27 |

#### The undoped crystal

A band holds carriers as N = 2(m kT/2πħ²)^(3/2) levels at its edge would, with m the density-of-states mass above. Heat then excites nᵢ = √(N_c N_v) exp(−E_g/2kT) of each kind. The gap is 1.254 eV, as these bands have it, and is kept at its value for atoms at rest.

| T (K) | N_c (per cm³) | N_v (per cm³) | E_g/2kT | nᵢ (per cm³) | Fermi level above the valence top (eV) |
| --- | --- | --- | --- | --- | --- |
| 300 | 8.44×10²⁰ | 3.93×10²⁰ | 24.25 | 1.69×10¹⁰ | 0.617 |
| 600 | 1.27×10²¹ | 7.19×10²⁰ | 12.13 | 5.16×10¹⁵ | 0.612 |
| 900 | 1.58×10²¹ | 1.06×10²¹ | 8.08 | 3.98×10¹⁷ | 0.611 |

### The polymorph's means

Each ordering counts by the share that it stands for at 300 K, among those that have the value.

| Ordering | Share | Holes' mass | Electrons' mass |
| --- | --- | --- | --- |
| F1-1 | 0.168 | 3.36 | 2480 |
| F1-589 | 0.534 | 56.9 | 1410 |
| F1-1054 | 0.188 | 43.2 | 327 |
| Mean | 0.890 | none | none |

#### Limits

A mass's error bar is its largest change when a tenth of the k-points is left out of the fit. That covers the sampling alone, and not the functional or the model. U − J is 1.7 eV on Mn d, as fixed by matching half of HSE06's gap in this compound; 2.3 eV on Ni d, as fixed by matching HSE06's moment in this compound; 3.3 eV on Cu d, as fixed by matching HSE06's moment in this compound. For F1-1: The moments were started parallel, which needn't be the lowest order, and the cell ended with 32.0 μB. That state is kept at every temperature. That parts the two spins' edges by 453 meV for holes and over 1.2 eV for electrons. For F1-589: The moments were started parallel, which needn't be the lowest order, and the cell ended with 32.0 μB. That state is kept at every temperature. That parts the two spins' edges by 695 meV for holes and over 1.2 eV for electrons. For F1-1054: The moments were started parallel, which needn't be the lowest order, and the cell ended with 32.0 μB. That state is kept at every temperature. That parts the two spins' edges by 638 meV for holes and over 1.2 eV for electrons. Once heat disorders the moments both spins would count alike, which can double a band's effective density of states and add up to (k/e) ln 2 to the size of its Seebeck coefficient. Any open shell's filling is the one in which the run settled, and wasn't compared with others. No Boltzmann mobility is given. Moments that heat has disordered would scatter the carriers and change their bands, which this calculation leaves out. Whether the crystal can be doped is a question for its defects.

## Thermoelectric transport

The bands are VASP's, in r²SCAN, with a Hubbard U where the polymorph has one.

### Thermoelectric transport in Mn2Zn3Cu2Ni2Cl18 (F1)

The values are means over the orderings F1-1 (17%), F1-589 (53%) and F1-1054 (19%), by the shares that they stand for at 300 K. The other 11% of the polymorph is left out, and may differ. Each is treated as a perfect crystal, so the scattering by disorder among them is left out. The bands, and any rates of scattering, are those of the calculation of the carriers.

### Ordering F1-1

#### From the bands alone

The Seebeck coefficient S is the mean entropy that a carrier takes with it, over its charge. It depends on how the time between collisions changes with energy, and not on its size, so with few carriers, all of one kind, the bands nearly settle it. Rigid bands are filled to each doping. Two simple models show how much it hangs on the scattering: one time for all carriers, and a rate in proportion to the density of states, as sound waves give. σ/τ is the conductivity for each second of that one time. A mean S is tr(σS)/tr σ, in which each direction counts by its conductivity, so off-diagonal terms can put it outside the three entries shown. The second model's rate can turn the sign of S, which is that model's doing and no prediction. Where heat excites about as many carriers as the doping gives, electrons and holes cancel in S, which then hangs on the gap and on the ratio of their times.

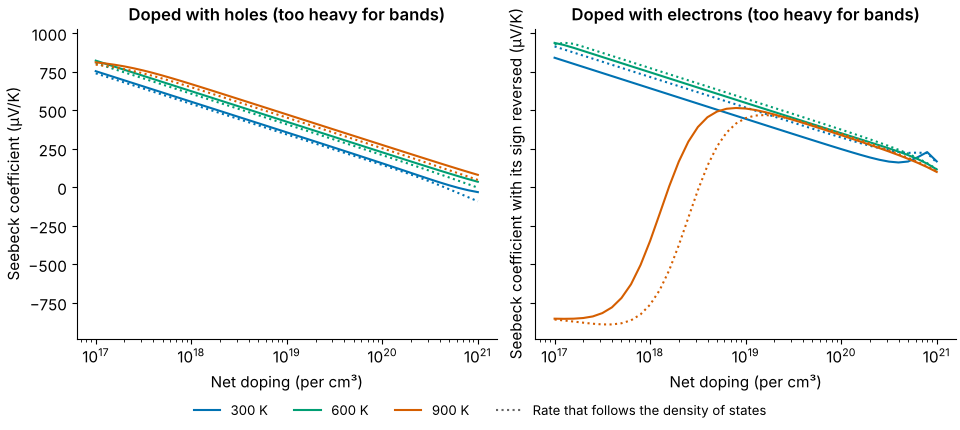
The Seebeck coefficient of ordering F1-1 of Mn2Zn3Cu2Ni2Cl18 (F1) from its bands alone, for grains side by side. Solid lines give every carrier the same time between collisions, and dotted ones a rate of scattering in proportion to the density of states. Where the carriers are too heavy for bands, the values are only formal.

With holes, which are too heavy for band transport, so that these are formal values, BoltzTraP2's sums give the following, with S in μV/K:

| T (K) | Net doping per cm³ | Fermi level into the band (eV) | S xx | S yy | S zz | Mean S | Mean S in the second model | σ/τ (S/(m s)) |
| --- | --- | --- | --- | --- | --- | --- | --- | --- |
| 300 | 10¹⁷ | −0.184 | +743 | +742 | +1008 | +754 | +740 | 8.38×10¹⁴ |
| 300 | 3×10¹⁷ | −0.156 | +648 | +647 | +913 | +659 | +645 | 2.51×10¹⁵ |
| 300 | 10¹⁸ | −0.125 | +544 | +543 | +810 | +556 | +542 | 8.37×10¹⁵ |
| 300 | 3×10¹⁸ | −0.096 | +450 | +449 | +715 | +461 | +447 | 2.50×10¹⁶ |
| 300 | 10¹⁹ | −0.065 | +347 | +345 | +610 | +357 | +343 | 8.26×10¹⁶ |
| 300 | 3×10¹⁹ | −0.035 | +254 | +251 | +512 | +262 | +249 | 2.41×10¹⁷ |
| 300 | 10²⁰ | +0.002 | +161 | +151 | +398 | +156 | +145 | 7.19×10¹⁷ |
| 300 | 3×10²⁰ | +0.045 | +116 | +79 | +279 | +57 | +43 | 1.51×10¹⁸ |
| 300 | 10²¹ | +0.104 | +82 | −5 | +136 | −31 | −91 | 1.56×10¹⁸ |
| 600 | 10¹⁷ | −0.433 | +884 | +835 | +969 | +823 | +806 | 3.19×10¹⁴ |
| 600 | 3×10¹⁷ | −0.376 | +789 | +740 | +875 | +728 | +711 | 9.58×10¹⁴ |
| 600 | 10¹⁸ | −0.313 | +685 | +636 | +771 | +624 | +607 | 3.19×10¹⁵ |
| 600 | 3×10¹⁸ | −0.257 | +591 | +542 | +676 | +530 | +513 | 9.55×10¹⁵ |
| 600 | 10¹⁹ | −0.194 | +488 | +438 | +572 | +426 | +409 | 3.16×10¹⁶ |
| 600 | 3×10¹⁹ | −0.137 | +395 | +344 | +477 | +331 | +314 | 9.27×10¹⁶ |
| 600 | 10²⁰ | −0.072 | +296 | +242 | +370 | +227 | +209 | 2.86×10¹⁷ |
| 600 | 3×10²⁰ | −0.009 | +214 | +150 | +269 | +133 | +111 | 6.95×10¹⁷ |
| 600 | 10²¹ | +0.072 | +130 | +51 | +147 | +36 | −2 | 1.22×10¹⁸ |
| 900 | 10¹⁷ | −0.659 | +824 | +791 | +912 | +811 | +796 | 2.93×10¹⁴ |
| 900 | 3×10¹⁷ | −0.609 | +815 | +763 | +858 | +762 | +743 | 5.53×10¹⁴ |
| 900 | 10¹⁸ | −0.525 | +739 | +679 | +765 | +670 | +650 | 1.63×10¹⁵ |
| 900 | 3×10¹⁸ | −0.441 | +648 | +587 | +671 | +577 | +556 | 4.83×10¹⁵ |
| 900 | 10¹⁹ | −0.347 | +544 | +483 | +567 | +473 | +453 | 1.60×10¹⁶ |
| 900 | 3×10¹⁹ | −0.262 | +450 | +389 | +472 | +379 | +358 | 4.73×10¹⁶ |
| 900 | 10²⁰ | −0.167 | +348 | +285 | +367 | +275 | +253 | 1.50×10¹⁷ |
| 900 | 3×10²⁰ | −0.077 | +256 | +191 | +269 | +181 | +157 | 3.95×10¹⁷ |
| 900 | 10²¹ | +0.033 | +158 | +87 | +154 | +81 | +48 | 8.70×10¹⁷ |

With four different tenths of the k-points left out of the fit, the mean S at 300 K and 10¹⁹ holes per cm³ is +356.7, +356.6, +356.7 and +357.0.

With electrons, which are too heavy for band transport, so that these are formal values, BoltzTraP2's sums give the following, with S in μV/K:

| T (K) | Net doping per cm³ | Fermi level into the band (eV) | S xx | S yy | S zz | Mean S | Mean S in the second model | σ/τ (S/(m s)) |
| --- | --- | --- | --- | --- | --- | --- | --- | --- |
| 300 | 10¹⁷ | −0.232 | −890 | −823 | −798 | −841 | −915 | 1.14×10¹² |
| 300 | 3×10¹⁷ | −0.204 | −795 | −729 | −703 | −747 | −820 | 3.41×10¹² |
| 300 | 10¹⁸ | −0.173 | −692 | −625 | −599 | −643 | −716 | 1.14×10¹³ |
| 300 | 3×10¹⁸ | −0.144 | −597 | −530 | −504 | −548 | −622 | 3.40×10¹³ |
| 300 | 10¹⁹ | −0.113 | −494 | −427 | −400 | −445 | −518 | 1.13×10¹⁴ |
| 300 | 3×10¹⁹ | −0.084 | −401 | −332 | −304 | −350 | −424 | 3.32×10¹⁴ |
| 300 | 10²⁰ | −0.051 | −304 | −227 | −196 | −248 | −324 | 1.04×10¹⁵ |
| 300 | 3×10²⁰ | −0.015 | −240 | −139 | −88 | −170 | −243 | 2.63×10¹⁵ |
| 300 | 10²¹ | +0.084 | −165 | −173 | −166 | −169 | −161 | 2.32×10¹⁶ |
| 600 | 10¹⁷ | −0.473 | −966 | −917 | −871 | −937 | −927 | 1.33×10¹² |
| 600 | 3×10¹⁷ | −0.417 | −878 | −833 | −777 | −851 | −878 | 3.98×10¹² |
| 600 | 10¹⁸ | −0.354 | −775 | −729 | −673 | −747 | −774 | 1.33×10¹³ |
| 600 | 3×10¹⁸ | −0.297 | −680 | −635 | −579 | −652 | −679 | 3.98×10¹³ |
| 600 | 10¹⁹ | −0.235 | −576 | −531 | −475 | −549 | −575 | 1.33×10¹⁴ |
| 600 | 3×10¹⁹ | −0.177 | −481 | −437 | −381 | −454 | −480 | 3.99×10¹⁴ |
| 600 | 10²⁰ | −0.111 | −376 | −335 | −279 | −351 | −375 | 1.35×10¹⁵ |
| 600 | 3×10²⁰ | −0.044 | −275 | −245 | −193 | −258 | −273 | 4.28×10¹⁵ |
| 600 | 10²¹ | +0.067 | −116 | −118 | −116 | −116 | −118 | 2.01×10¹⁶ |
| 900 | 10¹⁷ | −0.678 | +689 | +743 | +977 | +852 | +858 | 1.34×10¹⁴ |
| 900 | 3×10¹⁷ | −0.629 | +391 | +586 | +1021 | +823 | +889 | 7.43×10¹³ |
| 900 | 10¹⁸ | −0.545 | −116 | +203 | +1001 | +347 | +761 | 3.83×10¹³ |
| 900 | 3×10¹⁸ | −0.460 | −452 | −312 | +498 | −373 | +58 | 5.18×10¹³ |
| 900 | 10¹⁹ | −0.367 | −525 | −494 | −284 | −512 | −449 | 1.49×10¹⁴ |
| 900 | 3×10¹⁹ | −0.281 | −451 | −434 | −385 | −442 | −444 | 4.41×10¹⁴ |
| 900 | 10²⁰ | −0.183 | −347 | −333 | −307 | −339 | −348 | 1.48×10¹⁵ |
| 900 | 3×10²⁰ | −0.087 | −243 | −234 | −215 | −238 | −246 | 4.58×10¹⁵ |
| 900 | 10²¹ | +0.050 | −100 | −100 | −103 | −100 | −105 | 1.60×10¹⁶ |

With four different tenths of the k-points left out of the fit, the mean S at 300 K and 10¹⁹ electrons per cm³ is −444.6, −444.6, −444.6 and −444.5.

### Ordering F1-589

#### From the bands alone

The Seebeck coefficient S is the mean entropy that a carrier takes with it, over its charge. It depends on how the time between collisions changes with energy, and not on its size, so with few carriers, all of one kind, the bands nearly settle it. Rigid bands are filled to each doping. Two simple models show how much it hangs on the scattering: one time for all carriers, and a rate in proportion to the density of states, as sound waves give. σ/τ is the conductivity for each second of that one time. A mean S is tr(σS)/tr σ, in which each direction counts by its conductivity, so off-diagonal terms can put it outside the three entries shown. The second model's rate can turn the sign of S, which is that model's doing and no prediction. Where heat excites about as many carriers as the doping gives, electrons and holes cancel in S, which then hangs on the gap and on the ratio of their times.

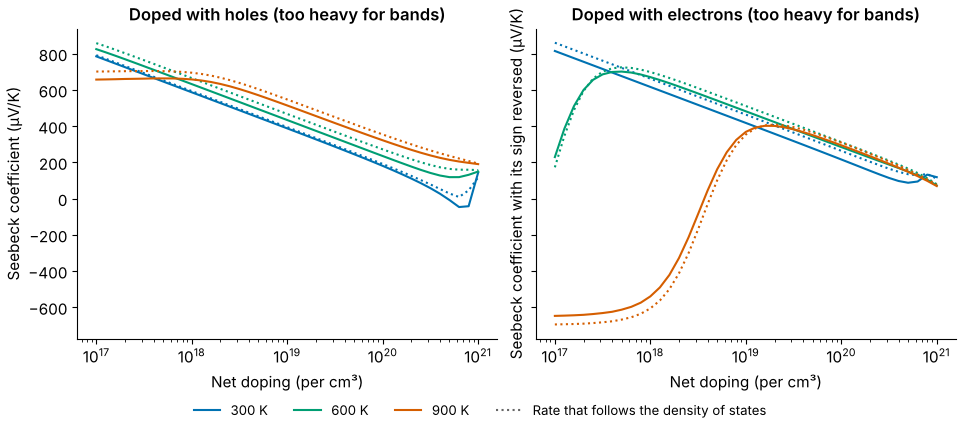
The Seebeck coefficient of ordering F1-589 of Mn2Zn3Cu2Ni2Cl18 (F1) from its bands alone, for grains side by side. Solid lines give every carrier the same time between collisions, and dotted ones a rate of scattering in proportion to the density of states. Where the carriers are too heavy for bands, the values are only formal.

With holes, which are too heavy for band transport, so that these are formal values, BoltzTraP2's sums give the following, with S in μV/K:

| T (K) | Net doping per cm³ | Fermi level into the band (eV) | S xx | S yy | S zz | Mean S | Mean S in the second model | σ/τ (S/(m s)) |
| --- | --- | --- | --- | --- | --- | --- | --- | --- |
| 300 | 10¹⁷ | −0.220 | +796 | +800 | +781 | +785 | +792 | 4.95×10¹³ |
| 300 | 3×10¹⁷ | −0.192 | +702 | +707 | +686 | +690 | +697 | 1.49×10¹⁴ |
| 300 | 10¹⁸ | −0.161 | +598 | +603 | +582 | +587 | +593 | 4.95×10¹⁴ |
| 300 | 3×10¹⁸ | −0.132 | +503 | +508 | +488 | +492 | +499 | 1.48×10¹⁵ |
| 300 | 10¹⁹ | −0.101 | +399 | +405 | +383 | +388 | +395 | 4.90×10¹⁵ |
| 300 | 3×10¹⁹ | −0.072 | +303 | +309 | +287 | +291 | +299 | 1.44×10¹⁶ |
| 300 | 10²⁰ | −0.038 | +195 | +204 | +176 | +181 | +191 | 4.39×10¹⁶ |
| 300 | 3×10²⁰ | −0.002 | +87 | +110 | +60 | +64 | +84 | 9.86×10¹⁶ |
| 300 | 10²¹ | +0.120 | +171 | +175 | +88 | +144 | +117 | 9.74×10¹⁶ |
| 600 | 10¹⁷ | −0.457 | +899 | +977 | +806 | +825 | +858 | 2.70×10¹³ |
| 600 | 3×10¹⁷ | −0.402 | +835 | +892 | +714 | +735 | +768 | 7.90×10¹³ |
| 600 | 10¹⁸ | −0.340 | +735 | +789 | +610 | +632 | +665 | 2.62×10¹⁴ |
| 600 | 3×10¹⁸ | −0.283 | +641 | +695 | +515 | +537 | +571 | 7.86×10¹⁴ |
| 600 | 10¹⁹ | −0.220 | +538 | +592 | +411 | +434 | +467 | 2.60×10¹⁵ |
| 600 | 3×10¹⁹ | −0.162 | +445 | +499 | +315 | +339 | +373 | 7.67×10¹⁵ |
| 600 | 10²⁰ | −0.096 | +347 | +400 | +208 | +235 | +272 | 2.40×10¹⁶ |
| 600 | 3×10²⁰ | −0.027 | +274 | +319 | +102 | +145 | +189 | 5.96×10¹⁶ |
| 600 | 10²¹ | +0.095 | +222 | +203 | +14 | +149 | +157 | 1.39×10¹⁷ |
| 900 | 10¹⁷ | −0.545 | +464 | +757 | +651 | +657 | +701 | 1.80×10¹⁴ |
| 900 | 3×10¹⁷ | −0.535 | +523 | +766 | +640 | +662 | +704 | 2.03×10¹⁴ |
| 900 | 10¹⁸ | −0.503 | +648 | +770 | +605 | +658 | +695 | 3.01×10¹⁴ |
| 900 | 3×10¹⁸ | −0.439 | +700 | +726 | +536 | +608 | +642 | 6.69×10¹⁴ |
| 900 | 10¹⁹ | −0.350 | +631 | +633 | +436 | +514 | +547 | 2.10×10¹⁵ |
| 900 | 3×10¹⁹ | −0.264 | +541 | +539 | +342 | +421 | +454 | 6.22×10¹⁵ |
| 900 | 10²⁰ | −0.167 | +440 | +435 | +236 | +322 | +354 | 2.01×10¹⁶ |
| 900 | 3×10²⁰ | −0.069 | +352 | +338 | +138 | +241 | +270 | 5.61×10¹⁶ |
| 900 | 10²¹ | +0.070 | +255 | +216 | +43 | +190 | +193 | 1.76×10¹⁷ |

With four different tenths of the k-points left out of the fit, the mean S at 300 K and 10¹⁹ holes per cm³ is +387.5, +387.7, +387.4 and +387.5.

With electrons, which are too heavy for band transport, so that these are formal values, BoltzTraP2's sums give the following, with S in μV/K:

| T (K) | Net doping per cm³ | Fermi level into the band (eV) | S xx | S yy | S zz | Mean S | Mean S in the second model | σ/τ (S/(m s)) |
| --- | --- | --- | --- | --- | --- | --- | --- | --- |
| 300 | 10¹⁷ | −0.232 | −817 | −811 | −920 | −815 | −860 | 2.00×10¹² |
| 300 | 3×10¹⁷ | −0.204 | −722 | −716 | −826 | −720 | −766 | 6.00×10¹² |
| 300 | 10¹⁸ | −0.172 | −618 | −612 | −722 | −616 | −662 | 2.00×10¹³ |
| 300 | 3×10¹⁸ | −0.144 | −524 | −517 | −628 | −522 | −567 | 5.99×10¹³ |
| 300 | 10¹⁹ | −0.113 | −420 | −413 | −525 | −418 | −463 | 1.98×10¹⁴ |
| 300 | 3×10¹⁹ | −0.084 | −324 | −317 | −432 | −322 | −368 | 5.84×10¹⁴ |
| 300 | 10²⁰ | −0.050 | −218 | −210 | −336 | −216 | −264 | 1.82×10¹⁵ |
| 300 | 3×10²⁰ | −0.015 | −123 | −107 | −268 | −118 | −169 | 4.43×10¹⁵ |
| 300 | 10²¹ | +0.078 | −117 | −121 | −128 | −118 | −110 | 1.65×10¹⁶ |
| 600 | 10¹⁷ | −0.472 | −788 | −545 | +1055 | −229 | −173 | 2.23×10¹² |
| 600 | 3×10¹⁷ | −0.416 | −775 | −738 | +836 | −681 | −695 | 4.65×10¹² |
| 600 | 10¹⁸ | −0.354 | −681 | −669 | −142 | −671 | −699 | 1.47×10¹³ |
| 600 | 3×10¹⁸ | −0.297 | −588 | −578 | −572 | −585 | −614 | 4.40×10¹³ |
| 600 | 10¹⁹ | −0.234 | −484 | −475 | −550 | −482 | −511 | 1.46×10¹⁴ |
| 600 | 3×10¹⁹ | −0.177 | −390 | −380 | −463 | −388 | −416 | 4.36×10¹⁴ |
| 600 | 10²⁰ | −0.111 | −287 | −277 | −357 | −284 | −312 | 1.42×10¹⁵ |
| 600 | 3×10²⁰ | −0.044 | −194 | −186 | −253 | −192 | −214 | 4.06×10¹⁵ |
| 600 | 10²¹ | +0.069 | −69 | −83 | −86 | −73 | −79 | 1.33×10¹⁶ |
| 900 | 10¹⁷ | −0.560 | +395 | +744 | +662 | +648 | +695 | 1.60×10¹⁴ |
| 900 | 3×10¹⁷ | −0.550 | +318 | +724 | +672 | +633 | +684 | 1.43×10¹⁴ |
| 900 | 10¹⁸ | −0.518 | +40 | +610 | +704 | +540 | +606 | 1.04×10¹⁴ |
| 900 | 3×10¹⁸ | −0.455 | −364 | +139 | +748 | +116 | +202 | 7.85×10¹³ |
| 900 | 10¹⁹ | −0.365 | −465 | −367 | +629 | −368 | −354 | 1.39×10¹⁴ |
| 900 | 3×10¹⁹ | −0.279 | −396 | −386 | +49 | −385 | −397 | 3.80×10¹⁴ |
| 900 | 10²⁰ | −0.182 | −294 | −297 | −268 | −294 | −309 | 1.24×10¹⁵ |
| 900 | 3×10²⁰ | −0.085 | −195 | −202 | −218 | −197 | −210 | 3.59×10¹⁵ |
| 900 | 10²¹ | +0.055 | −64 | −84 | −76 | −69 | −77 | 1.03×10¹⁶ |

With four different tenths of the k-points left out of the fit, the mean S at 300 K and 10¹⁹ electrons per cm³ is −417.7, −417.6, −417.6 and −417.6.

### Ordering F1-1054

#### From the bands alone

The Seebeck coefficient S is the mean entropy that a carrier takes with it, over its charge. It depends on how the time between collisions changes with energy, and not on its size, so with few carriers, all of one kind, the bands nearly settle it. Rigid bands are filled to each doping. Two simple models show how much it hangs on the scattering: one time for all carriers, and a rate in proportion to the density of states, as sound waves give. σ/τ is the conductivity for each second of that one time. A mean S is tr(σS)/tr σ, in which each direction counts by its conductivity, so off-diagonal terms can put it outside the three entries shown. The second model's rate can turn the sign of S, which is that model's doing and no prediction. Where heat excites about as many carriers as the doping gives, electrons and holes cancel in S, which then hangs on the gap and on the ratio of their times.

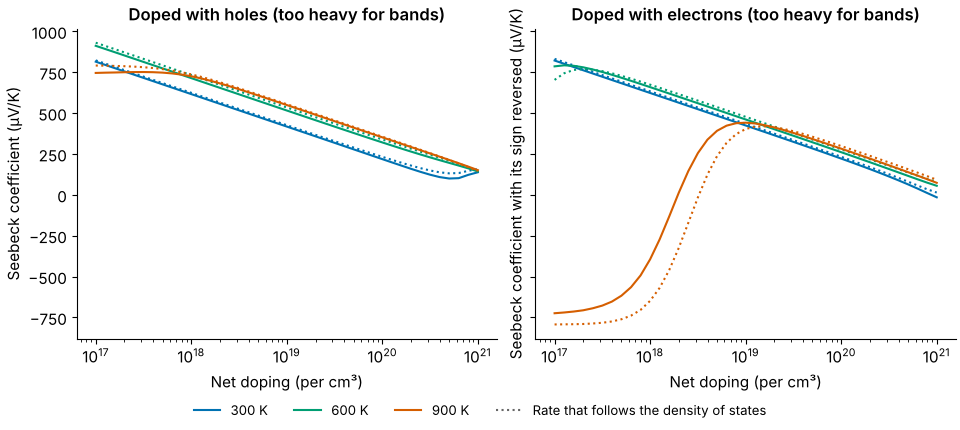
The Seebeck coefficient of ordering F1-1054 of Mn2Zn3Cu2Ni2Cl18 (F1) from its bands alone, for grains side by side. Solid lines give every carrier the same time between collisions, and dotted ones a rate of scattering in proportion to the density of states. Where the carriers are too heavy for bands, the values are only formal.

With holes, which are too heavy for band transport, so that these are formal values, BoltzTraP2's sums give the following, with S in μV/K:

| T (K) | Net doping per cm³ | Fermi level into the band (eV) | S xx | S yy | S zz | Mean S | Mean S in the second model | σ/τ (S/(m s)) |
| --- | --- | --- | --- | --- | --- | --- | --- | --- |
| 300 | 10¹⁷ | −0.214 | +836 | +819 | +768 | +814 | +822 | 6.52×10¹³ |
| 300 | 3×10¹⁷ | −0.186 | +742 | +724 | +674 | +720 | +728 | 1.96×10¹⁴ |
| 300 | 10¹⁸ | −0.154 | +638 | +620 | +570 | +616 | +624 | 6.51×10¹⁴ |
| 300 | 3×10¹⁸ | −0.126 | +543 | +525 | +475 | +521 | +529 | 1.95×10¹⁵ |
| 300 | 10¹⁹ | −0.095 | +440 | +422 | +371 | +417 | +426 | 6.45×10¹⁵ |
| 300 | 3×10¹⁹ | −0.066 | +345 | +327 | +274 | +323 | +332 | 1.90×10¹⁶ |
| 300 | 10²⁰ | −0.032 | +241 | +222 | +165 | +218 | +232 | 5.89×10¹⁶ |
| 300 | 3×10²⁰ | +0.004 | +151 | +130 | +54 | +127 | +152 | 1.43×10¹⁷ |
| 300 | 10²¹ | +0.078 | +122 | +142 | −39 | +138 | +157 | 3.77×10¹⁷ |
| 600 | 10¹⁷ | −0.459 | +923 | +910 | +808 | +912 | +930 | 4.85×10¹³ |
| 600 | 3×10¹⁷ | −0.402 | +830 | +816 | +714 | +818 | +836 | 1.45×10¹⁴ |
| 600 | 10¹⁸ | −0.340 | +726 | +713 | +610 | +714 | +732 | 4.83×10¹⁴ |
| 600 | 3×10¹⁸ | −0.283 | +632 | +618 | +516 | +619 | +638 | 1.45×10¹⁵ |
| 600 | 10¹⁹ | −0.221 | +528 | +514 | +412 | +516 | +534 | 4.82×10¹⁵ |
| 600 | 3×10¹⁹ | −0.163 | +434 | +420 | +316 | +422 | +440 | 1.44×10¹⁶ |
| 600 | 10²⁰ | −0.098 | +331 | +318 | +210 | +320 | +339 | 4.72×10¹⁶ |
| 600 | 3×10²⁰ | −0.033 | +240 | +230 | +110 | +233 | +249 | 1.37×10¹⁷ |
| 600 | 10²¹ | +0.063 | +142 | +135 | +7 | +143 | +146 | 4.62×10¹⁷ |
| 900 | 10¹⁷ | −0.602 | +703 | +736 | +709 | +746 | +791 | 2.10×10¹⁴ |
| 900 | 3×10¹⁷ | −0.583 | +727 | +742 | +690 | +751 | +781 | 2.63×10¹⁴ |
| 900 | 10¹⁸ | −0.530 | +726 | +717 | +634 | +725 | +737 | 5.10×10¹⁴ |
| 900 | 3×10¹⁸ | −0.453 | +660 | +642 | +550 | +650 | +656 | 1.36×10¹⁵ |
| 900 | 10¹⁹ | −0.361 | +560 | +541 | +447 | +549 | +554 | 4.45×10¹⁵ |
| 900 | 3×10¹⁹ | −0.275 | +466 | +447 | +352 | +455 | +460 | 1.33×10¹⁶ |
| 900 | 10²⁰ | −0.179 | +362 | +343 | +248 | +352 | +356 | 4.41×10¹⁶ |
| 900 | 3×10²⁰ | −0.086 | +268 | +248 | +152 | +258 | +260 | 1.31×10¹⁷ |
| 900 | 10²¹ | +0.037 | +163 | +139 | +52 | +151 | +146 | 4.23×10¹⁷ |

With four different tenths of the k-points left out of the fit, the mean S at 300 K and 10¹⁹ holes per cm³ is +417.0, +419.3, +416.9 and +417.0.

With electrons, which are too heavy for band transport, so that these are formal values, BoltzTraP2's sums give the following, with S in μV/K:

| T (K) | Net doping per cm³ | Fermi level into the band (eV) | S xx | S yy | S zz | Mean S | Mean S in the second model | σ/τ (S/(m s)) |
| --- | --- | --- | --- | --- | --- | --- | --- | --- |
| 300 | 10¹⁷ | −0.234 | −817 | −827 | −826 | −821 | −832 | 8.61×10¹² |
| 300 | 3×10¹⁷ | −0.205 | −723 | −732 | −731 | −727 | −737 | 2.58×10¹³ |
| 300 | 10¹⁸ | −0.174 | −619 | −629 | −627 | −623 | −633 | 8.61×10¹³ |
| 300 | 3×10¹⁸ | −0.146 | −524 | −534 | −532 | −528 | −538 | 2.58×10¹⁴ |
| 300 | 10¹⁹ | −0.114 | −420 | −430 | −428 | −424 | −434 | 8.54×10¹⁴ |
| 300 | 3×10¹⁹ | −0.086 | −324 | −334 | −333 | −329 | −339 | 2.52×10¹⁵ |
| 300 | 10²⁰ | −0.053 | −217 | −228 | −226 | −222 | −233 | 7.89×10¹⁵ |
| 300 | 3×10²⁰ | −0.021 | −111 | −126 | −123 | −117 | −131 | 1.96×10¹⁶ |
| 300 | 10²¹ | +0.030 | +40 | −15 | +12 | +15 | −14 | 2.87×10¹⁶ |
| 600 | 10¹⁷ | −0.488 | −800 | −785 | −20 | −786 | −703 | 4.15×10¹² |
| 600 | 3×10¹⁷ | −0.432 | −741 | −773 | −620 | −755 | −759 | 1.21×10¹³ |
| 600 | 10¹⁸ | −0.369 | −642 | −679 | −644 | −659 | −674 | 4.01×10¹³ |
| 600 | 3×10¹⁸ | −0.312 | −548 | −585 | −561 | −565 | −581 | 1.20×10¹⁴ |
| 600 | 10¹⁹ | −0.250 | −444 | −481 | −459 | −461 | −477 | 3.99×10¹⁴ |
| 600 | 3×10¹⁹ | −0.193 | −348 | −387 | −364 | −366 | −382 | 1.18×10¹⁵ |
| 600 | 10²⁰ | −0.128 | −242 | −283 | −258 | −261 | −278 | 3.77×10¹⁵ |
| 600 | 3×10²⁰ | −0.066 | −140 | −188 | −159 | −163 | −182 | 9.98×10¹⁵ |
| 600 | 10²¹ | +0.022 | −9 | −93 | −43 | −55 | −79 | 2.12×10¹⁶ |
| 900 | 10¹⁷ | −0.633 | +654 | +714 | +727 | +724 | +793 | 1.68×10¹⁴ |
| 900 | 3×10¹⁷ | −0.614 | +579 | +673 | +742 | +683 | +784 | 1.37×10¹⁴ |
| 900 | 10¹⁸ | −0.561 | +206 | +405 | +757 | +395 | +649 | 9.21×10¹³ |
| 900 | 3×10¹⁸ | −0.484 | −319 | −208 | +563 | −234 | +50 | 1.04×10¹⁴ |
| 900 | 10¹⁹ | −0.392 | −432 | −455 | −122 | −441 | −403 | 2.72×10¹⁴ |
| 900 | 3×10¹⁹ | −0.306 | −361 | −404 | −332 | −383 | −392 | 7.89×10¹⁴ |
| 900 | 10²⁰ | −0.211 | −258 | −305 | −272 | −282 | −298 | 2.54×10¹⁵ |
| 900 | 3×10²⁰ | −0.118 | −158 | −210 | −178 | −185 | −203 | 6.95×10¹⁵ |
| 900 | 10²¹ | +0.004 | −33 | −100 | −61 | −73 | −92 | 1.67×10¹⁶ |

With four different tenths of the k-points left out of the fit, the mean S at 300 K and 10¹⁹ electrons per cm³ is −423.4, −424.3, −423.5 and −423.9.

#### Limits

The error bar on a Seebeck coefficient from the bands alone is its largest change when a tenth of the k-points is left out of the fit. That covers the sampling alone, and not the functional or the model. U − J is 1.7 eV on Mn d, as fixed by matching half of HSE06's gap in this compound; 2.3 eV on Ni d, as fixed by matching HSE06's moment in this compound; 3.3 eV on Cu d, as fixed by matching HSE06's moment in this compound. For F1-1: The moments were started parallel, which needn't be the lowest order, and the cell ended with 32.0 μB. That state is kept at every temperature. That parts the two spins' edges by 453 meV for holes and over 1.2 eV for electrons. For F1-589: The moments were started parallel, which needn't be the lowest order, and the cell ended with 32.0 μB. That state is kept at every temperature. That parts the two spins' edges by 695 meV for holes and over 1.2 eV for electrons. For F1-1054: The moments were started parallel, which needn't be the lowest order, and the cell ended with 32.0 μB. That state is kept at every temperature. That parts the two spins' edges by 638 meV for holes and over 1.2 eV for electrons. Once heat disorders the moments both spins would count alike, which can double a band's effective density of states and add up to (k/e) ln 2 to the size of its Seebeck coefficient. Any open shell's filling is the one in which the run settled, and wasn't compared with others. No power factor is given. Moments that heat has disordered would scatter the carriers and change their bands, which this calculation leaves out. The holes are so heavy that they may hop, and the Seebeck coefficient of a band then doesn't apply. The electrons are so heavy that they may hop, and the Seebeck coefficient of a band then doesn't apply. The bands are taken as rigid, and as they are at 0 K. Whether the crystal can be doped so far, or survives these temperatures, isn't decided here.
